# Simulated properties of ScTl8FeBr12Cl2, polymorph F3

The nominal charges in ScTl8FeBr12Cl2 are Sc +3, Tl +1, Fe +3, Br -1 and Cl -1. A structure search gave the polymorphs and their orderings their names. “The learned potential” is the interatomic potential of that search. Our DFT code, like VASP, is a plane-wave DFT code. r²SCAN+EpsX is a hybrid whose share of exact exchange is set by the crystal's calculated ε∞. These logs supplement a report on the compound, whose other calculations supply the inputs that aren't derived here.

F3-166, an ordering of polymorph F3, as relaxed in r²SCAN+rVV10 with no U, in fractional coordinates:
P1; a 7.649, b 13.634, c 15.707, α 111.1, β 90.6, γ 90.0
Sc 0.490 0.497 0.499
Sc 0.002 0.500 0.000
Tl 0.566 0.832 0.719
Tl 0.067 0.161 0.776
Tl 0.436 0.165 0.280
Tl 0.936 0.840 0.227
Tl 0.489 0.185 0.554
Tl 0.580 0.234 0.895
Tl 0.497 0.819 0.441
Tl 0.424 0.765 0.105
Tl 0.099 0.458 0.694
Tl 0.589 0.546 0.800
Tl 0.899 0.538 0.304
Tl 0.413 0.454 0.200
Tl 0.080 0.763 0.600
Tl 0.001 0.819 0.943
Tl 0.923 0.240 0.400
Tl 0.003 0.180 0.056
Fe 0.999 0.997 0.499
Fe 0.502 0.999 0.000
Br 0.967 0.191 0.588
Br 0.375 0.307 0.751
Br 0.630 0.692 0.249
Br 0.719 0.651 0.508
Br 0.866 0.386 0.838
Br 0.137 0.614 0.163
Br 0.202 0.035 0.384
Br 0.227 0.349 0.992
Br 0.797 0.963 0.615
Br 0.777 0.652 0.009
Br 0.241 0.997 0.105
Br 0.733 0.004 0.396
Br 0.763 0.002 0.895
Br 0.266 0.997 0.604
Br 0.879 0.692 0.747
Br 0.125 0.307 0.253
Br 0.462 0.806 0.910
Br 0.543 0.192 0.091
Br 0.709 0.963 0.114
Br 0.295 0.036 0.887
Br 0.782 0.411 0.078
Br 0.276 0.589 0.417
Br 0.220 0.588 0.921
Br 0.713 0.413 0.582
Cl 0.622 0.389 0.351
Cl 0.030 0.817 0.417
Cl 0.370 0.610 0.649
Cl 0.278 0.356 0.491
Sc has 6 Br/Cl at 2.48–2.69 Å; Tl has 6 to 8 Br/Cl at 3.07–3.72 Å (uncounted ones from 3.58); Fe has 6 Br/Cl at 2.34–2.61 Å.
By those neighbours, no two Sc share an anion; the Tl polyhedra share corners, edges and faces with one another and form a three-dimensional network; no two Fe share an anion. All the bonds between cations and anions together form a three-dimensional network.

F3-1, one ordering of polymorph F3, as relaxed in r²SCAN+rVV10 with no U, in fractional coordinates:
P-1; a 7.659, b 13.589, c 15.704, α 69.0, β 89.1, γ 89.7
Sc 1b 0.000 0.000 0.500
Sc 1h 0.500 0.500 0.500
Tl 2i 0.438 0.166 0.721
Tl 2i 0.934 0.834 0.776
Tl 2i 0.493 0.819 0.560
Tl 2i 0.421 0.763 0.897
Tl 2i 0.903 0.540 0.697
Tl 2i 0.414 0.452 0.803
Tl 2i 0.918 0.239 0.602
Tl 2i 0.002 0.183 0.946
Fe 1d 0.500 0.000 0.000
Fe 1c 0.000 0.500 0.000
Br 2i 0.625 0.691 0.751
Br 2i 0.277 0.347 0.509
Br 2i 0.132 0.609 0.843
Br 2i 0.789 0.968 0.380
Br 2i 0.781 0.647 0.990
Br 2i 0.760 0.000 0.104
Br 2i 0.272 0.996 0.390
Br 2i 0.123 0.308 0.749
Br 2i 0.544 0.195 0.910
Br 2i 0.295 0.038 0.114
Br 2i 0.212 0.584 0.075
Br 2i 0.720 0.412 0.417
Cl 2i 0.373 0.609 0.351
Cl 2i 0.028 0.810 0.585
Sc has 6 Br/Cl at 2.46–2.69 Å; Tl has 6 to 8 Br/Cl at 3.07–3.69 Å (uncounted ones from 3.57); Fe has 6 Br at 2.52–2.60 Å.
By those neighbours, no two Sc share an anion; the Tl polyhedra share corners, edges and faces with one another and form a three-dimensional network; no two Fe share an anion. All the bonds between cations and anions together form a three-dimensional network.

F3-642, an ordering of polymorph F3, as relaxed in r²SCAN+rVV10 with no U, in fractional coordinates:
P1; a 7.657, b 13.612, c 15.769, α 111.3, β 90.2, γ 90.1
Sc 0.510 0.498 0.501
Sc 0.999 0.497 0.997
Tl 0.567 0.158 0.275
Tl 0.068 0.842 0.228
Tl 0.432 0.837 0.722
Tl 0.929 0.162 0.775
Tl 0.508 0.824 0.446
Tl 0.577 0.766 0.104
Tl 0.519 0.182 0.552
Tl 0.411 0.235 0.896
Tl 0.094 0.548 0.305
Tl 0.591 0.457 0.198
Tl 0.912 0.452 0.698
Tl 0.401 0.539 0.803
Tl 0.067 0.238 0.400
Tl 0.996 0.182 0.058
Tl 0.928 0.768 0.602
Tl 0.998 0.815 0.941
Fe 0.999 0.997 0.502
Fe 0.496 0.999 0.999
Br 0.641 0.615 0.662
Br 0.030 0.194 0.589
Br 0.366 0.383 0.342
Br 0.376 0.697 0.252
Br 0.618 0.305 0.752
Br 0.864 0.616 0.159
Br 0.213 0.969 0.616
Br 0.223 0.650 0.008
Br 0.794 0.030 0.384
Br 0.771 0.347 0.990
Br 0.230 0.001 0.896
Br 0.763 0.997 0.102
Br 0.263 0.007 0.399
Br 0.871 0.309 0.253
Br 0.126 0.691 0.747
Br 0.460 0.192 0.089
Br 0.534 0.806 0.910
Br 0.698 0.037 0.884
Br 0.284 0.652 0.510
Br 0.293 0.963 0.114
Br 0.780 0.585 0.917
Br 0.288 0.410 0.580
Br 0.215 0.413 0.081
Br 0.724 0.591 0.421
Cl 0.976 0.816 0.418
Cl 0.720 0.356 0.492
Cl 0.123 0.387 0.848
Cl 0.757 0.996 0.597
Sc has 6 Br/Cl at 2.47–2.69 Å; Tl has 6 to 8 Br/Cl at 3.07–3.70 Å (uncounted ones from 3.61); Fe has 6 Br/Cl at 2.34–2.63 Å.
By those neighbours, no two Sc share an anion; the Tl polyhedra share corners, edges and faces with one another and form a three-dimensional network; no two Fe share an anion. All the bonds between cations and anions together form a three-dimensional network.

A calculation below may use another cell or other axes, or relax the structure again.

## Magnetism of ScTl8FeBr12Cl2, polymorph F3

These runs look for the magnetic ground state. They fix a Hubbard U, try several fillings of the open shells, and go on to compare spin orders where there are any to compare.

Starting structure, polymorph F3 (state F3-1), as r²SCAN+rVV10 relaxed it
atoms  volume (Å³ an atom)
48     31.789

Our DFT code, linear response in r²SCAN+U, polymorph F3, in a first state, with U in = Fe 4.0 eV, cell repeated 1×1×1
Crystal: 48 atoms, lattice volume = 1525.867 Å³
Fe (atom 6 and its equivalents): n₀ = 5.9375, χ₀ = -0.3096 eV⁻¹, χ = -0.1355 eV⁻¹, U = 4.152 eV
Fe (atom 7 and its equivalents): n₀ = 5.9342, χ₀ = -0.3123 eV⁻¹, χ = -0.1361 eV⁻¹, U = 4.148 eV

Our DFT code, linear response in r²SCAN+U, polymorph F3, in the lowest state of the search below, with U in = Fe 4.15 eV, cell repeated 1×1×1
Crystal: 48 atoms, lattice volume = 1525.867 Å³
Fe (atom 6 and its equivalents): n₀ = 5.9342, χ₀ = -0.3067 eV⁻¹, χ = -0.1350 eV⁻¹, U = 4.145 eV
Fe (atom 7 and its equivalents): n₀ = 5.9305, χ₀ = -0.3089 eV⁻¹, χ = -0.1355 eV⁻¹, U = 4.142 eV

U by element, polymorph F3. The U used comes from the state before the last search, as the mean over that element's sites, and the last column is how far it moves when recalculated in that search's lowest state
element  U used (eV)  from             change (eV)
Fe       4.15         linear response  -0.01

Occupation-matrix control in r²SCAN+U, polymorph F3, Fe with 5 electrons: 5 of 5 starts converged (the shell has 1 high-spin filling), and the lowest 5 are listed
start                        above lowest (eV an ion)  gap (eV)  moments (μB)
↑ z2 xz yz x2-y2 xy, ↓ none  0.0000                    1.35      Fe +4.04,+4.04
↑ z2 xz yz xy, ↓ xz          0.2431                    0.00      Fe +3.54,+4.04
↑ z2 xz yz xy, ↓ yz          0.4681                    0.00      Fe +3.55,+3.52
↑ xz yz xy, ↓ xz yz          1.8602                    0.05      Fe +1.83,+1.88 Br |m| 0.00 to 0.11
↑ xz yz xy, ↓ yz xy          2.0019                    0.54      Fe +0.99,+0.96

Our DFT code, U-ramping in r²SCAN+U, polymorph F3 (some columns)
ramp step   1: up U = 0.0000 eV  F+E_penalty+E_count = -268008.26885083 eV  (n_scf = 23, accepted)
ramp step   2: up U = 0.2500 eV  F+E_penalty+E_count = -268008.07096090 eV  (n_scf = 12, accepted)
ramp step   3: up U = 0.5000 eV  F+E_penalty+E_count = -268007.87554666 eV  (n_scf = 12, accepted)
ramp step   4: up U = 1.0000 eV  F+E_penalty+E_count = -268007.49220526 eV  (n_scf = 14, accepted)
ramp step   5: up U = 1.5000 eV  F+E_penalty+E_count = -268007.11884920 eV  (n_scf = 14, accepted)
ramp step   6: up U = 2.2500 eV  F+E_penalty+E_count = -268006.57716739 eV  (n_scf = 14, accepted)
ramp step   7: up U = 3.0000 eV  F+E_penalty+E_count = -268006.05639009 eV  (n_scf = 14, accepted)
ramp step   8: up U = 3.7500 eV  F+E_penalty+E_count = -268005.55472478 eV  (n_scf = 14, accepted)
ramp step   9: up U = 4.1500 eV  F+E_penalty+E_count = -268005.29429278 eV  (n_scf = 14, accepted)

The routes to the ground state at that U, polymorph F3. Each is named for its start, which the run is free to leave. The fillings tried have the nominal charge's count of electrons, or one within an electron of it. Where none of them beat the state that the search began with, an element's lowest filling is that state's
route                          E (eV)         gap (eV)  moments (μB)
lowest of all                  -268005.30319  1.382     Fe +4.04,-4.04
each element's lowest filling  -268005.29429  1.343     Fe +4.04,+4.04
Our code's search              -268005.30319  1.382     Fe +4.04,-4.04
U-ramping                      -268005.29429  1.342     Fe +4.04,+4.04

Unlike fillings after relaxation of the cell and atoms in r²SCAN+U+D4, polymorph F3. The spin orders are calculated on filling 1
state      atoms  volume (Å³ an atom)  space group  E (eV)         gap (eV)  moments (μB)
filling 1  48     32.699               P-1          -268010.31761  1.312     Fe +4.05,+4.05
filling 2  48     32.477               P-1          -268010.01507  0.0       Fe +3.72,+4.04 Br |m| 0.00 to 0.11

The same in HSE06+D4, polymorph F3
state      E (eV)         gap (eV)  moments (μB)
filling 1  -267618.51766  2.021     Fe +4.07,+4.07 Br |m| 0.00 to 0.10
filling 2  -267618.17041  1.515     Fe +4.08,+4.07 Br |m| 0.00 to 0.11

The primitive cell to which the supercells and wavevectors below refer, and its spins, polymorph F3
a =   7.7531  -0.0019   0.0058  (Å; length 7.753)
b =   0.0699  13.6386  -0.0083  (Å; length 13.639)
c =   0.2184   5.6030  14.8401  (Å; length 15.864)
element  fractional position   moment (μB)
Fe       0.5002 0.0001 0.9998  +4.05
Fe       0.0005 0.5002 1.0000  +4.05

Collinear spin orders in r²SCAN+U, polymorph F3: the lowest 9 of 9, each against parallel spins in its own supercell (rows of the matrix on the primitive cell)
supercell    spins  above parallel (meV a primitive cell)  gap (eV)
100/010/001  ud     -9.488                                 1.42
101/011/002  uudd   -8.482                                 1.43
101/010/002  uudd   -6.052                                 1.40
101/010/002  uuud   -5.307                                 1.36
101/011/002  uuud   -5.278                                 1.33
100/011/002  uudd   -4.957                                 1.40
100/011/002  uuud   -4.823                                 1.36
100/010/002  uuud   -4.749                                 1.34
101/011/002  uddu   -3.500                                 1.34

The order that is called the lowest from here on, polymorph F3
ud in 100/010/001

Heisenberg fit, E = −Σ J s·s′ over pairs of unit spins within 13.65 Å, polymorph F3: 9 orders, rms energy 6.122 meV, rms miss of an order that is left out 0.162 meV
pair   distance (Å)  pairs a cell  J (meV)         error (meV)
Fe–Fe  7.75–7.75     2             -0.292          0.018
Fe–Fe  7.83–7.83     2             -0.525          0.289
Fe–Fe  7.86–7.87     2             -1.671          0.289
Fe–Fe  13.45–13.45   2             not determined
Fe–Fe  13.51–13.51   2             not determined
Fe–Fe  13.64–13.64   2             -0.025          0.018

Our DFT code, HSE06, polymorph F3, the lowest order, run in supercell 101/011/002
Crystal: 96 atoms, lattice volume = 3139.127 Å³
Magnetization: 0.0000 μB (458.0000 up, 458.0000 down)
Absolute magnetization: 20.2034 μB (∫|ρ↑−ρ↓|, with the PAW one-centre terms)
E sigma→0 (E₀):  -535210.720563 eV

Our DFT code, HSE06, polymorph F3, a rival (uudd in 101/011/002), run in supercell 101/011/002
Crystal: 96 atoms, lattice volume = 3139.127 Å³
Magnetization: 0.0000 μB (458.0000 up, 458.0000 down)
Absolute magnetization: 20.2365 μB (∫|ρ↑−ρ↓|, with the PAW one-centre terms)
E sigma→0 (E₀):  -535210.711413 eV

Classical Monte Carlo on the fitted couplings, without anisotropy, polymorph F3. Those that aren't determined keep the damped fit's own values. The order parameter m is the root of the spins' share in their strongest wavevector, and the other columns are the largest cell's. χ is from the net moment's mean square with nothing subtracted, so in a cell with a net moment it grows with the cell
T (K)  m, 384 spins  m, 1152 spins  m, 4320 spins  C (k_B a spin)  χ (μB/T a spin)  net moment / saturation  wavevector
1.72   0.683         0.649          0.481          1.05            0.0708           0.003                    0 0 0.5
2.12   0.738         0.607          0.562          1.05            0.0686           0.003                    0 0 0.2
2.82   0.636         0.597          0.502          1.04            0.0731           0.003                    0 0 0.4
3.74   0.646         0.545          0.458          0.88            0.0686           0.004                    0 0 0.4
4.96   0.585         0.520          0.467          1.16            0.0706           0.004                    0 0 0.1
6.13   0.517         0.435          0.350          1.29            0.0833           0.005                    0 0 0.4
8.14   0.396         0.284          0.174          1.64            0.0796           0.006                    0 0 0.3
10.1   0.259         0.170          0.102          1.00            0.089            0.007                    0 0 0.1
13.3   0.194         0.125          0.073          0.58            0.083            0.008                    0 0 0.4
17.7   0.172         0.108          0.061          0.36            0.0897           0.009                    0 0 0.4

Peaks in that Monte Carlo, polymorph F3
spins  peak of m's variance (K)  maximum of smoothed C (K)  its height (k_B a spin)
384    2.31                      7.58                       1.56
1152   1.56                      7.58                       1.58
4320   5.7                       7.58                       1.67
peak of m's variance for 8 sets of couplings drawn from the fit's errors, each cooled through half as many temperatures, 384 spins (K): 2.8, 0.48, 2.37, 0.52, 3.46, 2.41, 1.02, 0.61
their standard deviation (K): 1.18
m at the lowest temperature (0.417 K), from the smallest cell to the largest: 0.777, 0.813, 0.632
the largest cell's strongest wavevector at the 39 temperatures below the peak: 0 0 0.1 at 10; 0 0 0.2 at 10; 0 0 0.3 at 9; 0 0 0.4 at 7; others at 3
its highest m there: 0.663, too low to establish an order with one wavevector

The lowest order after its own relaxation in r²SCAN+U+D4, polymorph F3
state         atoms  volume (Å³ an atom)  space group  E (eV)         gap (eV)  moments (μB)
lowest order  48     32.699               P-1          -268010.32654  1.402     Fe +4.05,-4.05



Our DFT code, the lowest of the runs with spin–orbit coupling, polymorph F3. Fully relativistic potentials give this energy a zero of its own.
r²SCAN+U gives a shell that isn't half full too little orbital moment, in an f shell by several times, so its orbital and total moments here are unreliable
Magnetization: |M| = 0.0015 μB,  M = (-0.0015, +0.0001, -0.0003) μB
E sigma→0 (E₀):  -267388.809860 eV
--- Hubbard shell moments (per corrected site; Tr N in electrons; μ in μ_B) ---
  shell 0 (Fe): Tr N=5.9327  μ_S=(+1.2723, +0.3132, -3.8232)  μ_L=(+0.0197, +0.0051, -0.0659)  μ=(+1.2920, +0.3183, -3.8891)
  shell 1 (Fe): Tr N=5.9280  μ_S=(-1.2731, -0.3134, +3.8260)  μ_L=(-0.0244, -0.0082, +0.0737)  μ=(-1.2975, -0.3216, +3.8997)

Classical Monte Carlo on the fitted couplings, with an anisotropy of 0.0000, 0.0911, 0.1605 meV a spin (the principal values over the cell's 2 spins), polymorph F3. Those that aren't determined keep the damped fit's own values. The order parameter m is the root of the spins' share in their strongest wavevector, and the other columns are the largest cell's. χ is from the net moment's mean square with nothing subtracted, so in a cell with a net moment it grows with the cell
T (K)  m, 384 spins  m, 1152 spins  m, 4320 spins  C (k_B a spin)  χ (μB/T a spin)  net moment / saturation  wavevector
2.69   0.897         0.599          0.538          1.11            0.0697           0.003                    0 0 0.5
3.58   0.857         0.572          0.514          1.01            0.0694           0.004                    0 0 0.5
4.77   0.798         0.534          0.478          1.31            0.0699           0.004                    0 0 0.5
5.92   0.725         0.486          0.434          1.51            0.0743           0.005                    0 0 0.5
7.88   0.498         0.378          0.295          2.48            0.0842           0.006                    0 0 0.5
10     0.268         0.179          0.107          1.05            0.0845           0.007                    0 0 0.3
13     0.199         0.128          0.074          0.55            0.0855           0.008                    0 0 0.3
17.3   0.174         0.110          0.061          0.33            0.0874           0.009                    0 0 0.2

Peaks in that Monte Carlo, polymorph F3
spins  peak of m's variance (K)  maximum of smoothed C (K)  its height (k_B a spin)
384    7.67                      7.88                       1.88
1152   8.18                      7.88                       1.89
4320   8.43                      7.88                       2.03
peak of m's variance for 8 sets of couplings drawn from the fit's errors, each cooled through half as many temperatures, 384 spins (K): 8.57, 7.85, 7.88, 8.21, 4.94, 8.77, 5.23, 3.01
their standard deviation (K): 2.12
m at the lowest temperature (0.417 K), from the smallest cell to the largest: 0.985, 0.657, 0.591
the largest cell's strongest wavevector at the 44 temperatures below the peak: 0 0 0.5 at 44
its highest m there: 0.591, too low to establish an order with one wavevector

Our DFT code, high-frequency dielectric tensor by linear response in HSE06, polymorph F3, and the hybrid's share of exact exchange
  4.246   -0.023    0.022
 -0.023    4.343    0.049
  0.022    0.049    4.220
3 / trace = 3 / 12.808 = 0.234
Our DFT code warned that the k-mesh looks too coarse for this response.

On the structure relaxed in r2SCAN+EpsX+D4, polymorph F3 (48 atoms, P-1, 32.609 Å³ an atom). The gaps are between the points of a coarse k-mesh, and so are upper limits
method and order                E (eV)         gap (eV)  net moment (μB)  moments (μB)
r2SCAN+EpsX+D4, lowest order    -267958.78692  3.144     0.0              Fe +4.13,-4.13
r2SCAN+EpsX+D4, parallel spins  -267958.77948  3.063     10.0             Fe +4.13,+4.13
HSE06+D4, lowest order          -267618.56816  2.146     0.0              Fe +4.06,-4.06

The lowest order's own cell after that relaxation, and its moments over 0.3 μB, polymorph F3
a =   7.7532  -0.0016   0.0048  (Å; length 7.753)
b =   0.0705  13.6136  -0.0101  (Å; length 13.614)
c =   0.2167   5.5908  14.8255  (Å; length 15.846)
element  fractional position   moment (μB)
Fe       0.5002 0.0001 0.9998  +4.13
Fe       0.0004 0.5002 1.0000  -4.13

### Limits

An order is the lowest only among the collinear ones that were tried, and on the one state of the open shells that they started from. Any temperature is for classical spins with fitted couplings. For an open f shell that isn't half filled, those leave out the shell's large anisotropy, and the temperature is no prediction.

## Charges and bonding of ScTl8FeBr12Cl2 in polymorph F3

Values are weighted means over 2 orderings of this polymorph, ordering F3-166 (P1) (71%) and ordering F3-1 (P-1) (16%), which together stand for 88% of its weight at 300 K. Each one's share includes the orderings that it stands for, which have no DFT of their own. Their spin orders differ, so the means and the spread mix the effect of that with the effect of the atoms' order.

Bader's analysis divides space at the surfaces across which the electron density has no gradient, so that each nucleus has a basin. The basins were found in the density of all electrons, rebuilt from the projector-augmented waves, with the weights of Yu and Trinkle in critic2. The smooth valence density was then added up in them, since a grid can't resolve the cusps at the nuclei.

### Ordering F3-166 (P1)

The cell has 48 atoms, and these vectors in Å, which fix the axes x, y and z and all fractional coordinates: a₁ = (7.6488, -0.0163, 0.0329); a₂ = (0.0176, 13.6340, 0.0049); a₃ = (0.1000, 5.6392, 14.6597). The density is that of r²SCAN+rVV10 in VASP at 600 eV, on a 2×2×1 mesh of k-points, and is tabulated on a grid of 128×240×270 points. A Hubbard U − J of 2.5 eV on the d shell of Fe is added, as calculated in VASP for this composition, chosen within the range tried to match HSE06's moment, and the structure is kept as it was relaxed, without a U and with the relaxation's own spins. The spins are parallel, as in the relaxation, which need not be the lowest order.

```
       N       E                     dE             d eps       ncg     rms          rms(c)
DAV:   1     0.913923226592E+04    0.91392E+04   -0.22295E+05  5104   0.207E+03
DAV:   2     0.991757092007E+03   -0.81475E+04   -0.79071E+04  5352   0.815E+02
DAV:   3    -0.921218480075E+03   -0.19130E+04   -0.17864E+04  9320   0.566E+02
DAV:   4    -0.135387709892E+04   -0.43266E+03   -0.41116E+03  9472   0.245E+02
DAV:   5    -0.142464076073E+04   -0.70764E+02   -0.69219E+02  9472   0.974E+01
DAV:   6    -0.143746049213E+04   -0.12820E+02   -0.12612E+02  9472   0.443E+01    0.293E+01
DAV:   7    -0.129405579786E+04    0.14340E+03   -0.10998E+02  8072   0.887E+01    0.150E+01
DAV:   8    -0.128844857978E+04    0.56072E+01   -0.26261E+01  9472   0.614E+01    0.111E+01
DAV:   9    -0.128805042576E+04    0.39815E+00   -0.11493E+01  8816   0.114E+01    0.107E+01
DAV:  10    -0.128913340971E+04   -0.10830E+01   -0.73224E+00  9176   0.377E+01    0.963E+00
DAV:  11    -0.128811962034E+04    0.10138E+01   -0.25556E+00  8168   0.194E+01    0.466E+00
DAV:  12    -0.128818680800E+04   -0.67188E-01   -0.22094E+00  9392   0.143E+01    0.337E+00
DAV:  13    -0.128819767213E+04   -0.10864E-01   -0.33582E-01  9024   0.541E+00    0.194E+00
DAV:  14    -0.128823697022E+04   -0.39298E-01   -0.90926E-02  8952   0.353E+00    0.143E+00
DAV:  15    -0.128822165492E+04    0.15315E-01   -0.56833E-02  8920   0.360E+00    0.829E-01
DAV:  16    -0.128822415862E+04   -0.25037E-02   -0.19808E-02  9040   0.847E-01    0.161E-01
DAV:  17    -0.128822462707E+04   -0.46845E-03   -0.47132E-03  8824   0.283E-01    0.118E-01
DAV:  18    -0.128822458333E+04    0.43744E-04   -0.64787E-04  7792   0.143E-01    0.109E-01
DAV:  19    -0.128822468753E+04   -0.10421E-03   -0.61783E-04  7064   0.130E-01    0.761E-02
DAV:  20    -0.128822469372E+04   -0.61829E-05   -0.26726E-04  6744   0.212E-01    0.195E-02
DAV:  21    -0.128822471785E+04   -0.24130E-04   -0.73319E-05  4912   0.495E-02    0.191E-02
DAV:  22    -0.128822471433E+04    0.35125E-05   -0.11710E-05  3672   0.447E-02
   1 F= -.12882247E+04 E0= -.12882247E+04  d E =-.432818E-93  mag=    10.0000
```

This is critic2's table, with the atoms in order of atomic number. Volumes are in bohr³, each of 0.14818 Å³. The last column has the valence electrons in each basin, and the columns cp, ncp and mult, which label the sites, aren't used. Nor are Pop and Lap, the sums of the whole density and its Laplacian, which the cusps spoil.

```
* Integrated atomic properties
# Integrable properties 1 to 4
# Id   cp   ncp   Name  Z   mult     Volume            Pop             Lap          electrons
  1    1    1      Cl   17  --   2.02000003E+02  1.73909500E+01  1.55044596E+00  7.72455598E+00
  2    2    2      Cl   17  --   1.94417398E+02  1.77816050E+01 -3.25794181E+00  7.66340652E+00
  3    3    3      Cl   17  --   2.02057455E+02  1.75414005E+01  2.17244231E-01  7.72330264E+00
  4    4    4      Cl   17  --   2.07984274E+02  1.73604870E+01 -2.15426654E-01  7.72033221E+00
  5    5    5      Sc   21  --   6.86755512E+01  1.86064565E+01 -4.26334492E-01  9.04380406E+00
  6    6    6      Sc   21  --   7.08597018E+01  2.04884969E+01  1.26775989E-02  9.09581576E+00
  7    7    7      Fe   26  --   6.84428198E+01  2.56894484E+01  3.91465189E+00  1.44548696E+01
  8    8    8      Fe   26  --   6.96743589E+01  2.49278297E+01  7.87869598E-01  1.44909243E+01
  9    9    9      Br   35  --   2.22014173E+02  3.51574934E+01  7.73932624E+00  7.60292201E+00
  10   10   10     Br   35  --   2.49214513E+02  3.75010222E+01 -1.38039767E+00  7.64139256E+00
  11   11   11     Br   35  --   2.48100085E+02  3.50647282E+01 -9.15625501E-01  7.64062763E+00
  12   12   12     Br   35  --   2.38571115E+02  4.20937194E+01  5.84379749E+00  7.66828413E+00
  13   13   13     Br   35  --   2.33712376E+02  3.47543820E+01 -1.79439821E-01  7.66370566E+00
  14   14   14     Br   35  --   2.36097764E+02  3.43081683E+01 -1.18860753E-01  7.66421223E+00
  15   15   15     Br   35  --   2.51959183E+02  3.44423750E+01  8.67223858E-01  7.62781000E+00
  16   16   16     Br   35  --   2.38627777E+02  3.77296048E+01  1.47269309E+00  7.66777161E+00
  17   17   17     Br   35  --   2.53371835E+02  4.68557296E+01 -2.69766437E-01  7.62220231E+00
  18   18   18     Br   35  --   2.38640708E+02  3.42049683E+01 -4.40617888E-01  7.66695157E+00
  19   19   19     Br   35  --   2.36220789E+02  3.46718864E+01 -5.92575397E-01  7.61861059E+00
  20   20   20     Br   35  --   2.37763529E+02  4.18570087E+01  1.74979141E-01  7.61815765E+00
  21   21   21     Br   35  --   2.36882329E+02  3.41715007E+01 -9.38625604E+00  7.61856277E+00
  22   22   22     Br   35  --   2.37663660E+02  4.03830069E+01  4.28956263E-01  7.61719251E+00
  23   23   23     Br   35  --   2.52703258E+02  3.43365153E+01 -1.37746820E+00  7.64152458E+00
  24   24   24     Br   35  --   2.52742290E+02  3.45655628E+01  3.08306514E-01  7.63996761E+00
  25   25   25     Br   35  --   2.22610770E+02  3.49370414E+01  1.07213010E+00  7.59854703E+00
  26   26   26     Br   35  --   2.23366444E+02  3.41575014E+01  5.32868819E+00  7.59943806E+00
  27   27   27     Br   35  --   2.51545751E+02  3.78004078E+01  3.11699644E-01  7.62486468E+00
  28   28   28     Br   35  --   2.51178953E+02  3.43134689E+01 -1.55274506E+00  7.62355017E+00
  29   29   29     Br   35  --   2.42833376E+02  3.54508854E+01 -2.22290907E-01  7.67001209E+00
  30   30   30     Br   35  --   2.43062461E+02  3.43764885E+01  6.55893510E-01  7.66541530E+00
  31   31   31     Br   35  --   2.43346166E+02  3.59055878E+01 -1.12362787E+00  7.67013503E+00
  32   32   32     Br   35  --   2.41532962E+02  3.63969096E+01 -6.04738522E+00  7.66567641E+00
  33   33   33     Tl   81  --   2.17232560E+02  7.56351085E+01  4.16303622E-02  1.43010968E+01
  34   34   34     Tl   81  --   2.15536239E+02  7.54523806E+01 -3.37604278E+00  1.43133539E+01
  35   35   35     Tl   81  --   2.17845103E+02  7.69373303E+01 -1.85603752E+00  1.42995482E+01
  36   36   36     Tl   81  --   2.15785751E+02  7.73656823E+01 -1.03351916E+00  1.43028406E+01
  37   37   37     Tl   81  --   2.16673483E+02  7.43768960E+01 -2.83056267E-01  1.42924994E+01
  38   38   38     Tl   81  --   2.23456078E+02  7.93782147E+01 -2.35371865E+00  1.43064613E+01
  39   39   39     Tl   81  --   2.17625375E+02  7.56388808E+01  1.44653115E-02  1.42973281E+01
  40   40   40     Tl   81  --   2.23308601E+02  7.66412594E+01 -9.17952140E-01  1.43073336E+01
  41   41   41     Tl   81  --   2.06321275E+02  7.68539426E+01  9.79558567E-02  1.42779456E+01
  42   42   42     Tl   81  --   2.03135337E+02  8.03129305E+01 -1.86747906E-01  1.42896122E+01
  43   43   43     Tl   81  --   2.07043766E+02  8.79394773E+01 -2.53640689E-01  1.42860436E+01
  44   44   44     Tl   81  --   2.03054757E+02  1.00924448E+02 -1.39482335E-01  1.42899632E+01
  45   45   45     Tl   81  --   2.24157944E+02  8.14989681E+01  8.10470338E+00  1.42907290E+01
  46   46   46     Tl   81  --   2.14754491E+02  7.78002119E+01 -1.82139973E-01  1.43029772E+01
  47   47   47     Tl   81  --   2.26381080E+02  7.95483892E+01 -3.51349702E+00  1.42852310E+01
  48   48   48     Tl   81  --   2.14738224E+02  7.77236076E+01  2.65725592E+00  1.43024912E+01
------------------------------------------------------------------------------------------------
  Sum                            1.03149239E+04  2.30925036E+03 -3.68678421E-11  4.90000000E+02
```

critic2 took 51.0 s, reading the grids included, with 16 threads (AMD EPYC).

The basins hold 490.000 of the cell's 490 valence electrons, and fill 1528.51 of its 1528.51 Å³. An atom's charge is the valence count that the calculation gives it, less the electrons N in its basin. Its radius is that of a sphere of the basin's volume.

The moments are sums of VASP's spin density in soft-edged spheres round the atoms, as large as can be without overlapping (radii Cl 1.06 Å, Fe 1.06 Å, Br 1.14 Å). They miss the spin between the spheres, so they can lie below VASP's projected moments.

| Site | Atoms | Fractional position | Valence | N | Charge (e) | Volume (Å³) | Radius (Å) | Moment in a sphere (μB) |
| --- | --- | --- | --- | --- | --- | --- | --- | --- |
| Sc1 | 1 | 0.510 0.503 0.499 | 11 | 9.044 | +1.956 | 10.18 | 1.34 | 0.00 |
| Sc2 | 1 | 0.998 0.500 0.000 | 11 | 9.096 | +1.904 | 10.50 | 1.36 | 0.00 |
| Tl1 | 1 | 0.434 0.168 0.719 | 15 | 14.301 | +0.699 | 32.19 | 1.97 | +0.01 |
| Tl2 | 1 | 0.933 0.839 0.776 | 15 | 14.313 | +0.687 | 31.94 | 1.97 | +0.01 |
| Tl3 | 1 | 0.564 0.835 0.280 | 15 | 14.300 | +0.700 | 32.28 | 1.98 | +0.01 |
| Tl4 | 1 | 0.064 0.160 0.227 | 15 | 14.303 | +0.697 | 31.98 | 1.97 | +0.01 |
| Tl5 | 1 | 0.511 0.815 0.554 | 15 | 14.293 | +0.707 | 32.11 | 1.97 | 0.00 |
| Tl6 | 1 | 0.420 0.766 0.895 | 15 | 14.306 | +0.694 | 33.11 | 1.99 | 0.00 |
| Tl7 | 1 | 0.503 0.181 0.441 | 15 | 14.297 | +0.703 | 32.25 | 1.97 | 0.00 |
| Tl8 | 1 | 0.576 0.235 0.105 | 15 | 14.307 | +0.693 | 33.09 | 1.99 | 0.00 |
| Tl9 | 1 | 0.901 0.542 0.694 | 15 | 14.278 | +0.722 | 30.57 | 1.94 | 0.00 |
| Tl10 | 1 | 0.411 0.454 0.800 | 15 | 14.290 | +0.710 | 30.10 | 1.93 | 0.00 |
| Tl11 | 1 | 0.101 0.462 0.304 | 15 | 14.286 | +0.714 | 30.68 | 1.94 | 0.00 |
| Tl12 | 1 | 0.587 0.546 0.200 | 15 | 14.290 | +0.710 | 30.09 | 1.93 | 0.00 |
| Tl13 | 1 | 0.920 0.237 0.600 | 15 | 14.291 | +0.709 | 33.22 | 1.99 | 0.00 |
| Tl14 | 1 | 0.999 0.181 0.943 | 15 | 14.303 | +0.697 | 31.82 | 1.97 | 0.00 |
| Tl15 | 1 | 0.077 0.760 0.400 | 15 | 14.285 | +0.715 | 33.55 | 2.00 | 0.00 |
| Tl16 | 1 | 0.997 0.820 0.056 | 15 | 14.303 | +0.697 | 31.82 | 1.97 | 0.00 |
| Fe1 | 1 | 0.001 0.003 0.499 | 16 | 14.455 | +1.545 | 10.14 | 1.34 | +4.03 |
| Fe2 | 1 | 0.498 0.001 0.000 | 16 | 14.491 | +1.509 | 10.32 | 1.35 | +4.01 |
| Br1 | 1 | 0.033 0.809 0.588 | 7 | 7.603 | -0.603 | 32.90 | 1.99 | +0.09 |
| Br2 | 1 | 0.625 0.693 0.751 | 7 | 7.641 | -0.641 | 36.93 | 2.07 | 0.00 |
| Br3 | 1 | 0.370 0.308 0.249 | 7 | 7.641 | -0.641 | 36.76 | 2.06 | 0.00 |
| Br4 | 1 | 0.281 0.349 0.508 | 7 | 7.668 | -0.668 | 35.35 | 2.04 | 0.00 |
| Br5 | 1 | 0.134 0.614 0.838 | 7 | 7.664 | -0.664 | 34.63 | 2.02 | 0.00 |
| Br6 | 1 | 0.863 0.386 0.163 | 7 | 7.664 | -0.664 | 34.99 | 2.03 | 0.00 |
| Br7 | 1 | 0.798 0.965 0.384 | 7 | 7.628 | -0.628 | 37.34 | 2.07 | +0.09 |
| Br8 | 1 | 0.773 0.651 0.992 | 7 | 7.668 | -0.668 | 35.36 | 2.04 | 0.00 |
| Br9 | 1 | 0.203 0.037 0.615 | 7 | 7.622 | -0.622 | 37.55 | 2.08 | +0.10 |
| Br10 | 1 | 0.223 0.348 0.009 | 7 | 7.667 | -0.667 | 35.36 | 2.04 | 0.00 |
| Br11 | 1 | 0.759 0.003 0.105 | 7 | 7.619 | -0.619 | 35.00 | 2.03 | +0.09 |
| Br12 | 1 | 0.267 0.996 0.396 | 7 | 7.618 | -0.618 | 35.23 | 2.03 | +0.09 |
| Br13 | 1 | 0.237 0.998 0.895 | 7 | 7.619 | -0.619 | 35.10 | 2.03 | +0.09 |
| Br14 | 1 | 0.734 0.003 0.604 | 7 | 7.617 | -0.617 | 35.22 | 2.03 | +0.09 |
| Br15 | 1 | 0.121 0.308 0.747 | 7 | 7.641 | -0.641 | 37.45 | 2.08 | 0.00 |
| Br16 | 1 | 0.875 0.693 0.253 | 7 | 7.640 | -0.640 | 37.45 | 2.08 | 0.00 |
| Br17 | 1 | 0.538 0.194 0.910 | 7 | 7.598 | -0.598 | 32.99 | 1.99 | +0.10 |
| Br18 | 1 | 0.457 0.808 0.091 | 7 | 7.599 | -0.599 | 33.10 | 1.99 | +0.09 |
| Br19 | 1 | 0.291 0.037 0.114 | 7 | 7.625 | -0.625 | 37.28 | 2.07 | +0.09 |
| Br20 | 1 | 0.705 0.964 0.887 | 7 | 7.624 | -0.624 | 37.22 | 2.07 | +0.09 |
| Br21 | 1 | 0.218 0.589 0.078 | 7 | 7.670 | -0.670 | 35.98 | 2.05 | 0.00 |
| Br22 | 1 | 0.724 0.411 0.417 | 7 | 7.665 | -0.665 | 36.02 | 2.05 | 0.00 |
| Br23 | 1 | 0.780 0.412 0.921 | 7 | 7.670 | -0.670 | 36.06 | 2.05 | 0.00 |
| Br24 | 1 | 0.287 0.587 0.582 | 7 | 7.666 | -0.666 | 35.79 | 2.04 | 0.00 |
| Cl1 | 1 | 0.378 0.611 0.351 | 7 | 7.725 | -0.725 | 29.93 | 1.93 | 0.00 |
| Cl2 | 1 | 0.970 0.183 0.417 | 7 | 7.663 | -0.663 | 28.81 | 1.90 | +0.10 |
| Cl3 | 1 | 0.630 0.390 0.649 | 7 | 7.723 | -0.723 | 29.94 | 1.93 | 0.00 |
| Cl4 | 1 | 0.722 0.644 0.491 | 7 | 7.720 | -0.720 | 30.82 | 1.94 | 0.00 |

For an error bar the charges were found again in r²SCAN+U with lighter settings: 500 eV, a 2×1×1 mesh, a grid of 108×192×216 points and no rVV10.

```
* Integrated atomic properties
# Integrable properties 1 to 4
# Id   cp   ncp   Name  Z   mult     Volume            Pop             Lap          electrons
  1    1    1      Cl   17  --   2.01899005E+02  1.76957912E+01  1.00291510E-01  7.72537251E+00
  2    2    2      Cl   17  --   1.94197401E+02  1.77869549E+01  2.46148370E+00  7.66442172E+00
  3    3    3      Cl   17  --   2.01977805E+02  1.84833026E+01  2.39163090E+00  7.72417803E+00
  4    4    4      Cl   17  --   2.07899832E+02  1.81343704E+01  7.82167437E-01  7.72110454E+00
  5    5    5      Sc   21  --   6.87745377E+01  1.86876567E+01 -1.43353317E-01  9.04297586E+00
  6    6    6      Sc   21  --   7.10005785E+01  2.25096631E+01 -2.69178725E+00  9.09526377E+00
  7    7    7      Fe   26  --   6.81614247E+01  2.43052623E+01  3.94307581E-01  1.44472311E+01
  8    8    8      Fe   26  --   6.93815074E+01  2.63253076E+01 -2.51741004E-01  1.44825402E+01
  9    9    9      Br   35  --   2.21899581E+02  3.43585578E+01 -5.52054281E+00  7.60512262E+00
  10   10   10     Br   35  --   2.49128590E+02  3.44090887E+01  3.24602748E-01  7.64434455E+00
  11   11   11     Br   35  --   2.48007150E+02  4.37587683E+01 -2.25852867E-01  7.64356219E+00
  12   12   12     Br   35  --   2.38431923E+02  3.50429587E+01 -6.05415135E-01  7.66967392E+00
  13   13   13     Br   35  --   2.33653144E+02  3.44875967E+01  1.15507700E-01  7.66474791E+00
  14   14   14     Br   35  --   2.36064764E+02  3.51011853E+01  8.38067888E-01  7.66530931E+00
  15   15   15     Br   35  --   2.52152316E+02  3.55994014E+01  2.47780414E-01  7.63131772E+00
  16   16   16     Br   35  --   2.38519947E+02  3.43613183E+01  1.17238145E+00  7.66887019E+00
  17   17   17     Br   35  --   2.53565851E+02  5.16583369E+01  7.00372011E+00  7.62552758E+00
  18   18   18     Br   35  --   2.38532830E+02  5.15058266E+01 -4.36206521E+00  7.66800393E+00
  19   19   19     Br   35  --   2.36310239E+02  3.44395895E+01  1.40367761E+00  7.62225191E+00
  20   20   20     Br   35  --   2.37908608E+02  3.46703378E+01  3.54429148E+00  7.62194991E+00
  21   21   21     Br   35  --   2.36972713E+02  3.42883213E+01 -5.01962665E+00  7.62216365E+00
  22   22   22     Br   35  --   2.37768147E+02  3.42130528E+01  9.31918566E-02  7.62085659E+00
  23   23   23     Br   35  --   2.52590756E+02  3.49936371E+01 -2.63251613E-01  7.64445219E+00
  24   24   24     Br   35  --   2.52649741E+02  3.42605258E+01  1.51954502E-01  7.64319990E+00
  25   25   25     Br   35  --   2.22479769E+02  3.45320865E+01 -8.90291119E+00  7.60047809E+00
  26   26   26     Br   35  --   2.23240493E+02  3.41440574E+01 -3.71454895E+00  7.60139670E+00
  27   27   27     Br   35  --   2.51736378E+02  3.43336551E+01  3.76020241E+00  7.62827735E+00
  28   28   28     Br   35  --   2.51371055E+02  3.43634116E+01  2.20459961E+00  7.62695281E+00
  29   29   29     Br   35  --   2.42753407E+02  3.46019440E+01  7.09492509E+00  7.67068607E+00
  30   30   30     Br   35  --   2.43037932E+02  3.79575590E+01 -2.45557298E+00  7.66648115E+00
  31   31   31     Br   35  --   2.43252973E+02  3.97281162E+01 -3.35442052E+00  7.67081823E+00
  32   32   32     Br   35  --   2.41370841E+02  3.46447215E+01  3.32368779E-01  7.66646102E+00
  33   33   33     Tl   81  --   2.17037936E+02  7.61440832E+01  3.26863445E+00  1.42981347E+01
  34   34   34     Tl   81  --   2.15330997E+02  7.88238707E+01  3.72847113E-01  1.43104060E+01
  35   35   35     Tl   81  --   2.17617516E+02  7.47549295E+01 -1.08040015E+00  1.42964550E+01
  36   36   36     Tl   81  --   2.15581972E+02  8.80499150E+01 -1.47125768E+00  1.42998510E+01
  37   37   37     Tl   81  --   2.16800019E+02  7.58118599E+01  1.59936713E+00  1.42901831E+01
  38   38   38     Tl   81  --   2.23690805E+02  7.41793152E+01  2.12856492E+00  1.43042606E+01
  39   39   39     Tl   81  --   2.17770275E+02  7.67682198E+01 -2.63717209E+00  1.42950977E+01
  40   40   40     Tl   81  --   2.23535112E+02  7.93817721E+01  4.22693593E+00  1.43050655E+01
  41   41   41     Tl   81  --   2.06457539E+02  8.04412952E+01  1.89504792E-01  1.42750573E+01
  42   42   42     Tl   81  --   2.03219117E+02  7.73732213E+01  3.47258088E-01  1.42867663E+01
  43   43   43     Tl   81  --   2.07175876E+02  7.46806818E+01  2.73990383E-01  1.42831427E+01
  44   44   44     Tl   81  --   2.03139464E+02  7.90371236E+01  6.40730282E-01  1.42870617E+01
  45   45   45     Tl   81  --   2.24426088E+02  7.38705421E+01 -4.93497958E-01  1.42884125E+01
  46   46   46     Tl   81  --   2.14912077E+02  8.08497824E+01 -4.84322987E+00  1.43008239E+01
  47   47   47     Tl   81  --   2.26641861E+02  7.47796402E+01  4.45015219E-01  1.42829199E+01
  48   48   48     Tl   81  --   2.14895998E+02  7.41001731E+01  1.26646151E-01  1.43003699E+01
------------------------------------------------------------------------------------------------
  Sum                            1.03149239E+04  2.28442879E+03 -5.68134706E-11  4.90000001E+02
```

critic2 took 15.9 s, reading the grids included, with 16 threads (AMD EPYC).

Then they were found with those settings in the hybrid HSE06, with no U.

```
       N       E                     dE             d eps       ncg     rms          rms(c)
DAV:   1    -0.202554709799E+03   -0.20255E+03   -0.93128E+00  3360   0.133E+01    0.190E+00
DAV:   2    -0.202642991258E+03   -0.88281E-01   -0.69482E-01  4320   0.525E+00    0.191E+00
DAV:   3    -0.202634422155E+03    0.85691E-02   -0.46030E-02  3664   0.144E+00    0.151E+00
DAV:   4    -0.202629193052E+03    0.52291E-02   -0.13180E-02  2880   0.629E-01    0.115E+00
DAV:   5    -0.202627324454E+03    0.18686E-02   -0.63529E-03  2320   0.456E-01    0.874E-01
DAV:   6    -0.202626661106E+03    0.66335E-03   -0.29001E-03  1728   0.329E-01    0.656E-01
DAV:   7    -0.202626263845E+03    0.39726E-03   -0.12247E-03  1504   0.325E-01    0.493E-01
DAV:   8    -0.202626066442E+03    0.19740E-03   -0.10669E-03  1536   0.291E-01    0.369E-01
DAV:   9    -0.202625977902E+03    0.88539E-04   -0.75951E-04  1472   0.296E-01    0.277E-01
DAV:  10    -0.202625951421E+03    0.26481E-04   -0.67904E-04  1456   0.270E-01    0.208E-01
DAV:  11    -0.202625962898E+03   -0.11476E-04   -0.60859E-04  1376   0.269E-01    0.156E-01
DAV:  12    -0.202625990411E+03   -0.27513E-04   -0.52630E-04  1312   0.249E-01    0.118E-01
DAV:  13    -0.202626025025E+03   -0.34614E-04   -0.46204E-04  1280   0.240E-01    0.883E-02
DAV:  14    -0.202626059428E+03   -0.34404E-04   -0.39044E-04  1280   0.221E-01
   1 F= -.20262606E+03 E0= -.20262606E+03  d E =-.456780E-33  mag=    10.0000
```

```
* Integrated atomic properties
# Integrable properties 1 to 4
# Id   cp   ncp   Name  Z   mult     Volume            Pop             Lap          electrons
  1    1    1      Cl   17  --   2.02222784E+02  1.77133418E+01  1.15459245E-01  7.74357888E+00
  2    2    2      Cl   17  --   1.94196665E+02  1.77927462E+01  3.27893271E+00  7.66921602E+00
  3    3    3      Cl   17  --   2.02310221E+02  1.85008272E+01  2.31413810E+00  7.74243247E+00
  4    4    4      Cl   17  --   2.08309395E+02  1.81521780E+01  6.86949728E-01  7.73942945E+00
  5    5    5      Sc   21  --   6.82633088E+01  1.86399225E+01 -9.62602921E-02  8.99569914E+00
  6    6    6      Sc   21  --   7.04684399E+01  2.24618950E+01 -2.49628778E+00  9.04768347E+00
  7    7    7      Fe   26  --   6.89235769E+01  2.43180038E+01  2.95245474E-01  1.44617440E+01
  8    8    8      Fe   26  --   7.01847150E+01  2.63396142E+01 -2.72934878E-01  1.44983874E+01
  9    9    9      Br   35  --   2.22100214E+02  3.43651338E+01 -4.82950749E+00  7.61013768E+00
  10   10   10     Br   35  --   2.49900798E+02  3.44255216E+01  2.90211304E-01  7.66093796E+00
  11   11   11     Br   35  --   2.48761788E+02  4.37749599E+01 -5.42299166E-01  7.66015705E+00
  12   12   12     Br   35  --   2.39047185E+02  3.50598632E+01 -7.12133352E-01  7.68703085E+00
  13   13   13     Br   35  --   2.34146397E+02  3.45044445E+01  7.10181064E-02  7.68207893E+00
  14   14   14     Br   35  --   2.36597926E+02  3.51179952E+01  6.90873096E-01  7.68278384E+00
  15   15   15     Br   35  --   2.52515816E+02  3.56088791E+01  2.46090374E-01  7.63854261E+00
  16   16   16     Br   35  --   2.39086407E+02  3.43784217E+01  1.01078264E+00  7.68637155E+00
  17   17   17     Br   35  --   2.53878304E+02  5.16666479E+01  7.20062426E+00  7.63164963E+00
  18   18   18     Br   35  --   2.39099539E+02  5.15229711E+01 -4.35202600E+00  7.68559628E+00
  19   19   19     Br   35  --   2.36643128E+02  3.44494929E+01  1.55955062E+00  7.63033453E+00
  20   20   20     Br   35  --   2.38221512E+02  3.46802391E+01  3.07075715E+00  7.62982274E+00
  21   21   21     Br   35  --   2.37300532E+02  3.42980733E+01 -5.08928717E+00  7.63010747E+00
  22   22   22     Br   35  --   2.38097506E+02  3.42229413E+01 -4.17306982E-02  7.62876592E+00
  23   23   23     Br   35  --   2.53407453E+02  3.50101989E+01 -2.75037771E-01  7.66131497E+00
  24   24   24     Br   35  --   2.53478629E+02  3.42770259E+01  1.54668442E-01  7.65993492E+00
  25   25   25     Br   35  --   2.22683044E+02  3.45380068E+01 -8.61212961E+00  7.60510471E+00
  26   26   26     Br   35  --   2.23451367E+02  3.41501338E+01 -3.44142477E+00  7.60611114E+00
  27   27   27     Br   35  --   2.52040080E+02  3.43418882E+01  3.92229871E+00  7.63449247E+00
  28   28   28     Br   35  --   2.51666516E+02  3.43715736E+01  2.15887628E+00  7.63312786E+00
  29   29   29     Br   35  --   2.43369232E+02  3.46200104E+01  6.77007189E+00  7.68954252E+00
  30   30   30     Br   35  --   2.43704406E+02  3.79753192E+01 -2.52428429E+00  7.68504446E+00
  31   31   31     Br   35  --   2.43865635E+02  3.97461557E+01 -3.11336482E+00  7.68964601E+00
  32   32   32     Br   35  --   2.42023976E+02  3.46627422E+01  2.49377538E-01  7.68509059E+00
  33   33   33     Tl   81  --   2.16227577E+02  7.61257071E+01  3.27122699E+00  1.42796899E+01
  34   34   34     Tl   81  --   2.14496822E+02  7.88059991E+01  3.17053190E-01  1.42923398E+01
  35   35   35     Tl   81  --   2.16830291E+02  7.47365935E+01 -1.23043859E+00  1.42779074E+01
  36   36   36     Tl   81  --   2.14743375E+02  8.80316202E+01 -2.30364164E+00  1.42814810E+01
  37   37   37     Tl   81  --   2.15886062E+02  7.57922652E+01  1.74897161E+00  1.42706183E+01
  38   38   38     Tl   81  --   2.22925159E+02  7.41607041E+01  1.97188164E+00  1.42861944E+01
  39   39   39     Tl   81  --   2.16896998E+02  7.67488383E+01 -2.28948830E+00  1.42758995E+01
  40   40   40     Tl   81  --   2.22769120E+02  7.93631115E+01  4.11708174E+00  1.42870444E+01
  41   41   41     Tl   81  --   2.05632814E+02  8.04213933E+01  2.58774476E-01  1.42568153E+01
  42   42   42     Tl   81  --   2.02385787E+02  7.73537463E+01  4.42714102E-01  1.42689099E+01
  43   43   43     Tl   81  --   2.06367296E+02  7.46611055E+01  3.73542158E-01  1.42654110E+01
  44   44   44     Tl   81  --   2.02305369E+02  7.90176519E+01  6.41599383E-01  1.42692351E+01
  45   45   45     Tl   81  --   2.23687561E+02  7.38514209E+01 -4.77108284E-01  1.42698700E+01
  46   46   46     Tl   81  --   2.13959516E+02  8.08302560E+01 -4.80578766E+00  1.42815035E+01
  47   47   47     Tl   81  --   2.25909536E+02  7.47606134E+01  1.47214689E-01  1.42642495E+01
  48   48   48     Tl   81  --   2.13934114E+02  7.40805631E+01  1.29186919E-01  1.42809344E+01
------------------------------------------------------------------------------------------------
  Sum                            1.03149239E+04  2.28442876E+03  4.27777258E-12  4.90000001E+02
```

The error bar is the root of the sum of the squares of the two changes in each element's mean. It covers the settings and the choice between these two functionals, and not the choice of how to divide space.

| Element | First run (e) | Lighter settings (e) | HSE06 (e) | ± |
| --- | --- | --- | --- | --- |
| Sc | +1.930 | +1.931 | +1.978 | 0.047 |
| Tl | +0.703 | +0.706 | +0.725 | 0.019 |
| Fe | +1.527 | +1.535 | +1.520 | 0.017 |
| Br | -0.639 | -0.641 | -0.654 | 0.013 |
| Cl | -0.708 | -0.709 | -0.724 | 0.015 |

Hirshfeld's rule divides space otherwise. It shares the density at each point among the atoms in proportion to their free, neutral densities, and usually gives smaller charges. Here it was applied to the smooth valence density of the first run.

```
* Integrated atomic properties
# Integrable properties 1 to 4
# Id   cp   ncp   Name  Z   mult     Volume            Pop             Lap          electrons
  1    1    1      Cl   17  --   1.55470814E+02  1.68636885E+01 -1.17089389E+00  7.20070747E+00
  2    2    2      Cl   17  --   1.56613121E+02  1.73107439E+01 -9.47752492E-01  7.19682572E+00
  3    3    3      Cl   17  --   1.55534326E+02  1.70142179E+01 -1.17009433E+00  7.19955671E+00
  4    4    4      Cl   17  --   1.58860723E+02  1.68439222E+01 -1.14648516E+00  7.20739156E+00
  5    5    5      Sc   21  --   1.89036059E+02  2.02729701E+01  3.22813300E+00  1.06731073E+01
  6    6    6      Sc   21  --   1.89456868E+02  2.21280467E+01  3.01717347E+00  1.06821433E+01
  7    7    7      Fe   26  --   1.30831903E+02  2.69253085E+01  1.73647846E+00  1.56520190E+01
  8    8    8      Fe   26  --   1.30999599E+02  2.61379105E+01  1.63246352E+00  1.56580001E+01
  9    9    9      Br   35  --   1.87064929E+02  3.47213949E+01 -7.73051089E-01  7.17753687E+00
  10   10   10     Br   35  --   2.02179594E+02  3.71016295E+01 -7.93140034E-01  7.24644915E+00
  11   11   11     Br   35  --   2.01556326E+02  3.46648645E+01 -7.86965882E-01  7.24525184E+00
  12   12   12     Br   35  --   1.92346127E+02  4.16009866E+01 -9.97288470E-01  7.18664875E+00
  13   13   13     Br   35  --   1.89676162E+02  3.42500803E+01 -9.89274771E-01  7.17106627E+00
  14   14   14     Br   35  --   1.90960221E+02  3.38024483E+01 -9.90217482E-01  7.17012168E+00
  15   15   15     Br   35  --   2.04604783E+02  3.40049752E+01 -7.99367117E-01  7.20000420E+00
  16   16   16     Br   35  --   1.92613592E+02  3.72339661E+01 -9.86918325E-01  7.18367328E+00
  17   17   17     Br   35  --   2.06284746E+02  4.64218461E+01 -8.20659917E-01  7.19816534E+00
  18   18   18     Br   35  --   1.92649081E+02  3.37101505E+01 -9.71866865E-01  7.18373495E+00
  19   19   19     Br   35  --   1.96155748E+02  3.42276612E+01 -8.17979547E-01  7.18378301E+00
  20   20   20     Br   35  --   1.97098762E+02  4.14144144E+01 -8.31583417E-01  7.18503356E+00
  21   21   21     Br   35  --   1.96637777E+02  3.37272268E+01 -8.16414666E-01  7.18378287E+00
  22   22   22     Br   35  --   1.97212140E+02  3.99401026E+01 -8.27059565E-01  7.18381316E+00
  23   23   23     Br   35  --   2.03714179E+02  3.39345664E+01 -7.91256785E-01  7.24406248E+00
  24   24   24     Br   35  --   2.03536513E+02  3.41629888E+01 -7.90210121E-01  7.24193848E+00
  25   25   25     Br   35  --   1.87069137E+02  3.44998928E+01 -7.74353907E-01  7.17242511E+00
  26   26   26     Br   35  --   1.87551394E+02  3.37203506E+01 -7.72590760E-01  7.17323181E+00
  27   27   27     Br   35  --   2.04929134E+02  3.73650023E+01 -8.02393053E-01  7.19931032E+00
  28   28   28     Br   35  --   2.04722612E+02  3.38783462E+01 -7.91513917E-01  7.19835586E+00
  29   29   29     Br   35  --   1.95404516E+02  3.49577426E+01 -9.72624859E-01  7.18882395E+00
  30   30   30     Br   35  --   1.95434024E+02  3.38841183E+01 -9.62583587E-01  7.18478110E+00
  31   31   31     Br   35  --   1.95800038E+02  3.54128347E+01 -9.73747138E-01  7.18933281E+00
  32   32   32     Br   35  --   1.94436133E+02  3.59061369E+01 -9.70327576E-01  7.18673887E+00
  33   33   33     Tl   81  --   2.72183747E+02  7.60808701E+01  9.70950427E-01  1.47423497E+01
  34   34   34     Tl   81  --   2.69353040E+02  7.58971283E+01  9.46046273E-01  1.47527087E+01
  35   35   35     Tl   81  --   2.72677623E+02  7.73822587E+01  9.71972847E-01  1.47404112E+01
  36   36   36     Tl   81  --   2.70969568E+02  7.78162114E+01  9.77784517E-01  1.47488294E+01
  37   37   37     Tl   81  --   2.72538575E+02  7.48303070E+01  9.95289830E-01  1.47413702E+01
  38   38   38     Tl   81  --   2.77649200E+02  7.98137619E+01  9.24502468E-01  1.47367393E+01
  39   39   39     Tl   81  --   2.73501862E+02  7.60914007E+01  9.93990704E-01  1.47450644E+01
  40   40   40     Tl   81  --   2.76911788E+02  7.70767308E+01  9.22484024E-01  1.47375413E+01
  41   41   41     Tl   81  --   2.61474545E+02  7.73119841E+01  1.02322077E+00  1.47318227E+01
  42   42   42     Tl   81  --   2.57521973E+02  8.07711915E+01  1.00123824E+00  1.47428203E+01
  43   43   43     Tl   81  --   2.62699474E+02  8.83953366E+01  1.00821512E+00  1.47373638E+01
  44   44   44     Tl   81  --   2.57204290E+02  1.01382186E+02  9.95878542E-01  1.47427105E+01
  45   45   45     Tl   81  --   2.79697487E+02  8.19404818E+01  9.78833736E-01  1.47284680E+01
  46   46   46     Tl   81  --   2.70586145E+02  7.82546837E+01  9.70549480E-01  1.47520482E+01
  47   47   47     Tl   81  --   2.82939047E+02  7.99878740E+01  9.73382458E-01  1.47210138E+01
  48   48   48     Tl   81  --   2.70574444E+02  7.81774228E+01  9.70026845E-01  1.47509217E+01
------------------------------------------------------------------------------------------------
  Sum                            1.03149239E+04  2.30925036E+03  1.41590062E-09  4.90000000E+02
```

critic2 took 63.4 s, reading the grids included, with 16 threads (AMD EPYC).

| Element | Valence | Mean N | Hirshfeld charge (e) | Bader charge (e) |
| --- | --- | --- | --- | --- |
| Sc | 11 | 10.678 | +0.322 | +1.930 |
| Tl | 15 | 14.741 | +0.259 | +0.703 |
| Fe | 16 | 15.655 | +0.345 | +1.527 |
| Br | 7 | 7.195 | -0.195 | -0.639 |
| Cl | 7 | 7.201 | -0.201 | -0.708 |

The nominal charges are oxidation states that were assumed with the composition, and not calculated, so they need not be this structure's. Against them the mean Bader charges are Sc +1.93 for +3 (64%), Tl +0.70 for +1 (70%), Fe +1.53 for +3 (51%), Br -0.64 for -1 (64%) and Cl -0.71 for -1 (71%).

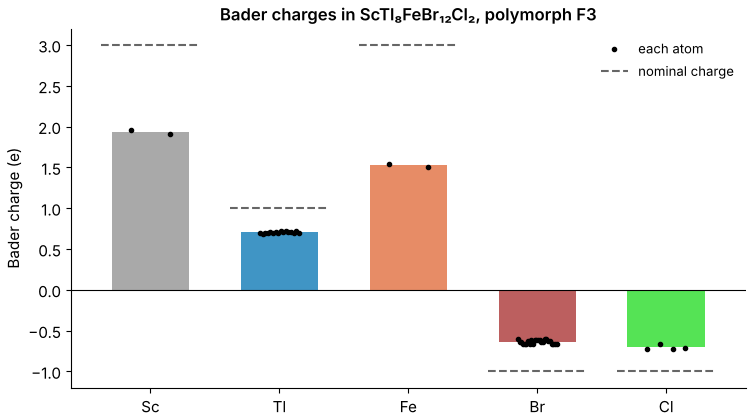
Ordering F3-166 (P1). The Bader charge of each atom (dots) and each element's mean (bars), with the assumed nominal charges (dashed).

Neighbours are pairs with no third atom in the sphere that they span, and within 1.2 times either atom's nearest distance, with each distance scaled by the two covalent radii. A contact with under a fifth of the density of the densest one between the same elements is left out, as is one whose line dips twice. Along each pair's straight line the density of all electrons was interpolated, and its least value found. That lies close to the bond critical point of an unbent bond. It is low where closed shells touch, and higher where electrons are shared. Its place divides the distance into two radii.

| Pair | Distance (Å) | In the cell | Least density (e/Å³) | First radius (Å) | Second radius (Å) |
| --- | --- | --- | --- | --- | --- |
| Fe1–Cl2 | 2.337 | 1 | 0.475 | 1.05 | 1.29 |
| Fe2–Br17 | 2.517 | 1 | 0.395 | 1.11 | 1.41 |
| Fe2–Br18 | 2.520 | 1 | 0.392 | 1.11 | 1.41 |
| Fe1–Br1 | 2.530 | 1 | 0.384 | 1.11 | 1.42 |
| Fe2–Br20 | 2.558 | 1 | 0.364 | 1.13 | 1.43 |
| Fe2–Br19 | 2.562 | 1 | 0.361 | 1.13 | 1.43 |
| Fe1–Br9 | 2.563 | 1 | 0.360 | 1.13 | 1.44 |
| Fe1–Br7 | 2.586 | 1 | 0.344 | 1.14 | 1.45 |
| Fe2–Br13 | 2.606 | 1 | 0.331 | 1.15 | 1.46 |
| Fe1–Br14 | 2.607 | 1 | 0.330 | 1.15 | 1.46 |
| Fe1–Br12 | 2.609 | 1 | 0.329 | 1.15 | 1.46 |
| Fe2–Br11 | 2.613 | 1 | 0.326 | 1.15 | 1.46 |
| Sc1–Cl4 | 2.480 | 1 | 0.357 | 1.14 | 1.34 |
| Sc1–Cl3 | 2.491 | 1 | 0.348 | 1.15 | 1.35 |
| Sc1–Cl1 | 2.494 | 1 | 0.345 | 1.15 | 1.35 |
| Sc2–Br23 | 2.623 | 1 | 0.323 | 1.15 | 1.47 |
| Sc2–Br21 | 2.624 | 1 | 0.322 | 1.15 | 1.47 |
| Sc1–Br24 | 2.642 | 1 | 0.309 | 1.16 | 1.48 |
| Sc1–Br22 | 2.650 | 1 | 0.303 | 1.17 | 1.48 |
| Sc2–Br10 | 2.651 | 1 | 0.301 | 1.17 | 1.48 |
| Sc2–Br8 | 2.656 | 1 | 0.298 | 1.17 | 1.49 |
| Sc2–Br5 | 2.665 | 1 | 0.292 | 1.17 | 1.49 |
| Sc2–Br6 | 2.669 | 1 | 0.290 | 1.17 | 1.49 |
| Sc1–Br4 | 2.695 | 1 | 0.272 | 1.19 | 1.51 |
| Tl9–Cl3 | 3.177 | 1 | 0.122 | 1.59 | 1.59 |
| Tl3–Cl1 | 3.178 | 1 | 0.121 | 1.59 | 1.59 |
| Tl4–Cl2 | 3.188 | 1 | 0.117 | 1.59 | 1.59 |
| Tl15–Cl4 | 3.199 | 1 | 0.111 | 1.60 | 1.60 |
| Tl1–Cl3 | 3.200 | 1 | 0.116 | 1.60 | 1.60 |
| Tl11–Cl1 | 3.213 | 1 | 0.114 | 1.61 | 1.61 |
| Tl12–Cl1 | 3.221 | 1 | 0.113 | 1.61 | 1.61 |
| Tl13–Cl2 | 3.228 | 1 | 0.110 | 1.61 | 1.61 |
| Tl10–Cl3 | 3.246 | 1 | 0.107 | 1.62 | 1.62 |
| Tl5–Cl4 | 3.254 | 1 | 0.105 | 1.63 | 1.63 |
| Tl9–Cl4 | 3.296 | 1 | 0.097 | 1.65 | 1.65 |
| Tl13–Cl3 | 3.317 | 1 | 0.094 | 1.66 | 1.66 |
| Tl15–Cl1 | 3.335 | 1 | 0.091 | 1.67 | 1.67 |
| Tl5–Br2 | 3.074 | 1 | 0.182 | 1.51 | 1.57 |
| Tl7–Br3 | 3.074 | 1 | 0.182 | 1.51 | 1.57 |
| Tl14–Br15 | 3.081 | 1 | 0.179 | 1.51 | 1.57 |
| Tl16–Br16 | 3.087 | 1 | 0.177 | 1.51 | 1.57 |
| Tl15–Br16 | 3.183 | 1 | 0.147 | 1.56 | 1.62 |
| Tl4–Br3 | 3.186 | 1 | 0.146 | 1.56 | 1.62 |
| Tl6–Br2 | 3.187 | 1 | 0.145 | 1.56 | 1.63 |
| Tl3–Br16 | 3.188 | 1 | 0.146 | 1.53 | 1.66 |
| Tl1–Br15 | 3.189 | 1 | 0.145 | 1.53 | 1.66 |
| Tl8–Br3 | 3.189 | 1 | 0.145 | 1.56 | 1.63 |
| Tl2–Br2 | 3.204 | 1 | 0.141 | 1.54 | 1.67 |
| Tl4–Br12 | 3.208 | 1 | 0.139 | 1.57 | 1.64 |
| Tl13–Br15 | 3.209 | 1 | 0.139 | 1.57 | 1.64 |
| Tl3–Br11 | 3.220 | 1 | 0.136 | 1.58 | 1.64 |
| Tl2–Br14 | 3.223 | 1 | 0.135 | 1.58 | 1.64 |
| Tl13–Br4 | 3.224 | 1 | 0.130 | 1.58 | 1.64 |
| Tl2–Br1 | 3.225 | 1 | 0.133 | 1.58 | 1.64 |
| Tl8–Br10 | 3.225 | 1 | 0.129 | 1.58 | 1.64 |
| Tl6–Br8 | 3.230 | 1 | 0.127 | 1.58 | 1.65 |
| Tl3–Br18 | 3.234 | 1 | 0.131 | 1.58 | 1.65 |
| Tl12–Br6 | 3.239 | 1 | 0.130 | 1.59 | 1.65 |
| Tl10–Br5 | 3.245 | 1 | 0.128 | 1.59 | 1.65 |
| Tl1–Br17 | 3.246 | 1 | 0.128 | 1.59 | 1.66 |
| Tl1–Br13 | 3.247 | 1 | 0.129 | 1.59 | 1.66 |
| Tl15–Br1 | 3.254 | 1 | 0.127 | 1.59 | 1.66 |
| Tl4–Br6 | 3.261 | 1 | 0.125 | 1.60 | 1.66 |
| Tl2–Br5 | 3.265 | 1 | 0.124 | 1.60 | 1.67 |
| Tl11–Br3 | 3.267 | 1 | 0.125 | 1.60 | 1.67 |
| Tl12–Br16 | 3.285 | 1 | 0.121 | 1.61 | 1.68 |
| Tl10–Br15 | 3.286 | 1 | 0.121 | 1.61 | 1.68 |
| Tl9–Br2 | 3.289 | 1 | 0.121 | 1.61 | 1.68 |
| Tl14–Br10 | 3.301 | 1 | 0.117 | 1.62 | 1.68 |
| Tl7–Br4 | 3.306 | 1 | 0.116 | 1.62 | 1.69 |
| Tl9–Br5 | 3.307 | 1 | 0.115 | 1.62 | 1.69 |
| Tl11–Br22 | 3.307 | 1 | 0.113 | 1.62 | 1.69 |
| Tl16–Br8 | 3.308 | 1 | 0.115 | 1.62 | 1.69 |
| Tl11–Br6 | 3.310 | 1 | 0.114 | 1.62 | 1.69 |
| Tl2–Br20 | 3.313 | 1 | 0.110 | 1.66 | 1.66 |
| Tl8–Br17 | 3.320 | 1 | 0.112 | 1.63 | 1.69 |
| Tl4–Br19 | 3.324 | 1 | 0.107 | 1.66 | 1.66 |
| Tl11–Br4 | 3.329 | 1 | 0.111 | 1.63 | 1.70 |
| Tl6–Br18 | 3.332 | 1 | 0.110 | 1.63 | 1.70 |
| Tl1–Br9 | 3.334 | 1 | 0.105 | 1.63 | 1.70 |
| Tl3–Br7 | 3.341 | 1 | 0.104 | 1.67 | 1.67 |
| Tl7–Br14 | 3.341 | 1 | 0.111 | 1.64 | 1.70 |
| Tl16–Br13 | 3.347 | 1 | 0.110 | 1.64 | 1.71 |
| Tl14–Br11 | 3.348 | 1 | 0.109 | 1.64 | 1.71 |
| Tl10–Br23 | 3.350 | 1 | 0.104 | 1.64 | 1.71 |
| Tl9–Br24 | 3.356 | 1 | 0.103 | 1.64 | 1.71 |
| Tl12–Br21 | 3.357 | 1 | 0.103 | 1.64 | 1.71 |
| Tl13–Br22 | 3.359 | 1 | 0.105 | 1.65 | 1.71 |
| Tl6–Br5 | 3.361 | 1 | 0.105 | 1.65 | 1.71 |
| Tl8–Br6 | 3.362 | 1 | 0.104 | 1.65 | 1.71 |
| Tl12–Br8 | 3.365 | 1 | 0.103 | 1.65 | 1.72 |
| Tl7–Br12 | 3.380 | 1 | 0.101 | 1.66 | 1.72 |
| Tl6–Br21 | 3.381 | 1 | 0.101 | 1.66 | 1.72 |
| Tl10–Br10 | 3.383 | 1 | 0.100 | 1.66 | 1.73 |
| Tl16–Br11 | 3.384 | 1 | 0.100 | 1.66 | 1.73 |
| Tl5–Br12 | 3.385 | 1 | 0.102 | 1.66 | 1.73 |
| Tl14–Br13 | 3.385 | 1 | 0.100 | 1.66 | 1.73 |
| Tl8–Br23 | 3.391 | 1 | 0.099 | 1.66 | 1.73 |
| Tl15–Br24 | 3.393 | 1 | 0.099 | 1.66 | 1.73 |
| Tl10–Br24 | 3.399 | 1 | 0.097 | 1.67 | 1.73 |
| Tl5–Br14 | 3.406 | 1 | 0.096 | 1.67 | 1.74 |
| Tl12–Br22 | 3.422 | 1 | 0.093 | 1.68 | 1.75 |
| Tl8–Br19 | 3.424 | 1 | 0.095 | 1.68 | 1.75 |
| Tl5–Br24 | 3.425 | 1 | 0.093 | 1.68 | 1.75 |
| Tl6–Br20 | 3.427 | 1 | 0.095 | 1.68 | 1.75 |
| Tl13–Br9 | 3.429 | 1 | 0.094 | 1.68 | 1.75 |
| Tl9–Br15 | 3.432 | 1 | 0.092 | 1.68 | 1.75 |
| Tl11–Br16 | 3.436 | 1 | 0.092 | 1.68 | 1.75 |
| Tl11–Br21 | 3.449 | 1 | 0.089 | 1.69 | 1.76 |
| Tl15–Br7 | 3.456 | 1 | 0.089 | 1.69 | 1.76 |
| Tl7–Br22 | 3.457 | 1 | 0.088 | 1.69 | 1.76 |
| Tl8–Br11 | 3.457 | 1 | 0.090 | 1.69 | 1.76 |
| Tl6–Br13 | 3.462 | 1 | 0.089 | 1.70 | 1.77 |
| Tl13–Br14 | 3.468 | 1 | 0.088 | 1.70 | 1.77 |
| Tl10–Br2 | 3.470 | 1 | 0.086 | 1.70 | 1.77 |
| Tl14–Br23 | 3.475 | 1 | 0.085 | 1.70 | 1.77 |
| Tl5–Br7 | 3.478 | 1 | 0.086 | 1.70 | 1.77 |
| Tl12–Br3 | 3.481 | 1 | 0.085 | 1.71 | 1.78 |
| Tl16–Br21 | 3.484 | 1 | 0.084 | 1.71 | 1.78 |
| Tl10–Br17 | 3.485 | 1 | 0.078 | 1.74 | 1.74 |
| Tl9–Br23 | 3.486 | 1 | 0.082 | 1.71 | 1.78 |
| Tl12–Br18 | 3.500 | 1 | 0.076 | 1.71 | 1.79 |
| Tl16–Br20 | 3.506 | 1 | 0.081 | 1.72 | 1.79 |
| Tl15–Br12 | 3.512 | 1 | 0.081 | 1.72 | 1.79 |
| Tl14–Br19 | 3.519 | 1 | 0.079 | 1.72 | 1.79 |
| Tl4–Br7 | 3.526 | 1 | 0.078 | 1.73 | 1.80 |
| Tl7–Br9 | 3.550 | 1 | 0.075 | 1.74 | 1.81 |
| Tl9–Br1 | 3.554 | 1 | 0.068 | 1.74 | 1.81 |
| Tl1–Br4 | 3.561 | 1 | 0.072 | 1.74 | 1.82 |
| Tl14–Br17 | 3.561 | 1 | 0.073 | 1.74 | 1.82 |
| Tl16–Br18 | 3.565 | 1 | 0.073 | 1.75 | 1.82 |
| Tl2–Br9 | 3.598 | 1 | 0.068 | 1.76 | 1.83 |
| Tl2–Br8 | 3.631 | 1 | 0.064 | 1.78 | 1.85 |
| Tl4–Br10 | 3.661 | 1 | 0.061 | 1.79 | 1.87 |
| Tl3–Br19 | 3.695 | 1 | 0.057 | 1.81 | 1.88 |
| Tl1–Br20 | 3.716 | 1 | 0.055 | 1.82 | 1.90 |
| Tl11–Tl12 | 4.044 | 1 | 0.031 | 2.02 | 2.02 |
| Tl10–Tl9 | 4.088 | 1 | 0.029 | 2.04 | 2.04 |
| Tl1–Tl13 | 4.097 | 1 | 0.031 | 2.05 | 2.05 |
| Tl15–Tl3 | 4.117 | 1 | 0.030 | 2.06 | 2.06 |
| Tl2–Tl6 | 4.147 | 1 | 0.029 | 2.07 | 2.07 |
| Tl4–Tl8 | 4.165 | 1 | 0.028 | 2.08 | 2.08 |
| Tl10–Tl9 | 4.258 | 1 | 0.024 | 2.13 | 2.13 |
| Tl11–Tl12 | 4.268 | 1 | 0.024 | 2.13 | 2.13 |

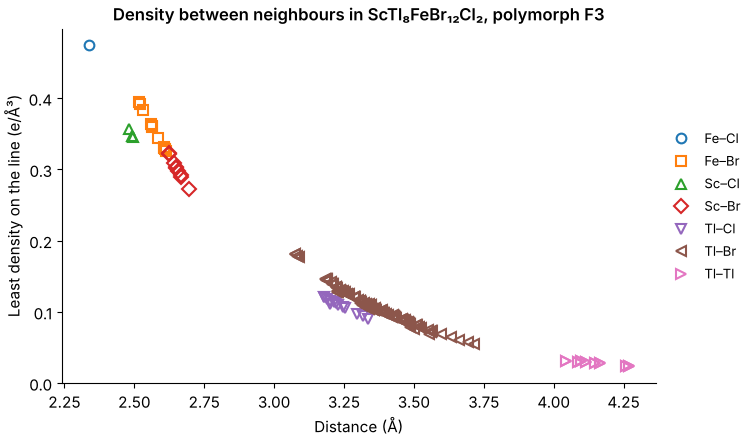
Ordering F3-166 (P1). The least electron density on the straight line between each pair of neighbours, against their distance.

This is the density in e/Å³ along the densest contact of each pair of elements, against the share of the way from the first atom to the second.

| Share | Fe–Cl, 2.34 Å | Fe–Br, 2.52 Å | Sc–Cl, 2.48 Å | Sc–Br, 2.62 Å | Tl–Cl, 3.18 Å | Tl–Br, 3.07 Å | Tl–Tl, 4.04 Å |
| --- | --- | --- | --- | --- | --- | --- | --- |
| 0.15 | 21 | 18.2 | 8.22 | 7.81 | 15.6 | 17.1 | 7.11 |
| 0.20 | 10.1 | 7.79 | 5.57 | 4.97 | 5.95 | 6.78 | 2.08 |
| 0.25 | 4.21 | 3.03 | 3.05 | 2.53 | 2.25 | 2.62 | 0.709 |
| 0.30 | 1.79 | 1.26 | 1.5 | 1.18 | 0.939 | 1.09 | 0.285 |
| 0.35 | 0.877 | 0.636 | 0.743 | 0.583 | 0.443 | 0.52 | 0.128 |
| 0.40 | 0.554 | 0.432 | 0.439 | 0.366 | 0.234 | 0.287 | 0.0638 |
| 0.45 | 0.475 | 0.395 | 0.357 | 0.323 | 0.146 | 0.197 | 0.0379 |
| 0.50 | 0.518 | 0.442 | 0.391 | 0.368 | 0.122 | 0.184 | 0.0313 |
| 0.55 | 0.647 | 0.549 | 0.507 | 0.475 | 0.143 | 0.226 | 0.0385 |
| 0.60 | 0.857 | 0.727 | 0.705 | 0.652 | 0.218 | 0.328 | 0.0651 |
| 0.65 | 1.16 | 0.988 | 1 | 0.91 | 0.372 | 0.513 | 0.13 |
| 0.70 | 1.54 | 1.36 | 1.4 | 1.27 | 0.655 | 0.816 | 0.288 |
| 0.75 | 1.93 | 2.09 | 1.83 | 1.89 | 1.12 | 1.28 | 0.71 |
| 0.80 | 2.55 | 4.97 | 2.33 | 4.12 | 1.71 | 2.25 | 2.07 |
| 0.85 | 7.25 | 20.3 | 5.51 | 16.8 | 2.44 | 7.66 | 7.1 |

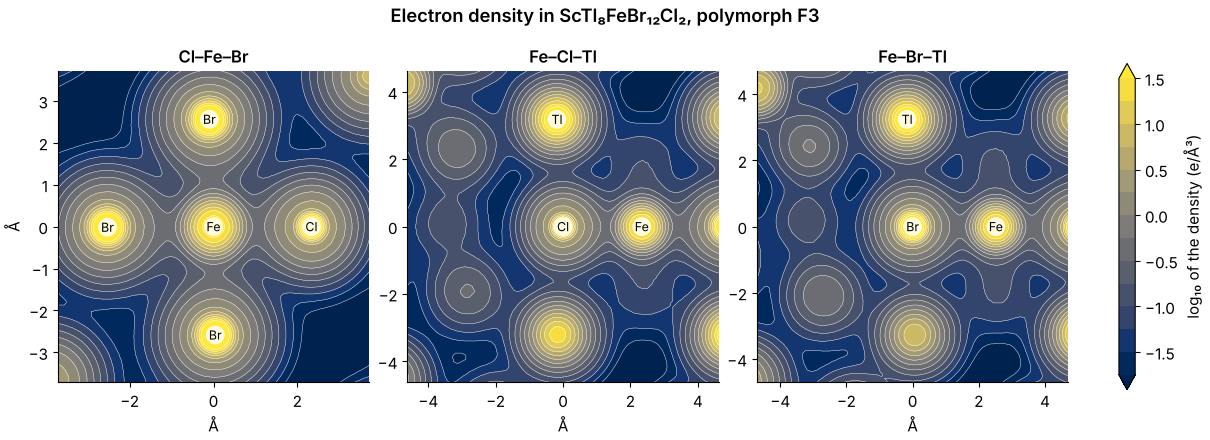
Ordering F3-166 (P1). The density of all electrons in planes through Cl–Fe–Br, Fe–Cl–Tl and Fe–Br–Tl, with contours a quarter of a decade apart. Atoms within 0.35 Å of a plane are labelled.

The electron localisation function, ELF, is near 1 where electrons pair, 0.5 in a uniform gas, and near 0 between closed shells. It was found from the smooth valence orbitals, as the mean of the two spins', on a grid of 48×84×96 points, so it is only qualitative near a nucleus, and means nothing inside the cores. These are its values along the same lines.

| Share | Fe–Cl | Fe–Br | Sc–Cl | Sc–Br | Tl–Cl | Tl–Br | Tl–Tl |
| --- | --- | --- | --- | --- | --- | --- | --- |
| 0.25 | 0.58 | 0.53 | 0.86 | 0.84 | 0.27 | 0.24 | 0.42 |
| 0.30 | 0.38 | 0.32 | 0.73 | 0.65 | 0.39 | 0.36 | 0.39 |
| 0.35 | 0.21 | 0.19 | 0.41 | 0.32 | 0.37 | 0.35 | 0.31 |
| 0.40 | 0.18 | 0.22 | 0.17 | 0.16 | 0.25 | 0.22 | 0.15 |
| 0.45 | 0.30 | 0.38 | 0.17 | 0.22 | 0.12 | 0.14 | 0.04 |
| 0.50 | 0.51 | 0.58 | 0.38 | 0.50 | 0.09 | 0.18 | 0.02 |
| 0.55 | 0.71 | 0.75 | 0.68 | 0.76 | 0.19 | 0.40 | 0.04 |
| 0.60 | 0.82 | 0.83 | 0.83 | 0.85 | 0.51 | 0.68 | 0.17 |
| 0.65 | 0.86 | 0.86 | 0.87 | 0.87 | 0.76 | 0.82 | 0.32 |
| 0.70 | 0.85 | 0.85 | 0.87 | 0.87 | 0.86 | 0.87 | 0.39 |
| 0.75 | 0.81 | 0.82 | 0.84 | 0.84 | 0.88 | 0.88 | 0.42 |

| Pair | Mean ELF where the density is least |
| --- | --- |
| Fe–Cl | 0.30 |
| Fe–Br | 0.34 |
| Sc–Cl | 0.19 |
| Sc–Br | 0.18 |
| Tl–Cl | 0.08 |
| Tl–Br | 0.09 |
| Tl–Tl | 0.02 |

Its maxima above 0.6 that lie over 0.45 Å from every nucleus mark bonding pairs, lone pairs, or the closed outer shell of an anion or a cation. One this close to a heavy atom can lie inside its core. In a void with almost no density the function is unreliable. Those over 0.5 Å beyond the nearest atom's covalent radius aren't listed. This is the highest beside each site.

| Nearest site | ELF | Fractional position | Distance (Å) | Next nearest | Its distance (Å) |
| --- | --- | --- | --- | --- | --- |
| Br17 | 0.90 | 0.646 0.202 0.896 | 0.85 | Tl14 | 2.80 |
| Br1 | 0.90 | 0.146 0.798 0.594 | 0.88 | Tl5 | 2.85 |
| Br18 | 0.90 | 0.354 0.798 0.104 | 0.81 | Tl16 | 2.83 |
| Br20 | 0.90 | 0.729 0.024 0.844 | 0.87 | Fe2 | 2.94 |
| Br19 | 0.90 | 0.271 0.976 0.156 | 0.87 | Fe2 | 2.91 |
| Br9 | 0.90 | 0.229 0.976 0.656 | 0.87 | Fe1 | 2.95 |
| Br7 | 0.90 | 0.750 0.024 0.354 | 0.85 | Fe1 | 2.93 |
| Cl2 | 0.90 | 0.875 0.190 0.396 | 0.79 | Fe1 | 2.67 |
| Br11 | 0.90 | 0.833 0.964 0.094 | 0.83 | Tl16 | 2.57 |
| Br14 | 0.90 | 0.667 0.964 0.594 | 0.80 | Tl5 | 2.63 |
| Br13 | 0.90 | 0.167 0.036 0.906 | 0.80 | Tl14 | 2.60 |
| Br12 | 0.90 | 0.354 0.024 0.406 | 0.81 | Tl7 | 2.66 |
| Br23 | 0.89 | 0.812 0.357 0.917 | 0.82 | Tl14 | 2.69 |
| Br22 | 0.89 | 0.688 0.357 0.417 | 0.79 | Tl7 | 2.68 |
| Br21 | 0.89 | 0.188 0.643 0.083 | 0.80 | Tl16 | 2.72 |
| Br24 | 0.89 | 0.333 0.643 0.583 | 0.84 | Tl5 | 2.60 |
| Br8 | 0.89 | 0.792 0.679 0.031 | 0.84 | Tl16 | 2.62 |
| Br10 | 0.89 | 0.208 0.321 0.969 | 0.85 | Tl14 | 2.63 |
| Br5 | 0.89 | 0.229 0.643 0.833 | 0.82 | Tl6 | 2.67 |
| Br4 | 0.89 | 0.312 0.310 0.479 | 0.86 | Tl7 | 2.50 |
| Br6 | 0.89 | 0.771 0.357 0.167 | 0.80 | Tl8 | 2.67 |
| Cl4 | 0.89 | 0.812 0.643 0.469 | 0.78 | Tl15 | 2.55 |
| Cl3 | 0.89 | 0.708 0.357 0.646 | 0.76 | Tl13 | 2.58 |
| Cl1 | 0.89 | 0.292 0.643 0.354 | 0.80 | Tl15 | 2.57 |
| Br2 | 0.89 | 0.583 0.643 0.792 | 0.81 | Tl10 | 2.85 |
| Br3 | 0.89 | 0.417 0.357 0.208 | 0.82 | Tl12 | 2.85 |
| Br15 | 0.89 | 0.104 0.357 0.698 | 0.83 | Tl9 | 2.94 |
| Br16 | 0.89 | 0.896 0.643 0.302 | 0.84 | Tl11 | 2.92 |
| Sc1 | 0.88 | 0.458 0.476 0.500 | 0.54 | Br4 | 2.17 |
| Sc2 | 0.88 | 0.021 0.524 0.969 | 0.52 | Br5 | 2.15 |

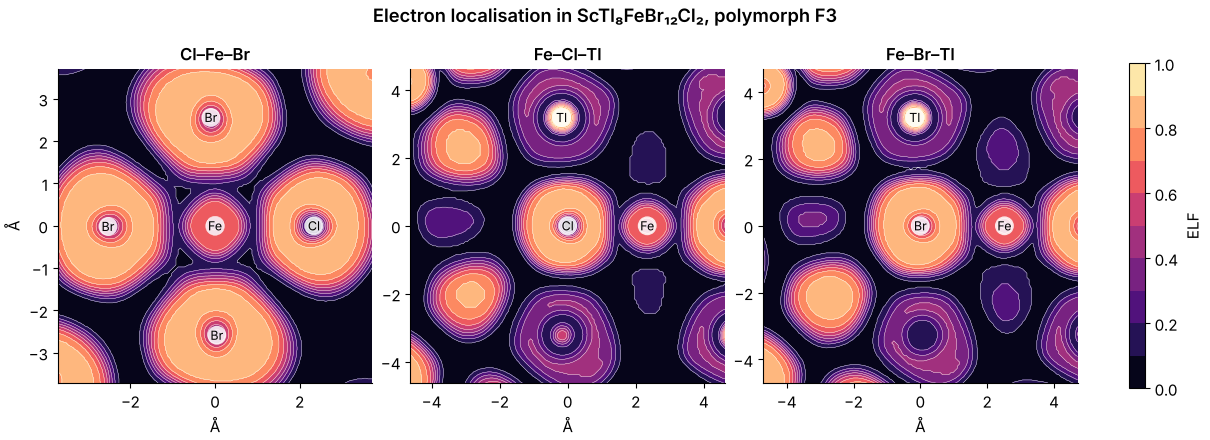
Ordering F3-166 (P1). The electron localisation function of the valence electrons in planes through Cl–Fe–Br, Fe–Cl–Tl and Fe–Br–Tl. Atoms within 0.35 Å of a plane are labelled, and values inside their cores mean nothing. Any specks or ragged edges where the density is low are numerical noise.

VASP averages an electron's electrostatic energy in the smooth density over a small sphere round each nucleus. Between atoms of one element, a lower energy tends to bind the core electrons more tightly. It isn't a core level, which also feels exchange and correlation, and the true shape of the atom's own shells inside its sphere. So calculated core levels can split by more or less. These are VASP's values in eV, with the atoms in order of atomic number.

```
 average (electrostatic) potential at core
       1-152.3366       2-152.3060       3-152.3382       4-152.2387       5-107.5256
       6-107.5119       7 -98.0580       8 -98.0065       9 -68.8350      10 -68.3146
      11 -68.3109      12 -68.7023      13 -68.8828      14 -68.8926      15 -68.7866
      16 -68.7487      17 -68.7762      18 -68.7383      19 -68.8703      20 -68.8589
      21 -68.8673      22 -68.8612      23 -68.3460      24 -68.3692      25 -68.8623
      26 -68.8648      27 -68.7706      28 -68.7742      29 -68.7011      30 -68.7185
      31 -68.6930      32 -68.7049      33 -57.3046      34 -57.2646      35 -57.3274
      36 -57.2539      37 -57.1566      38 -57.2728      39 -57.1183      40 -57.2648
      41 -57.1520      42 -57.1156      43 -57.1197      44 -57.1218      45 -57.2842
      46 -57.1023      47 -57.3316      48 -57.1195
```

| Site | Energy at the core (eV) | Below the element's mean (eV) | Madelung potential of the Bader charges (V) | Of the nominal charges (V) |
| --- | --- | --- | --- | --- |
| Sc1 | -107.526 | +0.01 | -14.99 | -22.59 |
| Sc2 | -107.512 | -0.01 | -14.03 | -22.05 |
| Tl1 | -57.305 | +0.10 | -5.22 | -7.59 |
| Tl2 | -57.265 | +0.06 | -5.11 | -7.63 |
| Tl3 | -57.327 | +0.12 | -5.16 | -7.42 |
| Tl4 | -57.254 | +0.05 | -5.24 | -7.55 |
| Tl5 | -57.157 | -0.05 | -5.25 | -7.55 |
| Tl6 | -57.273 | +0.07 | -5.14 | -7.61 |
| Tl7 | -57.118 | -0.09 | -5.32 | -7.56 |
| Tl8 | -57.265 | +0.06 | -5.13 | -7.54 |
| Tl9 | -57.152 | -0.05 | -6.12 | -9.09 |
| Tl10 | -57.116 | -0.09 | -6.06 | -9.16 |
| Tl11 | -57.120 | -0.09 | -6.10 | -9.01 |
| Tl12 | -57.122 | -0.09 | -6.03 | -9.02 |
| Tl13 | -57.284 | +0.08 | -5.34 | -7.58 |
| Tl14 | -57.102 | -0.10 | -5.17 | -7.49 |
| Tl15 | -57.332 | +0.12 | -5.29 | -7.52 |
| Tl16 | -57.120 | -0.09 | -5.13 | -7.42 |
| Fe1 | -98.058 | +0.03 | -12.22 | -21.81 |
| Fe2 | -98.007 | -0.03 | -11.72 | -21.47 |
| Br1 | -68.835 | +0.12 | +5.14 | +9.11 |
| Br2 | -68.315 | -0.40 | +4.14 | +5.93 |
| Br3 | -68.311 | -0.41 | +4.12 | +6.06 |
| Br4 | -68.702 | -0.02 | +5.65 | +8.39 |
| Br5 | -68.883 | +0.16 | +5.91 | +8.58 |
| Br6 | -68.893 | +0.17 | +5.92 | +8.72 |
| Br7 | -68.787 | +0.07 | +5.62 | +9.76 |
| Br8 | -68.749 | +0.03 | +5.85 | +8.62 |
| Br9 | -68.776 | +0.06 | +5.50 | +9.61 |
| Br10 | -68.738 | +0.02 | +5.83 | +8.61 |
| Br11 | -68.870 | +0.15 | +5.74 | +10.02 |
| Br12 | -68.859 | +0.14 | +5.69 | +9.90 |
| Br13 | -68.867 | +0.15 | +5.73 | +9.99 |
| Br14 | -68.861 | +0.14 | +5.69 | +9.88 |
| Br15 | -68.346 | -0.37 | +4.17 | +6.04 |
| Br16 | -68.369 | -0.35 | +4.23 | +6.23 |
| Br17 | -68.862 | +0.14 | +5.14 | +9.32 |
| Br18 | -68.865 | +0.15 | +5.15 | +9.35 |
| Br19 | -68.771 | +0.05 | +5.60 | +9.83 |
| Br20 | -68.774 | +0.06 | +5.60 | +9.82 |
| Br21 | -68.701 | -0.02 | +5.79 | +8.46 |
| Br22 | -68.719 | 0.00 | +5.57 | +8.29 |
| Br23 | -68.693 | -0.03 | +5.76 | +8.38 |
| Br24 | -68.705 | -0.01 | +5.62 | +8.22 |
| Cl1 | -152.337 | +0.03 | +6.89 | +9.69 |
| Cl2 | -152.306 | 0.00 | +5.89 | +10.17 |
| Cl3 | -152.338 | +0.03 | +6.85 | +9.61 |
| Cl4 | -152.239 | -0.07 | +6.65 | +9.47 |

The Madelung potentials are Ewald sums over point charges at the other nuclei. A higher one binds electrons more tightly, but it leaves out the atom's own charge and the shapes of its neighbours, so it need not follow small shifts. Their energy, E = ½ Σ qV, is -2.66 eV per atom with the Bader charges and -6.63 with the nominal ones.

### Ordering F3-1 (P-1)

The cell has 48 atoms, and these vectors in Å, which fix the axes x, y and z and all fractional coordinates: a₁ = (7.6588, 0.0001, 0.0102); a₂ = (0.0725, 13.5885, 0.0132); a₃ = (0.2258, 5.6057, 14.6674). The density is that of r²SCAN+rVV10 in VASP at 600 eV, on a 2×2×1 mesh of k-points, and is tabulated on a grid of 128×240×270 points. A Hubbard U − J of 2.5 eV on the d shell of Fe is added, as calculated in VASP for this composition, chosen within the range tried to match HSE06's moment, and the structure is kept as it was relaxed, without a U and with the relaxation's own spins. The spins are in the lowest collinear order that was found for a cell of 48 atoms, with opposed sublattices.

```
       N       E                     dE             d eps       ncg     rms          rms(c)
DAV:   1     0.922080373645E+04    0.92208E+04   -0.22361E+05  5008   0.210E+03
DAV:   2     0.102714145418E+04   -0.81937E+04   -0.79774E+04  5224   0.830E+02
DAV:   3    -0.904679516334E+03   -0.19318E+04   -0.18111E+04  9172   0.578E+02
DAV:   4    -0.134437945141E+04   -0.43970E+03   -0.41824E+03  9336   0.252E+02
DAV:   5    -0.142125565649E+04   -0.76876E+02   -0.75142E+02  9344   0.979E+01
DAV:   6    -0.143645455769E+04   -0.15199E+02   -0.14944E+02  9344   0.454E+01    0.295E+01
DAV:   7    -0.129366480748E+04    0.14279E+03   -0.12083E+02  7872   0.915E+01    0.148E+01
DAV:   8    -0.128848303620E+04    0.51818E+01   -0.29032E+01  9312   0.625E+01    0.110E+01
DAV:   9    -0.128807817642E+04    0.40486E+00   -0.12573E+01  9120   0.116E+01    0.106E+01
DAV:  10    -0.128924221944E+04   -0.11640E+01   -0.89536E+00  8800   0.371E+01    0.986E+00
DAV:  11    -0.128830562206E+04    0.93660E+00   -0.24701E+00  8064   0.170E+01    0.557E+00
DAV:  12    -0.128823372345E+04    0.71899E-01   -0.31017E+00  9160   0.190E+01    0.367E+00
DAV:  13    -0.128825541414E+04   -0.21691E-01   -0.55955E-01  9024   0.624E+00    0.207E+00
DAV:  14    -0.128831207527E+04   -0.56661E-01   -0.15252E-01  8528   0.424E+00    0.189E+00
DAV:  15    -0.128828076556E+04    0.31310E-01   -0.10908E-01  8704   0.434E+00    0.106E+00
DAV:  16    -0.128828297139E+04   -0.22058E-02   -0.24832E-02  9016   0.793E-01    0.201E-01
DAV:  17    -0.128828368201E+04   -0.71062E-03   -0.76788E-03  9104   0.351E-01    0.124E-01
DAV:  18    -0.128828364937E+04    0.32641E-04   -0.11046E-03  7728   0.211E-01    0.117E-01
DAV:  19    -0.128828359194E+04    0.57427E-04   -0.10487E-03  7456   0.292E-01    0.125E-01
DAV:  20    -0.128828346005E+04    0.13189E-03   -0.87239E-04  8032   0.324E-01    0.378E-02
DAV:  21    -0.128828346743E+04   -0.73800E-05   -0.18589E-04  6040   0.965E-02    0.401E-02
DAV:  22    -0.128828344678E+04    0.20647E-04   -0.12810E-04  5184   0.702E-02    0.352E-02
DAV:  23    -0.128828343365E+04    0.13132E-04   -0.84856E-05  5512   0.629E-02
   1 F= -.12882834E+04 E0= -.12882834E+04  d E =-.201864E-48  mag=     0.0000
```

This is critic2's table, with the atoms in order of atomic number. Volumes are in bohr³, each of 0.14818 Å³. The last column has the valence electrons in each basin, and the columns cp, ncp and mult, which label the sites, aren't used. Nor are Pop and Lap, the sums of the whole density and its Laplacian, which the cusps spoil.

```
* Integrated atomic properties
# Integrable properties 1 to 4
# Id   cp   ncp   Name  Z   mult     Volume            Pop             Lap          electrons
  1    1    1      Cl   17  --   2.01701607E+02  1.76771516E+01  7.37766670E-01  7.72570703E+00
  2    2    2      Cl   17  --   2.00323922E+02  1.75498571E+01 -1.18805686E-01  7.72442872E+00
  3    3    2      Cl   17  --   2.00323970E+02  1.75498573E+01 -1.18785975E-01  7.72442756E+00
  4    4    1      Cl   17  --   2.01701721E+02  1.76771484E+01  7.37756081E-01  7.72570947E+00
  5    5    3      Sc   21  --   6.88894101E+01  2.65960362E+01 -9.57284605E-02  9.05928183E+00
  6    6    4      Sc   21  --   6.94269404E+01  2.65982668E+01  1.09068278E-01  9.06157017E+00
  7    7    5      Fe   26  --   6.96863485E+01  4.12871542E+01 -6.51442303E-01  1.44912187E+01
  8    8    6      Fe   26  --   6.96791795E+01  4.12825659E+01  5.80791388E-02  1.44866472E+01
  9    9    7      Br   35  --   2.46960666E+02  4.37558675E+01 -1.73456624E+00  7.63791432E+00
  10   10   7      Br   35  --   2.46960586E+02  4.37558697E+01 -1.73455440E+00  7.63791054E+00
  11   11   8      Br   35  --   2.38457797E+02  3.41937710E+01 -6.44026106E-01  7.66316650E+00
  12   12   9      Br   35  --   2.27091692E+02  3.54938545E+01 -2.75969346E-01  7.59901869E+00
  13   13   9      Br   35  --   2.27091684E+02  3.54938542E+01 -2.75961920E-01  7.59901928E+00
  14   14   10     Br   35  --   2.59674948E+02  3.50174436E+01  1.01858957E+00  7.69013250E+00
  15   15   11     Br   35  --   2.29872462E+02  3.45752481E+01  3.44656532E-01  7.60313679E+00
  16   16   10     Br   35  --   2.59674969E+02  3.50174430E+01  1.01863416E+00  7.69013248E+00
  17   17   11     Br   35  --   2.29872456E+02  3.45752503E+01  3.44610553E-01  7.60313832E+00
  18   18   12     Br   35  --   2.37556912E+02  3.61475316E+01 -6.28943581E+00  7.61537159E+00
  19   19   13     Br   35  --   2.41692826E+02  3.48624859E+01 -2.25452173E-02  7.67910147E+00
  20   20   12     Br   35  --   2.37556841E+02  3.61475348E+01 -6.28946459E+00  7.61537010E+00
  21   21   13     Br   35  --   2.41692982E+02  3.48624825E+01 -2.25472479E-02  7.67910252E+00
  22   22   14     Br   35  --   2.52937890E+02  3.53668595E+01 -4.82543226E-01  7.64248333E+00
  23   23   14     Br   35  --   2.52938065E+02  3.53668573E+01 -4.82550098E-01  7.64248567E+00
  24   24   15     Br   35  --   2.24635456E+02  3.43122414E+01  7.73582733E+00  7.60230111E+00
  25   25   15     Br   35  --   2.24635467E+02  3.43122437E+01  7.73578498E+00  7.60230106E+00
  26   26   16     Br   35  --   2.50952535E+02  3.53363982E+01  1.17589411E+00  7.62160058E+00
  27   27   8      Br   35  --   2.38457982E+02  3.41937658E+01 -6.44027061E-01  7.66317020E+00
  28   28   16     Br   35  --   2.50952610E+02  3.53363967E+01  1.17588202E+00  7.62160297E+00
  29   29   17     Br   35  --   2.34732516E+02  3.61003127E+01  4.17395127E-01  7.59969211E+00
  30   30   18     Br   35  --   2.42851647E+02  3.50842608E+01  1.51699463E-01  7.66550930E+00
  31   31   17     Br   35  --   2.34732608E+02  3.61003093E+01  4.17403354E-01  7.59969253E+00
  32   32   18     Br   35  --   2.42851529E+02  3.50842640E+01  1.51690343E-01  7.66550770E+00
  33   33   19     Tl   81  --   2.14381948E+02  7.95792717E+01 -5.13199917E+00  1.43009204E+01
  34   34   20     Tl   81  --   2.15826706E+02  7.58749414E+01  2.13974855E+00  1.43044175E+01
  35   35   19     Tl   81  --   2.14382008E+02  7.95792714E+01 -5.13192385E+00  1.43009221E+01
  36   36   20     Tl   81  --   2.15826712E+02  7.58749397E+01  2.13972827E+00  1.43044177E+01
  37   37   21     Tl   81  --   2.17432110E+02  7.94289720E+01  4.50543224E-01  1.42957926E+01
  38   38   22     Tl   81  --   2.22801271E+02  9.09555587E+01  2.20203603E+00  1.43092105E+01
  39   39   21     Tl   81  --   2.17432009E+02  7.94289694E+01  4.50645563E-01  1.42957923E+01
  40   40   22     Tl   81  --   2.22801281E+02  9.09555572E+01  2.20191282E+00  1.43092118E+01
  41   41   23     Tl   81  --   2.05989463E+02  7.63342011E+01 -5.73262880E-01  1.42851296E+01
  42   42   24     Tl   81  --   2.04082370E+02  7.96954347E+01 -4.13111968E-01  1.42897367E+01
  43   43   23     Tl   81  --   2.05989510E+02  7.63342013E+01 -5.73266868E-01  1.42851308E+01
  44   44   24     Tl   81  --   2.04082391E+02  7.96954351E+01 -4.13130469E-01  1.42897368E+01
  45   45   25     Tl   81  --   2.25263174E+02  7.49658351E+01  1.68837986E+00  1.42888203E+01
  46   46   26     Tl   81  --   2.14467434E+02  7.76235423E+01 -2.08623825E+00  1.43070442E+01
  47   47   25     Tl   81  --   2.25263190E+02  7.49658348E+01  1.68838931E+00  1.42888211E+01
  48   48   26     Tl   81  --   2.14467377E+02  7.76235419E+01 -2.08623419E+00  1.43070426E+01
------------------------------------------------------------------------------------------------
  Sum                            1.02970572E+04  2.33562609E+03 -1.82097892E-10  4.89999999E+02
```

critic2 took 31.0 s, reading the grids included, with 16 threads (AMD EPYC).

The basins hold 490.000 of the cell's 490 valence electrons, and fill 1525.87 of its 1525.87 Å³. An atom's charge is the valence count that the calculation gives it, less the electrons N in its basin. Its radius is that of a sphere of the basin's volume.

The moments are sums of VASP's spin density in soft-edged spheres round the atoms, as large as can be without overlapping (radii Fe 1.14 Å). They miss the spin between the spheres, so they can lie below VASP's projected moments.

| Site | Atoms | Fractional position | Valence | N | Charge (e) | Volume (Å³) | Radius (Å) | Moment in a sphere (μB) |
| --- | --- | --- | --- | --- | --- | --- | --- | --- |
| Sc1 | 1 | 0.000 0.000 0.500 | 11 | 9.059 | +1.941 | 10.21 | 1.35 | 0.00 |
| Sc2 | 1 | 0.500 0.500 0.500 | 11 | 9.062 | +1.938 | 10.29 | 1.35 | 0.00 |
| Tl1 | 2 | 0.438 0.166 0.721 | 15 | 14.301 | +0.699 | 31.77 | 1.96 | 0.00, 0.00 |
| Tl2 | 2 | 0.934 0.834 0.776 | 15 | 14.304 | +0.696 | 31.98 | 1.97 | 0.00, 0.00 |
| Tl3 | 2 | 0.493 0.819 0.560 | 15 | 14.296 | +0.704 | 32.22 | 1.97 | 0.00, 0.00 |
| Tl4 | 2 | 0.421 0.763 0.897 | 15 | 14.309 | +0.691 | 33.02 | 1.99 | 0.00, 0.00 |
| Tl5 | 2 | 0.903 0.540 0.697 | 15 | 14.285 | +0.715 | 30.52 | 1.94 | 0.00, 0.00 |
| Tl6 | 2 | 0.414 0.452 0.803 | 15 | 14.290 | +0.710 | 30.24 | 1.93 | 0.00, 0.00 |
| Tl7 | 2 | 0.918 0.239 0.602 | 15 | 14.289 | +0.711 | 33.38 | 2.00 | 0.00, 0.00 |
| Tl8 | 2 | 0.002 0.183 0.946 | 15 | 14.307 | +0.693 | 31.78 | 1.96 | 0.00, 0.00 |
| Fe1 | 1 | 0.500 0.000 0.000 | 16 | 14.491 | +1.509 | 10.33 | 1.35 | +4.06 |
| Fe2 | 1 | 0.000 0.500 0.000 | 16 | 14.487 | +1.513 | 10.33 | 1.35 | -4.06 |
| Br1 | 2 | 0.625 0.691 0.751 | 7 | 7.638 | -0.638 | 36.60 | 2.06 | 0.00, 0.00 |
| Br2 | 2 | 0.277 0.347 0.509 | 7 | 7.663 | -0.663 | 35.34 | 2.04 | 0.00, 0.00 |
| Br3 | 2 | 0.132 0.609 0.843 | 7 | 7.599 | -0.599 | 33.65 | 2.00 | -0.08, -0.08 |
| Br4 | 2 | 0.789 0.968 0.380 | 7 | 7.690 | -0.690 | 38.48 | 2.09 | 0.00, 0.00 |
| Br5 | 2 | 0.781 0.647 0.990 | 7 | 7.603 | -0.603 | 34.06 | 2.01 | -0.09, -0.09 |
| Br6 | 2 | 0.760 0.001 0.104 | 7 | 7.615 | -0.615 | 35.20 | 2.03 | +0.09, +0.09 |
| Br7 | 2 | 0.272 0.996 0.390 | 7 | 7.679 | -0.679 | 35.82 | 2.04 | 0.00, 0.00 |
| Br8 | 2 | 0.123 0.308 0.749 | 7 | 7.643 | -0.643 | 37.48 | 2.08 | 0.00, 0.00 |
| Br9 | 2 | 0.544 0.195 0.910 | 7 | 7.602 | -0.602 | 33.29 | 2.00 | +0.09, +0.09 |
| Br10 | 2 | 0.295 0.038 0.114 | 7 | 7.622 | -0.622 | 37.19 | 2.07 | +0.09, +0.09 |
| Br11 | 2 | 0.212 0.584 0.075 | 7 | 7.600 | -0.600 | 34.78 | 2.03 | -0.09, -0.09 |
| Br12 | 2 | 0.720 0.412 0.417 | 7 | 7.665 | -0.665 | 35.99 | 2.05 | 0.00, 0.00 |
| Cl1 | 2 | 0.373 0.609 0.351 | 7 | 7.726 | -0.726 | 29.89 | 1.93 | 0.00, 0.00 |
| Cl2 | 2 | 0.028 0.810 0.585 | 7 | 7.724 | -0.724 | 29.68 | 1.92 | 0.00, 0.00 |

For an error bar the charges were found again in r²SCAN+U with lighter settings: 500 eV, a 2×1×1 mesh, a grid of 108×192×216 points and no rVV10.

```
* Integrated atomic properties
# Integrable properties 1 to 4
# Id   cp   ncp   Name  Z   mult     Volume            Pop             Lap          electrons
  1    1    1      Cl   17  --   2.01609988E+02  1.77291685E+01  6.78177953E-01  7.72670740E+00
  2    2    2      Cl   17  --   2.00013700E+02  1.74110583E+01 -3.19813300E+01  7.72415713E+00
  3    3    2      Cl   17  --   2.00013700E+02  1.74110583E+01 -3.19813300E+01  7.72415713E+00
  4    4    1      Cl   17  --   2.01609988E+02  1.77291685E+01  6.78177953E-01  7.72670740E+00
  5    5    3      Sc   21  --   6.89734842E+01  3.39111104E+01  1.07776057E+00  9.05840143E+00
  6    6    4      Sc   21  --   6.95284202E+01  3.39134125E+01 -9.56964007E-01  9.06079181E+00
  7    7    5      Fe   26  --   6.93874404E+01  5.67889554E+01 -3.72358532E-01  1.44830239E+01
  8    8    6      Fe   26  --   6.94283341E+01  5.67846599E+01  4.14400829E-01  1.44788660E+01
  9    9    7      Br   35  --   2.46907492E+02  3.41538708E+01  1.75755541E-03  7.64122753E+00
  10   10   7      Br   35  --   2.46907492E+02  3.41538708E+01  1.75755572E-03  7.64122753E+00
  11   11   8      Br   35  --   2.38358734E+02  3.49418754E+01 -1.43459095E+00  7.66451709E+00
  12   12   9      Br   35  --   2.27153882E+02  3.70545274E+01  1.89317944E-01  7.60185482E+00
  13   13   9      Br   35  --   2.27153882E+02  3.70545274E+01  1.89317944E-01  7.60185482E+00
  14   14   10     Br   35  --   2.59798706E+02  3.87002591E+01  3.68960852E+00  7.69159909E+00
  15   15   11     Br   35  --   2.29862566E+02  3.44208479E+01 -7.77133460E-01  7.60621302E+00
  16   16   10     Br   35  --   2.59798706E+02  3.87002591E+01  3.68960852E+00  7.69159909E+00
  17   17   11     Br   35  --   2.29862566E+02  3.44208479E+01 -7.77133459E-01  7.60621302E+00
  18   18   12     Br   35  --   2.37640670E+02  3.44698597E+01 -1.39496635E+00  7.61889247E+00
  19   19   13     Br   35  --   2.41718999E+02  3.40941518E+01 -3.15350141E+00  7.68059530E+00
  20   20   12     Br   35  --   2.37640670E+02  3.44698597E+01 -1.39496635E+00  7.61889247E+00
  21   21   13     Br   35  --   2.41718999E+02  3.40941518E+01 -3.15350141E+00  7.68059530E+00
  22   22   14     Br   35  --   2.52860415E+02  3.72689376E+01  1.00595420E+00  7.64584005E+00
  23   23   14     Br   35  --   2.52860415E+02  3.72689376E+01  1.00595420E+00  7.64584005E+00
  24   24   15     Br   35  --   2.24516247E+02  3.42792254E+01  5.79092572E-02  7.60441238E+00
  25   25   15     Br   35  --   2.24516247E+02  3.42792254E+01  5.79092578E-02  7.60441238E+00
  26   26   16     Br   35  --   2.51140513E+02  3.43941933E+01  1.09569660E-01  7.62487554E+00
  27   27   8      Br   35  --   2.38358734E+02  3.49418754E+01 -1.43459095E+00  7.66451709E+00
  28   28   16     Br   35  --   2.51140513E+02  3.43941933E+01  1.09569662E-01  7.62487554E+00
  29   29   17     Br   35  --   2.34752919E+02  3.67354446E+01  1.92798478E+00  7.60251483E+00
  30   30   18     Br   35  --   2.42788821E+02  3.71831579E+01 -1.85347106E+00  7.66669761E+00
  31   31   17     Br   35  --   2.34752919E+02  3.67354446E+01  1.92798478E+00  7.60251483E+00
  32   32   18     Br   35  --   2.42788821E+02  3.71831579E+01 -1.85347106E+00  7.66669761E+00
  33   33   19     Tl   81  --   2.14149260E+02  7.64715822E+01  5.97182474E+00  1.42976046E+01
  34   34   20     Tl   81  --   2.15625429E+02  8.46323552E+01  9.09612635E+00  1.43012622E+01
  35   35   19     Tl   81  --   2.14149260E+02  7.64715822E+01  5.97182474E+00  1.42976046E+01
  36   36   20     Tl   81  --   2.15625429E+02  8.46323552E+01  9.09612636E+00  1.43012622E+01
  37   37   21     Tl   81  --   2.17493131E+02  8.62301816E+01 -6.24744956E+00  1.42928275E+01
  38   38   22     Tl   81  --   2.23040210E+02  7.34413688E+01  1.48525739E+00  1.43071379E+01
  39   39   21     Tl   81  --   2.17493131E+02  8.62301816E+01 -6.24744955E+00  1.42928275E+01
  40   40   22     Tl   81  --   2.23040210E+02  7.34413688E+01  1.48525739E+00  1.43071379E+01
  41   41   23     Tl   81  --   2.06122368E+02  7.30663111E+01 -7.39693691E-01  1.42825885E+01
  42   42   24     Tl   81  --   2.04175185E+02  7.50862668E+01  1.78391889E+00  1.42870841E+01
  43   43   23     Tl   81  --   2.06122368E+02  7.30663111E+01 -7.39693689E-01  1.42825885E+01
  44   44   24     Tl   81  --   2.04175185E+02  7.50862668E+01  1.78391889E+00  1.42870841E+01
  45   45   25     Tl   81  --   2.25523263E+02  1.01393689E+02  2.21883225E+01  1.42859253E+01
  46   46   26     Tl   81  --   2.14617253E+02  7.62087423E+01 -6.85012736E-01  1.43049251E+01
  47   47   25     Tl   81  --   2.25523263E+02  1.01393689E+02  2.21883225E+01  1.42859253E+01
  48   48   26     Tl   81  --   2.14617253E+02  7.62087423E+01 -6.85012732E-01  1.43049251E+01
------------------------------------------------------------------------------------------------
  Sum                            1.02970572E+04  2.40013229E+03 -2.60985900E-10  4.90000002E+02
```

critic2 took 11.6 s, reading the grids included, with 16 threads (AMD EPYC).

Then they were found with those settings in the hybrid HSE06, with no U.

```
       N       E                     dE             d eps       ncg     rms          rms(c)
DAV:   1    -0.202606387413E+03   -0.20261E+03   -0.93098E+00  3424   0.127E+01    0.200E+00
DAV:   2    -0.202696188135E+03   -0.89801E-01   -0.65736E-01  4352   0.479E+00    0.188E+00
DAV:   3    -0.202686367496E+03    0.98206E-02   -0.40368E-02  3600   0.118E+00    0.147E+00
DAV:   4    -0.202680949021E+03    0.54185E-02   -0.13688E-02  2912   0.564E-01    0.113E+00
DAV:   5    -0.202679053861E+03    0.18952E-02   -0.47774E-03  2032   0.373E-01    0.856E-01
DAV:   6    -0.202678153190E+03    0.90067E-03   -0.20735E-03  1552   0.353E-01    0.642E-01
DAV:   7    -0.202677801163E+03    0.35203E-03   -0.28760E-03  1808   0.325E-01    0.485E-01
DAV:   8    -0.202677637945E+03    0.16322E-03   -0.12545E-03  1600   0.290E-01    0.364E-01
DAV:   9    -0.202677535461E+03    0.10248E-03   -0.70966E-04  1472   0.275E-01    0.273E-01
DAV:  10    -0.202677493928E+03    0.41533E-04   -0.64306E-04  1472   0.255E-01    0.205E-01
DAV:  11    -0.202677488519E+03    0.54087E-05   -0.55467E-04  1472   0.254E-01    0.154E-01
DAV:  12    -0.202677500703E+03   -0.12184E-04   -0.48401E-04  1424   0.235E-01    0.116E-01
DAV:  13    -0.202677522276E+03   -0.21573E-04   -0.42437E-04  1408   0.228E-01    0.869E-02
DAV:  14    -0.202677546830E+03   -0.24554E-04   -0.36846E-04  1296   0.209E-01
   1 F= -.20267755E+03 E0= -.20267755E+03  d E =-.107054E-36  mag=     0.0000
```

```
* Integrated atomic properties
# Integrable properties 1 to 4
# Id   cp   ncp   Name  Z   mult     Volume            Pop             Lap          electrons
  1    1    1      Cl   17  --   2.01908902E+02  1.77467690E+01  4.00821623E-01  7.74471818E+00
  2    2    2      Cl   17  --   2.00324173E+02  1.74279587E+01 -3.06576958E+01  7.74181732E+00
  3    3    2      Cl   17  --   2.00324255E+02  1.74279625E+01 -3.06577707E+01  7.74181998E+00
  4    4    1      Cl   17  --   2.01908700E+02  1.77467736E+01  4.00600020E-01  7.74472120E+00
  5    5    3      Sc   21  --   6.84556576E+01  3.38648737E+01  6.08348821E-01  9.01101463E+00
  6    6    4      Sc   21  --   6.90145141E+01  3.38672193E+01 -7.09313321E-01  9.01329872E+00
  7    7    5      Fe   26  --   7.01973770E+01  5.68059228E+01 -3.24290302E-01  1.44986327E+01
  8    8    6      Fe   26  --   7.02860290E+01  5.68024838E+01  9.98993051E-01  1.44950954E+01
  9    9    7      Br   35  --   2.47649812E+02  3.41705891E+01  1.18487986E-02  7.65747908E+00
  10   10   7      Br   35  --   2.47649734E+02  3.41705911E+01  1.18346611E-02  7.65747859E+00
  11   11   8      Br   35  --   2.38986481E+02  3.49588500E+01 -1.46211418E+00  7.68236909E+00
  12   12   9      Br   35  --   2.27398283E+02  3.70623428E+01 -3.07164674E-01  7.60852319E+00
  13   13   9      Br   35  --   2.27398189E+02  3.70623418E+01 -3.07163070E-01  7.60852302E+00
  14   14   10     Br   35  --   2.60490397E+02  3.87183459E+01  3.83870529E+00  7.71062791E+00
  15   15   11     Br   35  --   2.30092635E+02  3.44279638E+01 -9.18614377E-01  7.61169323E+00
  16   16   10     Br   35  --   2.60490388E+02  3.87183455E+01  3.83875504E+00  7.71063049E+00
  17   17   11     Br   35  --   2.30092654E+02  3.44279624E+01 -9.18565711E-01  7.61169084E+00
  18   18   12     Br   35  --   2.37956037E+02  3.44788454E+01 -1.52945802E+00  7.62656095E+00
  19   19   13     Br   35  --   2.42343108E+02  3.41120916E+01 -2.09194172E+00  7.69941237E+00
  20   20   12     Br   35  --   2.37955968E+02  3.44788441E+01 -1.52932038E+00  7.62656165E+00
  21   21   13     Br   35  --   2.42342977E+02  3.41120937E+01 -2.09161579E+00  7.69941084E+00
  22   22   14     Br   35  --   2.53640402E+02  3.72857631E+01  7.57043797E-01  7.66216768E+00
  23   23   14     Br   35  --   2.53640548E+02  3.72857601E+01  7.57011681E-01  7.66216594E+00
  24   24   15     Br   35  --   2.24729212E+02  3.42858963E+01  5.18637999E-01  7.60973228E+00
  25   25   15     Br   35  --   2.24729090E+02  3.42858937E+01  5.18820109E-01  7.60973029E+00
  26   26   16     Br   35  --   2.51415396E+02  3.44016611E+01 -1.74876897E-01  7.63095925E+00
  27   27   8      Br   35  --   2.38986537E+02  3.49588483E+01 -1.46208973E+00  7.68236954E+00
  28   28   16     Br   35  --   2.51415204E+02  3.44016598E+01 -1.74580094E-01  7.63095797E+00
  29   29   17     Br   35  --   2.34991375E+02  3.67424388E+01  1.97840588E+00  7.60792123E+00
  30   30   18     Br   35  --   2.43418759E+02  3.72008343E+01 -1.69368496E+00  7.68514023E+00
  31   31   17     Br   35  --   2.34991326E+02  3.67424399E+01  1.97843364E+00  7.60791876E+00
  32   32   18     Br   35  --   2.43418589E+02  3.72008336E+01 -1.69363728E+00  7.68513590E+00
  33   33   19     Tl   81  --   2.13355310E+02  7.64522687E+01  5.69638255E+00  1.42792707E+01
  34   34   20     Tl   81  --   2.14819295E+02  8.46140920E+01  8.68326383E+00  1.42835691E+01
  35   35   19     Tl   81  --   2.13355106E+02  7.64522716E+01  5.69670139E+00  1.42792689E+01
  36   36   20     Tl   81  --   2.14819176E+02  8.46140937E+01  8.68420474E+00  1.42835690E+01
  37   37   21     Tl   81  --   2.16622121E+02  8.62104228E+01 -6.31294740E+00  1.42749396E+01
  38   38   22     Tl   81  --   2.22267891E+02  7.34226168E+01  1.16972138E+00  1.42882803E+01
  39   39   21     Tl   81  --   2.16622065E+02  8.62104199E+01 -6.31270278E+00  1.42749400E+01
  40   40   22     Tl   81  --   2.22267874E+02  7.34226115E+01  1.16972132E+00  1.42882801E+01
  41   41   23     Tl   81  --   2.05306955E+02  7.30468407E+01 -5.37000452E-01  1.42639897E+01
  42   42   24     Tl   81  --   2.03337155E+02  7.50672302E+01  1.83673357E+00  1.42682283E+01
  43   43   23     Tl   81  --   2.05306941E+02  7.30468401E+01 -5.37007042E-01  1.42639915E+01
  44   44   24     Tl   81  --   2.03337001E+02  7.50672235E+01  1.83659423E+00  1.42682267E+01
  45   45   25     Tl   81  --   2.24821443E+02  1.01374477E+02  2.08992731E+01  1.42686263E+01
  46   46   26     Tl   81  --   2.13677523E+02  7.61892183E+01 -3.93576211E-01  1.42849590E+01
  47   47   25     Tl   81  --   2.24821201E+02  1.01374486E+02  2.08994611E+01  1.42686270E+01
  48   48   26     Tl   81  --   2.13677413E+02  7.61892166E+01 -3.93186789E-01  1.42849571E+01
------------------------------------------------------------------------------------------------
  Sum                            1.02970572E+04  2.40013553E+03 -2.02370953E-10  4.90000002E+02
```

The error bar is the root of the sum of the squares of the two changes in each element's mean. It covers the settings and the choice between these two functionals, and not the choice of how to divide space.

| Element | First run (e) | Lighter settings (e) | HSE06 (e) | ± |
| --- | --- | --- | --- | --- |
| Sc | +1.940 | +1.940 | +1.988 | 0.047 |
| Tl | +0.702 | +0.705 | +0.724 | 0.019 |
| Fe | +1.511 | +1.519 | +1.503 | 0.018 |
| Br | -0.635 | -0.637 | -0.649 | 0.012 |
| Cl | -0.725 | -0.725 | -0.743 | 0.018 |

Hirshfeld's rule divides space otherwise. It shares the density at each point among the atoms in proportion to their free, neutral densities, and usually gives smaller charges. Here it was applied to the smooth valence density of the first run.

```
* Integrated atomic properties
# Integrable properties 1 to 4
# Id   cp   ncp   Name  Z   mult     Volume            Pop             Lap          electrons
  1    1    1      Cl   17  --   1.55214232E+02  1.71486812E+01 -1.16853191E+00  7.20064370E+00
  2    2    2      Cl   17  --   1.57010882E+02  1.70370402E+01 -1.11913349E+00  7.21539957E+00
  3    3    2      Cl   17  --   1.57010882E+02  1.70370399E+01 -1.11913408E+00  7.21539879E+00
  4    4    1      Cl   17  --   1.55214232E+02  1.71486771E+01 -1.16853157E+00  7.20064627E+00
  5    5    3      Sc   21  --   1.75403905E+02  2.82699806E+01  3.08921798E+00  1.06903192E+01
  6    6    4      Sc   21  --   1.88862541E+02  2.82551821E+01  3.09382075E+00  1.06757216E+01
  7    7    5      Fe   26  --   1.31222682E+02  4.24967847E+01  1.54809159E+00  1.56579662E+01
  8    8    6      Fe   26  --   1.36772632E+02  4.24913369E+01  1.57205477E+00  1.56521191E+01
  9    9    7      Br   35  --   2.01053516E+02  4.33576712E+01 -7.99413720E-01  7.24419115E+00
  10   10   7      Br   35  --   2.01053516E+02  4.33576739E+01 -7.99413746E-01  7.24418772E+00
  11   11   8      Br   35  --   1.91992038E+02  3.36980464E+01 -9.64415506E-01  7.17908644E+00
  12   12   9      Br   35  --   1.88864751E+02  3.50470013E+01 -7.99523581E-01  7.16232579E+00
  13   13   9      Br   35  --   1.88864751E+02  3.50470010E+01 -7.99523901E-01  7.16232610E+00
  14   14   10     Br   35  --   2.06478262E+02  3.45210877E+01 -9.72292285E-01  7.20522069E+00
  15   15   11     Br   35  --   1.91453326E+02  3.41412663E+01 -7.72231019E-01  7.17910290E+00
  16   16   10     Br   35  --   2.06478262E+02  3.45210873E+01 -9.72292047E-01  7.20522094E+00
  17   17   11     Br   35  --   1.91453326E+02  3.41412685E+01 -7.72231682E-01  7.17910418E+00
  18   18   12     Br   35  --   1.97422998E+02  3.57049411E+01 -8.03530053E-01  7.18234512E+00
  19   19   13     Br   35  --   1.96531051E+02  3.43597680E+01 -9.81359153E-01  7.18768249E+00
  20   20   12     Br   35  --   1.97422998E+02  3.57049444E+01 -8.03530464E-01  7.18234340E+00
  21   21   13     Br   35  --   1.96531051E+02  3.43597631E+01 -9.81359391E-01  7.18768333E+00
  22   22   14     Br   35  --   2.03814331E+02  3.49649444E+01 -7.94493249E-01  7.24502270E+00
  23   23   14     Br   35  --   2.03814331E+02  3.49649409E+01 -7.94494135E-01  7.24502362E+00
  24   24   15     Br   35  --   1.88118280E+02  3.38734667E+01 -7.67108625E-01  7.17420148E+00
  25   25   15     Br   35  --   1.88118280E+02  3.38734687E+01 -7.67108830E-01  7.17420116E+00
  26   26   16     Br   35  --   2.04879191E+02  3.49020075E+01 -7.77685551E-01  7.19718926E+00
  27   27   8      Br   35  --   1.91992038E+02  3.36980395E+01 -9.64414977E-01  7.17908992E+00
  28   28   16     Br   35  --   2.04879191E+02  3.49020057E+01 -7.77685519E-01  7.19719156E+00
  29   29   17     Br   35  --   1.94876862E+02  3.56697647E+01 -7.56457165E-01  7.17979847E+00
  30   30   18     Br   35  --   1.95500441E+02  3.45928000E+01 -9.55809703E-01  7.18587988E+00
  31   31   17     Br   35  --   1.94876862E+02  3.56697607E+01 -7.56457467E-01  7.17979922E+00
  32   32   18     Br   35  --   1.95500441E+02  3.45928040E+01 -9.55809961E-01  7.18587798E+00
  33   33   19     Tl   81  --   2.69023110E+02  8.00275963E+01  9.73563878E-01  1.47446781E+01
  34   34   20     Tl   81  --   2.69693849E+02  7.63174305E+01  9.51924810E-01  1.47425291E+01
  35   35   19     Tl   81  --   2.69023110E+02  8.00275954E+01  9.73562822E-01  1.47446793E+01
  36   36   20     Tl   81  --   2.69693849E+02  7.63174288E+01  9.51925614E-01  1.47425297E+01
  37   37   21     Tl   81  --   2.70839759E+02  7.98654866E+01  9.36002746E-01  1.47278487E+01
  38   38   22     Tl   81  --   2.77047864E+02  9.13956046E+01  9.43218767E-01  1.47439029E+01
  39   39   21     Tl   81  --   2.70839759E+02  7.98654844E+01  9.36004133E-01  1.47278489E+01
  40   40   22     Tl   81  --   2.77047864E+02  9.13956029E+01  9.43218671E-01  1.47439040E+01
  41   41   23     Tl   81  --   2.62071454E+02  7.67972780E+01  1.03646764E+00  1.47435779E+01
  42   42   24     Tl   81  --   2.59421677E+02  8.01579763E+01  1.02293567E+00  1.47471666E+01
  43   43   23     Tl   81  --   2.62071454E+02  7.67972777E+01  1.03646711E+00  1.47435788E+01
  44   44   24     Tl   81  --   2.59421677E+02  8.01579768E+01  1.02293571E+00  1.47471669E+01
  45   45   25     Tl   81  --   2.80304499E+02  7.53945388E+01  9.30442865E-01  1.47140918E+01
  46   46   26     Tl   81  --   2.70785338E+02  7.80820151E+01  9.85836938E-01  1.47600479E+01
  47   47   25     Tl   81  --   2.80304499E+02  7.53945383E+01  9.30442915E-01  1.47140924E+01
  48   48   26     Tl   81  --   2.70785338E+02  7.80820152E+01  9.85837383E-01  1.47600468E+01
------------------------------------------------------------------------------------------------
  Sum                            1.02970572E+04  2.33562609E+03 -7.83520915E-10  4.89999999E+02
```

critic2 took 37.6 s, reading the grids included, with 16 threads (AMD EPYC).

| Element | Valence | Mean N | Hirshfeld charge (e) | Bader charge (e) |
| --- | --- | --- | --- | --- |
| Sc | 11 | 10.683 | +0.317 | +1.940 |
| Tl | 15 | 14.740 | +0.260 | +0.702 |
| Fe | 16 | 15.655 | +0.345 | +1.511 |
| Br | 7 | 7.194 | -0.194 | -0.635 |
| Cl | 7 | 7.208 | -0.208 | -0.725 |

The nominal charges are oxidation states that were assumed with the composition, and not calculated, so they need not be this structure's. Against them the mean Bader charges are Sc +1.94 for +3 (65%), Tl +0.70 for +1 (70%), Fe +1.51 for +3 (50%), Br -0.63 for -1 (63%) and Cl -0.73 for -1 (73%).

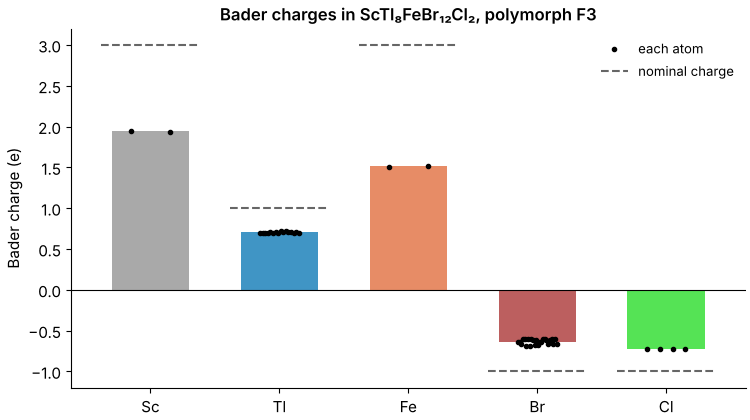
Ordering F3-1 (P-1). The Bader charge of each atom (dots) and each element's mean (bars), with the assumed nominal charges (dashed).

Neighbours are pairs with no third atom in the sphere that they span, and within 1.2 times either atom's nearest distance, with each distance scaled by the two covalent radii. A contact with under a fifth of the density of the densest one between the same elements is left out, as is one whose line dips twice. Along each pair's straight line the density of all electrons was interpolated, and its least value found. That lies close to the bond critical point of an unbent bond. It is low where closed shells touch, and higher where electrons are shared. Its place divides the distance into two radii.

| Pair | Distance (Å) | In the cell | Least density (e/Å³) | First radius (Å) | Second radius (Å) |
| --- | --- | --- | --- | --- | --- |
| Fe2–Br11 | 2.521 | 2 | 0.391 | 1.11 | 1.41 |
| Fe1–Br9 | 2.535 | 2 | 0.380 | 1.12 | 1.42 |
| Fe1–Br10 | 2.554 | 2 | 0.367 | 1.12 | 1.43 |
| Fe2–Br5 | 2.567 | 2 | 0.354 | 1.13 | 1.44 |
| Fe2–Br3 | 2.574 | 2 | 0.348 | 1.13 | 1.44 |
| Fe1–Br6 | 2.598 | 2 | 0.336 | 1.14 | 1.45 |
| Sc1–Cl2 | 2.461 | 2 | 0.376 | 1.13 | 1.33 |
| Sc2–Cl1 | 2.492 | 2 | 0.347 | 1.15 | 1.35 |
| Sc2–Br12 | 2.643 | 2 | 0.308 | 1.16 | 1.48 |
| Sc1–Br4 | 2.657 | 2 | 0.299 | 1.17 | 1.49 |
| Sc2–Br2 | 2.662 | 2 | 0.293 | 1.17 | 1.49 |
| Sc1–Br7 | 2.694 | 2 | 0.277 | 1.19 | 1.51 |
| Tl3–Br1 | 3.072 | 2 | 0.182 | 1.51 | 1.57 |
| Tl8–Br8 | 3.076 | 2 | 0.180 | 1.51 | 1.57 |
| Tl4–Br1 | 3.172 | 2 | 0.149 | 1.55 | 1.62 |
| Tl2–Br1 | 3.187 | 2 | 0.146 | 1.53 | 1.66 |
| Tl7–Br2 | 3.199 | 2 | 0.136 | 1.57 | 1.63 |
| Tl1–Br8 | 3.206 | 2 | 0.141 | 1.57 | 1.64 |
| Tl7–Br8 | 3.212 | 2 | 0.139 | 1.57 | 1.64 |
| Tl1–Br6 | 3.230 | 2 | 0.133 | 1.58 | 1.65 |
| Tl2–Br7 | 3.230 | 2 | 0.133 | 1.58 | 1.65 |
| Tl6–Br3 | 3.230 | 2 | 0.133 | 1.58 | 1.65 |
| Tl2–Br3 | 3.238 | 2 | 0.131 | 1.59 | 1.65 |
| Tl1–Br9 | 3.245 | 2 | 0.129 | 1.59 | 1.65 |
| Tl5–Br1 | 3.261 | 2 | 0.127 | 1.60 | 1.66 |
| Tl4–Br5 | 3.264 | 2 | 0.119 | 1.60 | 1.66 |
| Tl8–Br5 | 3.287 | 2 | 0.121 | 1.61 | 1.68 |
| Tl5–Br3 | 3.294 | 2 | 0.118 | 1.61 | 1.68 |
| Tl6–Br8 | 3.298 | 2 | 0.119 | 1.62 | 1.68 |
| Tl4–Br9 | 3.300 | 2 | 0.117 | 1.62 | 1.68 |
| Tl3–Br2 | 3.315 | 2 | 0.113 | 1.62 | 1.69 |
| Tl5–Br12 | 3.317 | 2 | 0.110 | 1.63 | 1.69 |
| Tl1–Br4 | 3.322 | 2 | 0.108 | 1.63 | 1.69 |
| Tl2–Br10 | 3.322 | 2 | 0.107 | 1.66 | 1.66 |
| Tl3–Br7 | 3.355 | 2 | 0.108 | 1.64 | 1.71 |
| Tl8–Br6 | 3.355 | 2 | 0.108 | 1.64 | 1.71 |
| Tl4–Br11 | 3.364 | 2 | 0.105 | 1.65 | 1.72 |
| Tl5–Br2 | 3.366 | 2 | 0.103 | 1.65 | 1.72 |
| Tl6–Br5 | 3.366 | 2 | 0.104 | 1.65 | 1.72 |
| Tl4–Br3 | 3.372 | 2 | 0.103 | 1.65 | 1.72 |
| Tl7–Br12 | 3.385 | 2 | 0.100 | 1.66 | 1.73 |
| Tl8–Br6 | 3.389 | 2 | 0.099 | 1.66 | 1.73 |
| Tl5–Br8 | 3.404 | 2 | 0.097 | 1.67 | 1.74 |
| Tl6–Br11 | 3.406 | 2 | 0.094 | 1.67 | 1.74 |
| Tl3–Br7 | 3.415 | 2 | 0.094 | 1.67 | 1.74 |
| Tl4–Br10 | 3.432 | 2 | 0.094 | 1.68 | 1.75 |
| Tl3–Br12 | 3.439 | 2 | 0.091 | 1.69 | 1.75 |
| Tl6–Br9 | 3.447 | 2 | 0.085 | 1.69 | 1.76 |
| Tl6–Br1 | 3.455 | 2 | 0.089 | 1.69 | 1.76 |
| Tl8–Br11 | 3.462 | 2 | 0.088 | 1.70 | 1.77 |
| Tl6–Br12 | 3.463 | 2 | 0.086 | 1.70 | 1.77 |
| Tl5–Br11 | 3.470 | 2 | 0.085 | 1.70 | 1.77 |
| Tl7–Br7 | 3.484 | 2 | 0.086 | 1.71 | 1.78 |
| Tl4–Br6 | 3.491 | 2 | 0.085 | 1.71 | 1.78 |
| Tl8–Br10 | 3.503 | 2 | 0.082 | 1.72 | 1.79 |
| Tl7–Br4 | 3.522 | 2 | 0.079 | 1.73 | 1.80 |
| Tl8–Br9 | 3.552 | 2 | 0.075 | 1.74 | 1.81 |
| Tl1–Br2 | 3.587 | 2 | 0.069 | 1.76 | 1.83 |
| Tl2–Br5 | 3.591 | 2 | 0.069 | 1.76 | 1.83 |
| Tl2–Br4 | 3.592 | 2 | 0.070 | 1.76 | 1.83 |
| Tl3–Br4 | 3.605 | 2 | 0.068 | 1.77 | 1.84 |
| Tl1–Br10 | 3.685 | 2 | 0.058 | 1.81 | 1.88 |
| Tl1–Cl1 | 3.199 | 2 | 0.117 | 1.60 | 1.60 |
| Tl2–Cl2 | 3.210 | 2 | 0.113 | 1.60 | 1.60 |
| Tl5–Cl1 | 3.214 | 2 | 0.113 | 1.61 | 1.61 |
| Tl6–Cl1 | 3.240 | 2 | 0.108 | 1.62 | 1.62 |
| Tl7–Cl2 | 3.259 | 2 | 0.104 | 1.63 | 1.63 |
| Tl7–Cl1 | 3.281 | 2 | 0.100 | 1.64 | 1.64 |
| Tl5–Cl2 | 3.576 | 2 | 0.054 | 1.79 | 1.79 |
| Tl1–Tl7 | 4.055 | 2 | 0.033 | 2.03 | 2.03 |
| Tl5–Tl6 | 4.082 | 2 | 0.030 | 2.04 | 2.04 |
| Tl2–Tl4 | 4.158 | 2 | 0.028 | 2.08 | 2.08 |
| Tl5–Tl6 | 4.271 | 2 | 0.024 | 2.14 | 2.14 |

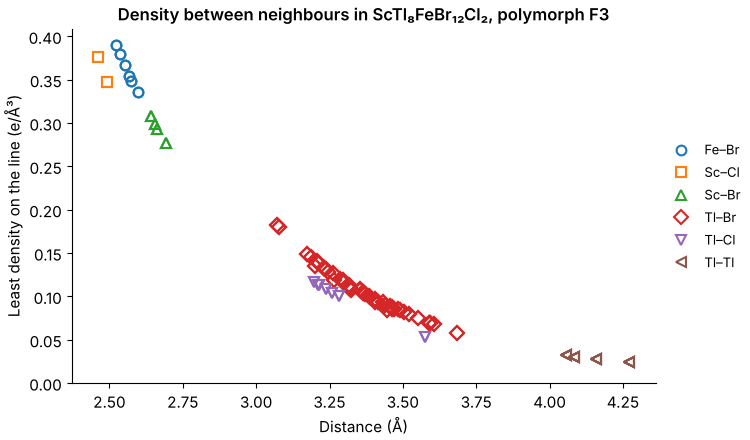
Ordering F3-1 (P-1). The least electron density on the straight line between each pair of neighbours, against their distance.

This is the density in e/Å³ along the densest contact of each pair of elements, against the share of the way from the first atom to the second.

| Share | Fe–Br, 2.52 Å | Sc–Cl, 2.46 Å | Sc–Br, 2.64 Å | Tl–Br, 3.07 Å | Tl–Cl, 3.20 Å | Tl–Tl, 4.06 Å |
| --- | --- | --- | --- | --- | --- | --- |
| 0.15 | 18.1 | 8.34 | 7.74 | 17.1 | 15.2 | 7.02 |
| 0.20 | 7.73 | 5.69 | 4.87 | 6.8 | 5.79 | 2.04 |
| 0.25 | 3 | 3.15 | 2.45 | 2.63 | 2.18 | 0.71 |
| 0.30 | 1.25 | 1.56 | 1.13 | 1.1 | 0.909 | 0.294 |
| 0.35 | 0.629 | 0.783 | 0.555 | 0.523 | 0.428 | 0.135 |
| 0.40 | 0.427 | 0.464 | 0.348 | 0.289 | 0.226 | 0.0687 |
| 0.45 | 0.392 | 0.377 | 0.309 | 0.198 | 0.14 | 0.0405 |
| 0.50 | 0.438 | 0.41 | 0.354 | 0.184 | 0.117 | 0.0328 |
| 0.55 | 0.545 | 0.528 | 0.459 | 0.226 | 0.138 | 0.0399 |
| 0.60 | 0.724 | 0.73 | 0.633 | 0.328 | 0.21 | 0.0674 |
| 0.65 | 0.983 | 1.03 | 0.889 | 0.514 | 0.361 | 0.134 |
| 0.70 | 1.35 | 1.43 | 1.25 | 0.818 | 0.64 | 0.292 |
| 0.75 | 2.08 | 1.86 | 1.85 | 1.28 | 1.1 | 0.711 |
| 0.80 | 4.92 | 2.36 | 3.98 | 2.26 | 1.7 | 2.05 |
| 0.85 | 20.1 | 5.71 | 16.2 | 7.68 | 2.41 | 7.02 |

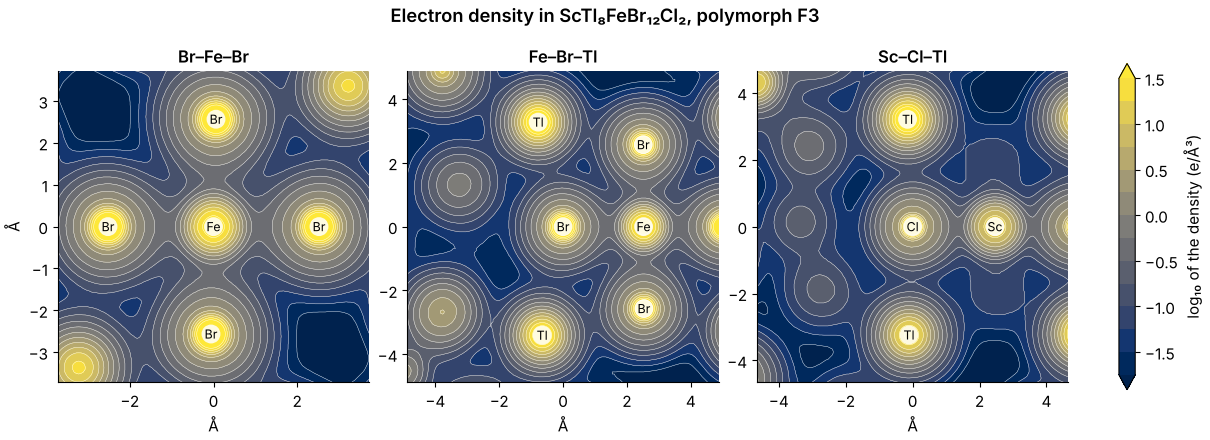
Ordering F3-1 (P-1). The density of all electrons in planes through Br–Fe–Br, Fe–Br–Tl and Sc–Cl–Tl, with contours a quarter of a decade apart. Atoms within 0.35 Å of a plane are labelled.

The electron localisation function, ELF, is near 1 where electrons pair, 0.5 in a uniform gas, and near 0 between closed shells. It was found from the smooth valence orbitals, as the mean of the two spins', on a grid of 48×84×96 points, so it is only qualitative near a nucleus, and means nothing inside the cores. These are its values along the same lines.

| Share | Fe–Br | Sc–Cl | Sc–Br | Tl–Br | Tl–Cl | Tl–Tl |
| --- | --- | --- | --- | --- | --- | --- |
| 0.25 | 0.53 | 0.86 | 0.84 | 0.24 | 0.28 | 0.43 |
| 0.30 | 0.32 | 0.74 | 0.65 | 0.36 | 0.39 | 0.41 |
| 0.35 | 0.19 | 0.42 | 0.31 | 0.35 | 0.37 | 0.38 |
| 0.40 | 0.22 | 0.18 | 0.15 | 0.22 | 0.25 | 0.23 |
| 0.45 | 0.38 | 0.18 | 0.22 | 0.14 | 0.12 | 0.06 |
| 0.50 | 0.58 | 0.38 | 0.51 | 0.18 | 0.08 | 0.03 |
| 0.55 | 0.75 | 0.68 | 0.76 | 0.39 | 0.18 | 0.06 |
| 0.60 | 0.84 | 0.83 | 0.85 | 0.68 | 0.50 | 0.22 |
| 0.65 | 0.86 | 0.86 | 0.87 | 0.83 | 0.76 | 0.38 |
| 0.70 | 0.86 | 0.87 | 0.87 | 0.87 | 0.86 | 0.41 |
| 0.75 | 0.82 | 0.84 | 0.85 | 0.88 | 0.89 | 0.43 |

| Pair | Mean ELF where the density is least |
| --- | --- |
| Fe–Br | 0.34 |
| Sc–Cl | 0.19 |
| Sc–Br | 0.18 |
| Tl–Br | 0.09 |
| Tl–Cl | 0.07 |
| Tl–Tl | 0.02 |

Its maxima above 0.6 that lie over 0.45 Å from every nucleus mark bonding pairs, lone pairs, or the closed outer shell of an anion or a cation. One this close to a heavy atom can lie inside its core. In a void with almost no density the function is unreliable. Those over 0.5 Å beyond the nearest atom's covalent radius aren't listed. This is the highest beside each site.

| Nearest site | ELF | Fractional position | Distance (Å) | Next nearest | Its distance (Å) |
| --- | --- | --- | --- | --- | --- |
| Br9 | 0.90 | 0.354 0.798 0.104 | 0.80 | Tl8 | 2.84 |
| Br10 | 0.90 | 0.771 0.012 0.865 | 0.82 | Fe1 | 2.91 |
| Br11 | 0.90 | 0.833 0.357 0.927 | 0.86 | Tl8 | 2.61 |
| Br5 | 0.90 | 0.812 0.667 0.031 | 0.82 | Tl8 | 2.62 |
| Br6 | 0.90 | 0.167 0.036 0.906 | 0.80 | Tl8 | 2.62 |
| Br3 | 0.90 | 0.771 0.369 0.146 | 0.85 | Tl4 | 2.60 |
| Br4 | 0.90 | 0.250 0.976 0.656 | 0.83 | Sc1 | 3.06 |
| Br12 | 0.89 | 0.312 0.643 0.594 | 0.86 | Tl3 | 2.65 |
| Br2 | 0.89 | 0.292 0.321 0.469 | 0.83 | Tl3 | 2.67 |
| Br7 | 0.89 | 0.354 0.036 0.385 | 0.81 | Tl3 | 2.70 |
| Cl2 | 0.89 | 0.875 0.202 0.396 | 0.80 | Sc1 | 2.82 |
| Cl1 | 0.89 | 0.708 0.357 0.646 | 0.78 | Tl7 | 2.52 |
| Br1 | 0.89 | 0.604 0.643 0.802 | 0.84 | Tl4 | 2.91 |
| Br8 | 0.89 | 0.083 0.357 0.708 | 0.80 | Tl5 | 2.79 |
| Sc1 | 0.88 | 0.958 0.988 0.479 | 0.53 | Br4 | 2.14 |
| Sc2 | 0.88 | 0.479 0.524 0.469 | 0.51 | Cl1 | 1.99 |
| Fe2 | 0.68 | 0.042 0.476 0.000 | 0.45 | Br5 | 2.12 |

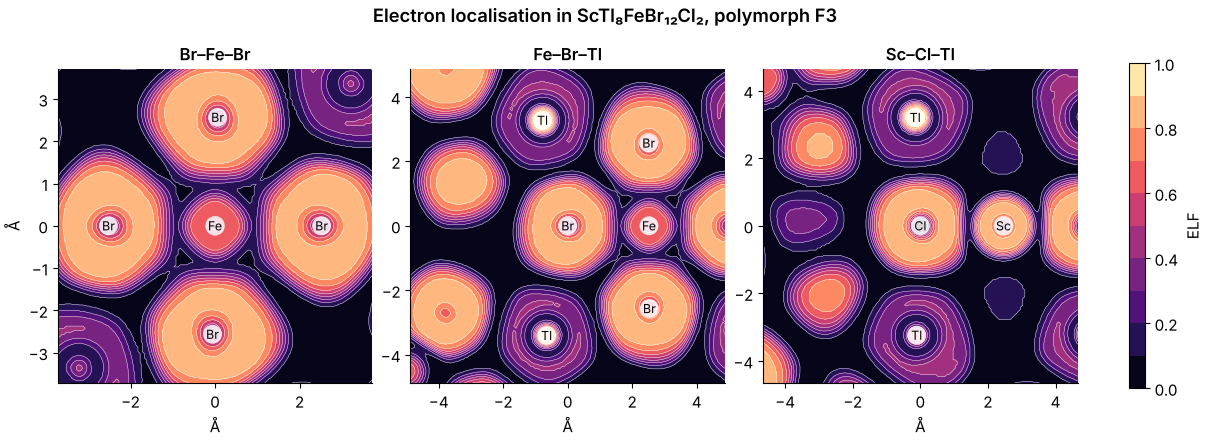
Ordering F3-1 (P-1). The electron localisation function of the valence electrons in planes through Br–Fe–Br, Fe–Br–Tl and Sc–Cl–Tl. Atoms within 0.35 Å of a plane are labelled, and values inside their cores mean nothing. Any specks or ragged edges where the density is low are numerical noise.

VASP averages an electron's electrostatic energy in the smooth density over a small sphere round each nucleus. Between atoms of one element, a lower energy tends to bind the core electrons more tightly. It isn't a core level, which also feels exchange and correlation, and the true shape of the atom's own shells inside its sphere. So calculated core levels can split by more or less. These are VASP's values in eV, with the atoms in order of atomic number.

```
 average (electrostatic) potential at core
       1-152.3345       2-152.1386       3-152.1386       4-152.3344       5-107.5088
       6-107.5282       7 -97.9925       8 -97.9674       9 -68.3415      10 -68.3416
      11 -68.7592      12 -68.9588      13 -68.9588      14 -68.6707      15 -68.8000
      16 -68.6707      17 -68.8000      18 -68.8474      19 -68.7875      20 -68.8474
      21 -68.7874      22 -68.3397      23 -68.3397      24 -68.8715      25 -68.8716
      26 -68.7641      27 -68.7591      28 -68.7641      29 -68.7793      30 -68.7048
      31 -68.7793      32 -68.7049      33 -57.2559      34 -57.2629      35 -57.2559
      36 -57.2629      37 -57.1471      38 -57.2691      39 -57.1471      40 -57.2691
      41 -57.0938      42 -57.1386      43 -57.0938      44 -57.1386      45 -57.3136
      46 -57.0827      47 -57.3136      48 -57.0827
```

| Site | Energy at the core (eV) | Below the element's mean (eV) | Madelung potential of the Bader charges (V) | Of the nominal charges (V) |
| --- | --- | --- | --- | --- |
| Sc1 | -107.509 | -0.01 | -14.06 | -21.08 |
| Sc2 | -107.528 | +0.01 | -14.63 | -22.36 |
| Tl1 | -57.256 | +0.06 | -5.25 | -7.57 |
| Tl2 | -57.263 | +0.07 | -5.18 | -7.60 |
| Tl3 | -57.147 | -0.05 | -5.17 | -7.50 |
| Tl4 | -57.269 | +0.07 | -5.13 | -7.58 |
| Tl5 | -57.094 | -0.10 | -6.14 | -9.10 |
| Tl6 | -57.139 | -0.06 | -6.02 | -9.04 |
| Tl7 | -57.314 | +0.12 | -5.22 | -7.52 |
| Tl8 | -57.083 | -0.11 | -5.15 | -7.47 |
| Fe1 | -97.993 | +0.01 | -11.74 | -21.49 |
| Fe2 | -97.967 | -0.01 | -12.44 | -23.00 |
| Br1 | -68.342 | -0.38 | +4.12 | +6.03 |
| Br2 | -68.759 | +0.04 | +5.77 | +8.58 |
| Br3 | -68.959 | +0.24 | +5.08 | +8.87 |
| Br4 | -68.671 | -0.05 | +6.33 | +9.42 |
| Br5 | -68.800 | +0.08 | +4.97 | +8.77 |
| Br6 | -68.847 | +0.13 | +5.65 | +9.96 |
| Br7 | -68.787 | +0.07 | +6.48 | +9.72 |
| Br8 | -68.340 | -0.38 | +4.21 | +6.13 |
| Br9 | -68.872 | +0.15 | +5.22 | +9.37 |
| Br10 | -68.764 | +0.05 | +5.56 | +9.80 |
| Br11 | -68.779 | +0.06 | +4.88 | +8.65 |
| Br12 | -68.705 | -0.01 | +5.63 | +8.30 |
| Cl1 | -152.334 | +0.10 | +6.96 | +9.74 |
| Cl2 | -152.139 | -0.10 | +6.75 | +9.69 |

The Madelung potentials are Ewald sums over point charges at the other nuclei. A higher one binds electrons more tightly, but it leaves out the atom's own charge and the shapes of its neighbours, so it need not follow small shifts. Their energy, E = ½ Σ qV, is -2.65 eV per atom with the Bader charges and -6.63 with the nominal ones.

### Means over the orderings

The weights are scaled to add to one: 0.813 and 0.187. The spread is the weighted standard deviation.

| Element | Bader charge (e) | Spread between orderings (e) | Volume (Å³) |
| --- | --- | --- | --- |
| Sc | +1.932 | 0.004 | 10.32 |
| Tl | +0.703 | 0.000 | 31.91 |
| Fe | +1.524 | 0.006 | 10.25 |
| Br | -0.638 | 0.002 | 35.70 |
| Cl | -0.711 | 0.007 | 29.86 |

| Pair | Distance (Å) | Least density (e/Å³) | Orderings that have it |
| --- | --- | --- | --- |
| Fe–Cl | 2.337 | 0.475 | F3-166 (P1) |
| Fe–Br | 2.568 | 0.357 | F3-166 (P1) and F3-1 (P-1) |
| Sc–Cl | 2.486 | 0.352 | F3-166 (P1) and F3-1 (P-1) |
| Sc–Br | 2.655 | 0.300 | F3-166 (P1) and F3-1 (P-1) |
| Tl–Cl | 3.244 | 0.108 | F3-166 (P1) and F3-1 (P-1) |
| Tl–Br | 3.363 | 0.108 | F3-166 (P1) and F3-1 (P-1) |
| Tl–Tl | 4.147 | 0.028 | F3-166 (P1) and F3-1 (P-1) |

## Thermal expansion and heat capacity of polymorph F3

The phonons here are calculated in the learned interatomic potential that was used for the structure search.

A harmonic crystal doesn't expand. A real one does because its frequencies change with strain, so that straining it can lower the phonons' free energy at the cost of some elastic energy. Two routes are taken. The first expands to first order about the static structure, which gives every direction. The second finds the least of the free energy over several volumes, which also gives the bulk modulus against temperature, but it keeps the static shape of the cell at each volume. Neither includes the change of frequency that the phonons' own amplitudes bring.

Polymorph F3 is an ensemble of orderings. The values are for ordering F3-166 (P1, 48 atoms), ordering F3-1 (P-1, 48 atoms) and ordering F3-642 (P1, 48 atoms), which stand for 71%, 16% and 11% of its weight at 300 K, each for itself and for any uncalculated orderings that are assigned to it. Its values are their averages with those weights, scaled to add up to one, at every temperature, and a spread is their weighted standard deviation. Each is a periodic ordering, so disorder within a crystal isn't included.

### Ordering F3-166

The ordering (P1, 48 atoms) was taken from DFT and relaxed again in the learned potential, since phonons need a structure at rest in the forces that are used. Its volume went from 31.844 to 31.611 Å³ per atom, a change of −0.7%, and the furthest that an atom moved within the cell was 0.100 Å. The conventional cell is then a = 7.690, b = 13.444 and c = 15.672 Å, with α = 110.5°, β = 90.5° and γ = 90.1°.

The force constants come from moving each of the 48 atoms of the primitive cell by ±0.02 Å along three axes, in a supercell of 240 atoms whose shortest repeat is 18.4 Å. On a mesh of 10×6×6 wave vectors, which avoids Γ, the frequencies reach 8.91 THz and average 2.63 THz. As interpolated, the lowest is imaginary, at 0.12i THz, and the 0.05% of the modes that are imaginary or under 0.1 THz are left out of every sum.

The softest interpolated modes were calculated again in supercells that hold their wave vectors, which are given in the conventional cell's reciprocal axes.

| q | Atoms in the supercell | Lowest mode as interpolated (THz) | Calculated directly (THz) |
| --- | --- | --- | --- |
| (1/7, 1/7, −2/7) | 336 | 0.14i | 0.23 |
| (−1/8, −1/8, 3/8) | 384 | 0.15i | 0.27 |

The mesh's modes are spread as follows, per atom of the crystal. Each mode is divided among the elements by their shares of its kinetic energy.

| Frequency (THz) | All | Cl | Br | Fe | Sc | Tl |
| --- | --- | --- | --- | --- | --- | --- |
| 0.00 to 0.30 | 0.0102 | 0.0002 | 0.0033 | 0.0002 | 0.0001 | 0.0063 |
| 0.30 to 0.59 | 0.1043 | 0.0016 | 0.0269 | 0.0013 | 0.0007 | 0.0738 |
| 0.59 to 0.89 | 0.2895 | 0.0027 | 0.0524 | 0.0020 | 0.0013 | 0.2312 |
| 0.89 to 1.19 | 0.3509 | 0.0034 | 0.0585 | 0.0027 | 0.0020 | 0.2844 |
| 1.19 to 1.49 | 0.2257 | 0.0029 | 0.0610 | 0.0033 | 0.0013 | 0.1572 |
| 1.49 to 1.78 | 0.2708 | 0.0054 | 0.1341 | 0.0028 | 0.0017 | 0.1269 |
| 1.78 to 2.08 | 0.2124 | 0.0078 | 0.1491 | 0.0019 | 0.0033 | 0.0503 |
| 2.08 to 2.38 | 0.1877 | 0.0090 | 0.1514 | 0.0014 | 0.0018 | 0.0241 |
| 2.38 to 2.67 | 0.1613 | 0.0117 | 0.1304 | 0.0017 | 0.0021 | 0.0154 |
| 2.67 to 2.97 | 0.1714 | 0.0090 | 0.1449 | 0.0026 | 0.0016 | 0.0133 |
| 2.97 to 3.27 | 0.1796 | 0.0069 | 0.1609 | 0.0022 | 0.0027 | 0.0069 |
| 3.27 to 3.57 | 0.1325 | 0.0029 | 0.1206 | 0.0044 | 0.0015 | 0.0031 |
| 3.57 to 3.86 | 0.1113 | 0.0198 | 0.0846 | 0.0027 | 0.0023 | 0.0019 |
| 3.86 to 4.16 | 0.1124 | 0.0406 | 0.0632 | 0.0049 | 0.0025 | 0.0012 |
| 4.16 to 4.46 | 0.0661 | 0.0217 | 0.0419 | 0.0006 | 0.0014 | 0.0005 |
| 4.46 to 4.75 | 0.0589 | 0.0404 | 0.0161 | 0.0011 | 0.0008 | 0.0005 |
| 4.75 to 5.05 | 0.0094 | 0.0003 | 0.0021 | 0.0068 | 0.0000 | 0.0002 |
| 5.05 to 5.35 | 0.0635 | 0.0028 | 0.0364 | 0.0228 | 0.0007 | 0.0008 |
| 5.35 to 5.65 | 0.0448 | 0.0125 | 0.0238 | 0.0049 | 0.0033 | 0.0003 |
| 5.65 to 5.94 | 0.0311 | 0.0021 | 0.0100 | 0.0185 | 0.0002 | 0.0003 |
| 5.94 to 6.24 | 0.0178 | 0.0004 | 0.0044 | 0.0126 | 0.0002 | 0.0002 |
| 6.24 to 6.54 | 0.0008 | 0.0000 | 0.0002 | 0.0006 | 0.0000 | 0.0000 |
| 6.54 to 6.83 | 0.0200 | 0.0002 | 0.0052 | 0.0138 | 0.0007 | 0.0001 |
| 6.83 to 7.13 | 0.0303 | 0.0144 | 0.0040 | 0.0002 | 0.0116 | 0.0001 |
| 7.13 to 7.43 | 0.0244 | 0.0023 | 0.0042 | 0.0003 | 0.0176 | 0.0001 |
| 7.43 to 7.73 | 0.0286 | 0.0013 | 0.0047 | 0.0007 | 0.0218 | 0.0001 |
| 7.73 to 8.02 | 0.0208 | 0.0003 | 0.0039 | 0.0004 | 0.0161 | 0.0001 |
| 8.02 to 8.32 | 0.0196 | 0.0103 | 0.0006 | 0.0066 | 0.0019 | 0.0001 |
| 8.32 to 8.62 | 0.0073 | 0.0034 | 0.0001 | 0.0005 | 0.0032 | 0.0000 |
| 8.62 to 8.91 | 0.0356 | 0.0139 | 0.0005 | 0.0008 | 0.0203 | 0.0001 |

#### Heat capacity and entropy

With x = hν/kT, a mode adds k·x²eˣ/(eˣ − 1)² to the heat capacity, k[x/(eˣ − 1) − ln(1 − e⁻ˣ)] to the entropy, and hν/2 + kT ln(1 − e⁻ˣ) to the free energy. These are averaged over the mesh, and given per atom. The mean square frequency is 10.38 THz², which corresponds to a Debye temperature of (h/k)·√(5⟨ν²⟩/3) = 200 K.

| T (K) | Free energy (meV) | Energy (meV) | Entropy (k) | Cv (k) | Cv (J/(g K)) |
| --- | --- | --- | --- | --- | --- |
| 0 | 16.30 | 16.30 | 0.0000 | 0.0000 | 0.0000 |
| 30 | 15.45 | 17.77 | 0.8971 | 1.2943 | 0.0934 |
| 40 | 14.49 | 19.04 | 1.3201 | 1.6465 | 0.1188 |
| 50 | 13.18 | 20.58 | 1.7173 | 1.9114 | 0.1379 |
| 75 | 8.52 | 25.20 | 2.5804 | 2.3287 | 0.1680 |
| 100 | 2.18 | 30.48 | 3.2843 | 2.5545 | 0.1843 |
| 125 | −5.55 | 36.14 | 3.8698 | 2.6869 | 0.1939 |
| 150 | −14.43 | 42.02 | 4.3675 | 2.7697 | 0.1998 |
| 200 | −35.07 | 54.18 | 5.1786 | 2.8618 | 0.2065 |
| 250 | −58.82 | 66.62 | 5.8227 | 2.9083 | 0.2098 |
| 300 | −85.09 | 79.21 | 6.3555 | 2.9348 | 0.2118 |
| 350 | −113.47 | 91.90 | 6.8092 | 2.9513 | 0.2129 |
| 400 | −143.68 | 104.64 | 7.2041 | 2.9621 | 0.2137 |
| 450 | −175.49 | 117.42 | 7.5534 | 2.9696 | 0.2143 |
| 500 | −208.72 | 130.22 | 7.8666 | 2.9751 | 0.2147 |
| 600 | −278.92 | 155.90 | 8.4097 | 2.9822 | 0.2152 |
| 700 | −353.42 | 181.61 | 8.8698 | 2.9865 | 0.2155 |
| 800 | −431.61 | 207.36 | 9.2687 | 2.9893 | 0.2157 |
| 900 | −513.03 | 233.13 | 9.6210 | 2.9913 | 0.2158 |
| 1000 | −597.32 | 258.91 | 9.9362 | 2.9927 | 0.2159 |

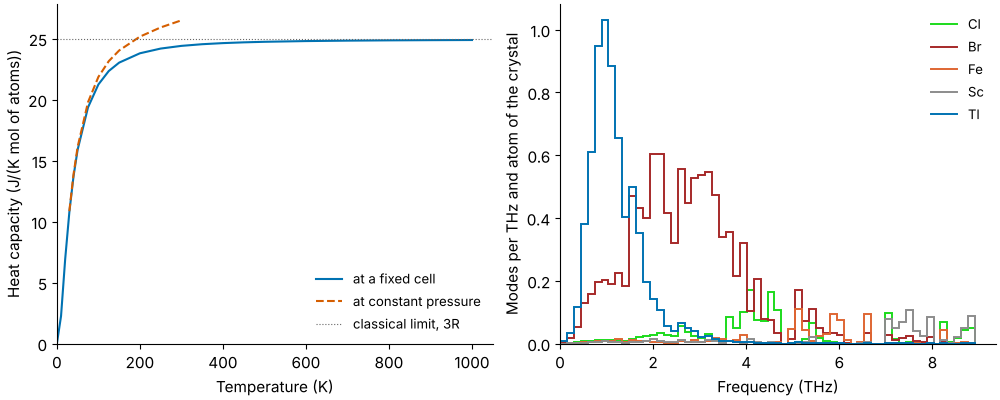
The lattice's heat capacity in ordering F3-166 (left), and the density of the phonons from which it comes, divided among the elements by their shares of each mode's kinetic energy (right). The curve at constant pressure ends before the strain from warming passes 1.7% in the mean or 3% in one direction.

#### Stiffness

The cell was strained by ±0.6% in each of the six Voigt directions, with shears as engineering strains, and its atoms were relaxed each time. x, y and z are the Cartesian axes in which the conventional cell's unit vectors are a = (−1.000, 0.003, −0.004), b = (−0.001, −1.000, 0.002), c = (0.006, 0.353, 0.936). Stresses are in GPa, and positive in tension.

| Strain | xx | yy | zz | yz | xz | xy | Energy (meV/atom) | Largest shift (Å) |
| --- | --- | --- | --- | --- | --- | --- | --- | --- |
| +xx | 0.126 | 0.105 | 0.064 | 0.010 | 0.000 | 0.003 | 0.075 | 0.037 |
| −xx | −0.134 | −0.113 | −0.072 | −0.008 | −0.004 | 0.001 | 0.078 | 0.033 |
| +yy | 0.102 | 0.190 | 0.078 | 0.005 | 0.000 | 0.001 | 0.114 | 0.041 |
| −yy | −0.114 | −0.200 | −0.088 | −0.002 | −0.002 | 0.001 | 0.117 | 0.027 |
| +zz | 0.062 | 0.082 | 0.136 | 0.012 | −0.002 | 0.001 | 0.078 | 0.033 |
| −zz | −0.070 | −0.087 | −0.148 | −0.010 | −0.001 | 0.000 | 0.086 | 0.023 |
| +yz | 0.009 | 0.002 | 0.011 | 0.047 | 0.002 | 0.001 | 0.027 | 0.013 |
| −yz | −0.014 | −0.005 | −0.015 | −0.045 | −0.004 | 0.001 | 0.028 | 0.022 |
| +xz | −0.002 | 0.000 | −0.002 | 0.003 | 0.047 | 0.004 | 0.029 | 0.021 |
| −xz | −0.004 | −0.003 | −0.002 | −0.002 | −0.049 | −0.002 | 0.032 | 0.011 |
| +xy | 0.000 | −0.003 | −0.002 | 0.001 | 0.002 | 0.051 | 0.033 | 0.020 |
| −xy | −0.007 | −0.002 | −0.003 | 0.000 | −0.005 | −0.050 | 0.031 | 0.027 |

Each column of the stiffness is the difference between two such stresses over 0.012. So C₁₁ = (0.126 − (−0.134))/0.012 = 21.7 GPa. Making the matrix symmetric and giving it the relaxed structure's symmetry changes no entry by more than 0.3 GPa.

| C (GPa) | xx | yy | zz | yz | xz | xy |
| --- | --- | --- | --- | --- | --- | --- |
| xx | 21.7 | 18.1 | 11.2 | 1.7 | 0.2 | 0.4 |
| yy | 18.1 | 32.5 | 14.0 | 0.6 | 0.2 | 0.0 |
| zz | 11.2 | 14.0 | 23.7 | 2.0 | 0.0 | 0.1 |
| yz | 1.7 | 0.6 | 2.0 | 7.7 | 0.4 | 0.0 |
| xz | 0.2 | 0.2 | 0.0 | 0.4 | 8.0 | 0.6 |
| xy | 0.4 | 0.0 | 0.1 | 0.0 | 0.6 | 8.4 |

Its least eigenvalue is 6.6 GPa, so it resists every strain. Its inverse is the compliance S, and one over the sum of S's upper left nine entries is the static bulk modulus under even pressure, 16.4 GPa.

#### Grüneisen parameters

The force constants were calculated again in each of the twelve strained cells. A mode with eigenvector e and angular frequency ω then has γᵢ = −⟨e|∂D/∂εᵢ|e⟩/(2ω²) = −∂ln ω/∂εᵢ, where D is the dynamical matrix, and its volume parameter is the mean of γ along x, y and z. The optical modes at Γ are these. Modes within 0.005 THz share their mean. No separate long-range electric term is added to the phonons, so the splitting of longitudinal from transverse optical modes is missing at Γ and rough near it.

| Mode | THz | Mostly | γ xx | γ yy | γ zz | γ volume |
| --- | --- | --- | --- | --- | --- | --- |
| 4 | 0.51 | Tl 78% | 11.66 | 5.03 | 3.31 | 6.67 |
| 5 | 0.57 | Tl 83% | 12.81 | 10.34 | 16.91 | 13.36 |
| 6 | 0.58 | Tl 73% | 14.02 | 7.64 | 10.31 | 10.66 |
| 7 | 0.59 | Tl 70% | 3.85 | 2.07 | 2.13 | 2.68 |
| 8 | 0.60 | Tl 69% | 4.63 | 1.96 | 4.57 | 3.72 |
| 9 | 0.69 | Tl 86% | 5.80 | 2.57 | 6.44 | 4.93 |
| 10 | 0.72 | Tl 78% | 2.84 | 1.81 | 4.94 | 3.20 |
| 11 | 0.74 | Tl 76% | 3.68 | 2.00 | 2.28 | 2.65 |
| 12 | 0.74 | Tl 72% | 10.23 | 3.09 | 1.66 | 4.99 |
| 13 | 0.76 | Tl 86% | 4.02 | 2.94 | 5.22 | 4.06 |
| 14 | 0.79 | Tl 76% | 1.26 | 1.41 | 2.63 | 1.76 |
| 15 | 0.81 | Tl 72% | 5.38 | 1.66 | 2.21 | 3.08 |
| 16 | 0.82 | Tl 84% | 1.86 | 2.46 | 2.19 | 2.17 |
| 17 | 0.84 | Tl 88% | 2.50 | 2.34 | 2.00 | 2.28 |
| 18 | 0.85 | Tl 86% | 4.34 | 2.04 | 1.50 | 2.63 |
| 19 | 0.86 | Tl 81% | 2.37 | 1.55 | 1.84 | 1.92 |
| 20 | 0.88 | Tl 92% | 2.72 | 2.72 | 1.78 | 2.40 |
| 21 | 0.91 | Tl 81% | 1.66 | 2.17 | 1.90 | 1.91 |
| 22 | 0.93 | Tl 78% | 2.69 | 2.34 | 1.81 | 2.28 |
| 23 | 0.95 | Tl 80% | 2.96 | 2.59 | 1.94 | 2.50 |
| 24 | 0.96 | Tl 82% | 1.48 | 1.83 | 1.47 | 1.59 |
| 25 | 0.97 | Tl 86% | 1.49 | 2.40 | 0.93 | 1.61 |
| 26 | 0.98 | Tl 74% | 2.92 | 2.73 | 1.95 | 2.53 |
| 27 | 1.01 | Tl 77% | 1.67 | 2.04 | 1.74 | 1.82 |
| 28 | 1.03 | Tl 91% | 1.66 | 1.17 | 2.52 | 1.78 |
| 29 | 1.03 | Tl 85% | 1.66 | 1.17 | 2.52 | 1.78 |
| 30 | 1.05 | Tl 80% | 1.89 | 2.70 | 2.07 | 2.22 |
| 31 | 1.06 | Tl 83% | 1.49 | 1.73 | 0.98 | 1.40 |
| 32 | 1.10 | Tl 86% | 2.71 | 2.86 | 1.24 | 2.27 |
| 33 | 1.14 | Tl 76% | 2.94 | 2.40 | 2.24 | 2.53 |
| 34 | 1.16 | Tl 73% | 2.36 | 2.57 | 1.61 | 2.18 |
| 35 | 1.16 | Tl 85% | 1.75 | 2.38 | 1.13 | 1.75 |
| 36 | 1.18 | Tl 70% | 1.67 | 2.17 | 0.43 | 1.42 |
| 37 | 1.19 | Tl 74% | 1.95 | 2.47 | 1.46 | 1.96 |
| 38 | 1.20 | Tl 78% | 2.67 | 2.36 | 1.59 | 2.21 |
| 39 | 1.22 | Tl 58% | 1.09 | 1.19 | 2.48 | 1.59 |
| 40 | 1.23 | Tl 56% | 2.74 | 2.69 | 2.44 | 2.62 |
| 41 | 1.28 | Tl 88% | 1.35 | 1.86 | 1.64 | 1.62 |
| 42 | 1.30 | Tl 77% | 1.97 | 1.87 | 2.58 | 2.14 |
| 43 | 1.33 | Tl 77% | 1.24 | 1.48 | 1.42 | 1.38 |
| 44 | 1.37 | Tl 80% | 2.32 | 2.01 | 2.13 | 2.15 |
| 45 | 1.39 | Tl 75% | 1.71 | 2.58 | 2.15 | 2.15 |
| 46 | 1.44 | Tl 49% | 2.66 | 2.77 | 3.18 | 2.87 |
| 47 | 1.45 | Tl 61% | 2.34 | 1.90 | 2.01 | 2.08 |
| 48 | 1.46 | Tl 57% | 2.43 | 2.21 | 2.38 | 2.34 |
| 49 | 1.50 | Tl 55% | 1.80 | 2.14 | 1.96 | 1.97 |
| 50 | 1.50 | Tl 51% | 1.80 | 2.14 | 1.96 | 1.97 |
| 51 | 1.53 | Tl 60% | 1.76 | 1.68 | 2.28 | 1.91 |
| 52 | 1.55 | Tl 52% | 1.96 | 2.05 | 2.43 | 2.15 |
| 53 | 1.57 | Tl 80% | 1.84 | 1.95 | 2.29 | 2.03 |
| 54 | 1.57 | Br 67% | 1.84 | 1.95 | 2.29 | 2.03 |
| 55 | 1.62 | Tl 52% | 1.62 | 1.84 | 2.18 | 1.88 |
| 56 | 1.67 | Br 48% | 1.76 | 2.28 | 2.43 | 2.16 |
| 57 | 1.71 | Br 61% | 1.82 | 2.35 | 2.65 | 2.27 |
| 58 | 1.72 | Br 67% | 1.64 | 2.37 | 2.43 | 2.15 |
| 59 | 1.74 | Br 58% | 1.94 | 2.28 | 2.64 | 2.29 |
| 60 | 1.76 | Tl 52% | 1.59 | 2.46 | 1.54 | 1.86 |
| 61 | 1.79 | Br 69% | 1.80 | 1.49 | 1.92 | 1.74 |
| 62 | 1.83 | Br 70% | 1.84 | 1.94 | 2.11 | 1.96 |
| 63 | 1.85 | Tl 69% | 1.34 | 1.63 | 1.67 | 1.55 |
| 64 | 1.91 | Br 74% | 1.60 | 1.28 | 3.46 | 2.11 |
| 65 | 1.94 | Br 77% | 1.65 | 1.67 | 1.50 | 1.61 |
| 66 | 1.95 | Br 59% | 1.05 | 0.98 | 0.94 | 0.99 |
| 67 | 1.99 | Br 75% | 1.65 | 1.56 | 0.67 | 1.29 |
| 68 | 2.03 | Br 83% | 0.94 | 0.94 | 0.96 | 0.95 |
| 69 | 2.04 | Br 82% | 1.92 | 1.00 | 1.67 | 1.53 |
| 70 | 2.06 | Br 74% | 1.75 | 1.73 | 1.22 | 1.57 |
| 71 | 2.10 | Br 69% | 2.20 | 1.97 | 2.07 | 2.08 |
| 72 | 2.10 | Br 67% | 1.67 | 1.25 | 1.48 | 1.46 |
| 73 | 2.14 | Br 84% | 2.03 | 2.34 | 1.22 | 1.86 |
| 74 | 2.16 | Br 84% | 1.52 | 1.49 | 1.17 | 1.40 |
| 75 | 2.17 | Br 85% | 1.32 | 1.27 | 1.41 | 1.33 |
| 76 | 2.18 | Br 80% | 1.47 | 1.78 | 1.42 | 1.56 |
| 77 | 2.26 | Br 82% | 1.59 | 1.44 | 2.13 | 1.72 |
| 78 | 2.28 | Br 87% | 1.53 | 1.38 | 2.01 | 1.64 |
| 79 | 2.30 | Br 82% | 2.07 | 2.08 | 1.94 | 2.03 |
| 80 | 2.34 | Br 86% | 1.54 | 2.47 | 1.61 | 1.87 |
| 81 | 2.42 | Br 86% | 1.64 | 2.74 | 1.77 | 2.05 |
| 82 | 2.48 | Br 82% | 1.62 | 1.94 | 1.55 | 1.70 |
| 83 | 2.52 | Br 85% | 1.97 | 2.65 | 1.85 | 2.16 |
| 84 | 2.56 | Br 78% | 1.67 | 1.39 | 1.83 | 1.63 |
| 85 | 2.59 | Br 77% | 1.29 | 1.17 | 2.08 | 1.51 |
| 86 | 2.61 | Br 80% | 1.28 | 1.62 | 1.29 | 1.40 |
| 87 | 2.65 | Br 76% | 0.99 | 1.26 | 1.43 | 1.23 |
| 88 | 2.71 | Br 77% | 1.90 | 1.73 | 2.34 | 1.99 |
| 89 | 2.74 | Br 81% | 0.86 | 1.18 | 1.21 | 1.08 |
| 90 | 2.76 | Br 85% | 1.62 | 1.50 | 1.38 | 1.50 |
| 91 | 2.80 | Br 84% | 1.07 | 1.05 | 1.48 | 1.20 |
| 92 | 2.85 | Br 88% | 1.29 | 1.33 | 1.38 | 1.33 |
| 93 | 2.89 | Br 88% | 1.39 | 1.25 | 1.21 | 1.29 |
| 94 | 2.93 | Br 97% | 0.31 | 0.18 | 0.83 | 0.44 |
| 95 | 2.96 | Br 92% | 1.00 | 0.95 | 1.11 | 1.02 |
| 96 | 2.98 | Br 90% | 0.90 | 0.89 | 1.34 | 1.04 |
| 97 | 3.02 | Br 90% | 0.93 | 0.96 | 1.27 | 1.05 |
| 98 | 3.05 | Br 93% | 1.04 | 1.19 | 1.24 | 1.16 |
| 99 | 3.07 | Br 88% | 1.06 | 1.09 | 1.72 | 1.29 |
| 100 | 3.11 | Br 94% | 1.30 | 1.38 | 0.89 | 1.19 |
| 101 | 3.16 | Br 87% | 1.22 | 1.25 | 1.46 | 1.31 |
| 102 | 3.19 | Br 88% | 0.56 | 0.33 | 1.33 | 0.74 |
| 103 | 3.22 | Br 88% | 1.08 | 1.12 | 1.20 | 1.13 |
| 104 | 3.26 | Br 85% | 1.17 | 1.04 | 1.45 | 1.22 |
| 105 | 3.28 | Br 88% | 0.72 | 0.87 | 0.63 | 0.74 |
| 106 | 3.35 | Br 93% | 0.86 | 1.08 | 1.25 | 1.06 |
| 107 | 3.36 | Br 89% | 0.55 | 1.01 | 0.61 | 0.72 |
| 108 | 3.39 | Br 88% | 0.88 | 0.94 | 1.06 | 0.96 |
| 109 | 3.52 | Br 93% | 0.64 | 0.60 | 0.99 | 0.75 |
| 110 | 3.53 | Br 90% | 0.46 | 0.52 | 0.67 | 0.55 |
| 111 | 3.62 | Br 93% | 0.97 | 1.21 | 0.88 | 1.02 |
| 112 | 3.63 | Br 80% | 0.71 | 0.71 | 0.84 | 0.75 |
| 113 | 3.66 | Br 90% | 0.84 | 0.84 | 0.73 | 0.80 |
| 114 | 3.71 | Br 59% | 0.83 | 1.18 | 0.79 | 0.93 |
| 115 | 3.77 | Br 59% | 0.80 | 0.90 | 0.74 | 0.81 |
| 116 | 3.86 | Br 53% | 0.81 | 0.83 | 0.48 | 0.71 |
| 117 | 3.91 | Br 89% | 0.90 | 0.98 | 0.89 | 0.92 |
| 118 | 3.91 | Br 84% | 0.90 | 0.98 | 0.89 | 0.92 |
| 119 | 4.00 | Br 59% | 0.63 | 0.78 | 0.69 | 0.70 |
| 120 | 4.05 | Cl 59% | 1.12 | 1.20 | 1.08 | 1.13 |
| 121 | 4.07 | Cl 60% | 0.90 | 1.04 | 1.08 | 1.01 |
| 122 | 4.23 | Br 61% | 0.70 | 1.13 | 0.84 | 0.89 |
| 123 | 4.26 | Br 79% | 0.93 | 1.48 | 0.60 | 1.00 |
| 124 | 4.30 | Br 50% | 1.04 | 1.14 | 0.91 | 1.03 |
| 125 | 4.44 | Cl 61% | 1.17 | 1.05 | 1.26 | 1.16 |
| 126 | 4.63 | Cl 70% | 1.21 | 0.97 | 1.40 | 1.19 |
| 127 | 4.70 | Cl 72% | 0.43 | 0.29 | 0.56 | 0.42 |
| 128 | 4.95 | Fe 74% | 0.33 | −1.28 | 0.02 | −0.31 |
| 129 | 5.02 | Fe 74% | 0.40 | −1.37 | 0.11 | −0.29 |
| 130 | 5.15 | Br 98% | 0.63 | 1.03 | 0.61 | 0.75 |
| 131 | 5.35 | Cl 56% | 0.61 | 1.24 | −0.08 | 0.59 |
| 132 | 5.37 | Br 96% | 0.88 | 1.15 | 0.44 | 0.83 |
| 133 | 5.66 | Br 56% | 0.49 | 1.43 | 0.75 | 0.89 |
| 134 | 5.77 | Fe 72% | 0.16 | 0.34 | 0.00 | 0.17 |
| 135 | 6.06 | Fe 70% | 0.28 | 0.13 | 0.20 | 0.20 |
| 136 | 6.54 | Fe 69% | 0.91 | 2.19 | 1.08 | 1.39 |
| 137 | 7.10 | Cl 60% | 0.37 | 0.07 | 0.60 | 0.35 |
| 138 | 7.11 | Sc 64% | 0.45 | −0.04 | 0.88 | 0.43 |
| 139 | 7.36 | Sc 79% | 0.50 | 1.57 | −0.22 | 0.62 |
| 140 | 7.46 | Sc 72% | 0.77 | 0.88 | 0.77 | 0.81 |
| 141 | 7.96 | Sc 75% | 0.94 | 1.03 | 0.56 | 0.85 |
| 142 | 8.21 | Cl 53% | 0.44 | 1.39 | 0.47 | 0.77 |
| 143 | 8.72 | Sc 45% | 0.52 | 1.32 | −0.06 | 0.59 |
| 144 | 8.89 | Sc 63% | 0.32 | −0.22 | 0.70 | 0.27 |

Over the whole mesh, with the branches numbered by frequency at each wave vector:

| Branch | Range (THz) | Mean γ | Its standard deviation | Heat capacity at 300 K (k) | Mostly |
| --- | --- | --- | --- | --- | --- |
| 1 | 0.12i to 0.49 | 4.68 | 4.37 | 0.939 | Tl 64% |
| 2 | 0.10 to 0.52 | 3.64 | 1.80 | 0.994 | Tl 66% |
| 3 | 0.21 to 0.56 | 4.89 | 2.07 | 1.000 | Tl 70% |
| 4 | 0.41 to 0.58 | 4.84 | 2.06 | 0.999 | Tl 73% |
| 5 | 0.49 to 0.62 | 6.19 | 3.18 | 0.999 | Tl 75% |
| 6 | 0.52 to 0.66 | 4.75 | 2.55 | 0.999 | Tl 75% |
| 7 | 0.55 to 0.68 | 5.54 | 3.04 | 0.999 | Tl 76% |
| 8 | 0.60 to 0.72 | 5.85 | 3.81 | 0.999 | Tl 78% |
| 9 | 0.64 to 0.73 | 4.28 | 1.90 | 0.999 | Tl 77% |
| 10 | 0.67 to 0.74 | 3.82 | 1.48 | 0.999 | Tl 79% |
| 11 | 0.70 to 0.76 | 3.49 | 1.05 | 0.999 | Tl 80% |
| 12 | 0.71 to 0.78 | 3.49 | 0.91 | 0.999 | Tl 80% |
| 13 | 0.74 to 0.79 | 3.01 | 0.69 | 0.999 | Tl 81% |
| 14 | 0.77 to 0.81 | 2.71 | 0.56 | 0.999 | Tl 81% |
| 15 | 0.79 to 0.83 | 2.67 | 0.51 | 0.999 | Tl 81% |
| 16 | 0.80 to 0.85 | 2.62 | 0.40 | 0.999 | Tl 82% |
| 17 | 0.82 to 0.87 | 2.58 | 0.44 | 0.998 | Tl 81% |
| 18 | 0.84 to 0.88 | 2.43 | 0.37 | 0.998 | Tl 82% |
| 19 | 0.86 to 0.91 | 2.32 | 0.40 | 0.998 | Tl 83% |
| 20 | 0.87 to 0.92 | 2.29 | 0.33 | 0.998 | Tl 83% |
| 21 | 0.89 to 0.93 | 2.22 | 0.34 | 0.998 | Tl 82% |
| 22 | 0.91 to 0.94 | 2.15 | 0.32 | 0.998 | Tl 82% |
| 23 | 0.92 to 0.96 | 2.12 | 0.29 | 0.998 | Tl 82% |
| 24 | 0.94 to 0.98 | 2.05 | 0.32 | 0.998 | Tl 82% |
| 25 | 0.96 to 1.00 | 1.89 | 0.25 | 0.998 | Tl 81% |
| 26 | 0.97 to 1.01 | 1.90 | 0.24 | 0.998 | Tl 81% |
| 27 | 0.98 to 1.03 | 1.83 | 0.24 | 0.998 | Tl 81% |
| 28 | 0.99 to 1.05 | 1.85 | 0.19 | 0.998 | Tl 82% |
| 29 | 1.02 to 1.06 | 1.85 | 0.20 | 0.998 | Tl 82% |
| 30 | 1.04 to 1.08 | 1.90 | 0.20 | 0.998 | Tl 82% |
| 31 | 1.05 to 1.10 | 1.96 | 0.22 | 0.998 | Tl 83% |
| 32 | 1.07 to 1.12 | 2.00 | 0.19 | 0.997 | Tl 82% |
| 33 | 1.09 to 1.14 | 1.99 | 0.22 | 0.997 | Tl 80% |
| 34 | 1.11 to 1.17 | 1.91 | 0.21 | 0.997 | Tl 79% |
| 35 | 1.12 to 1.18 | 1.86 | 0.20 | 0.997 | Tl 79% |
| 36 | 1.14 to 1.21 | 1.85 | 0.21 | 0.997 | Tl 77% |
| 37 | 1.16 to 1.21 | 1.89 | 0.25 | 0.997 | Tl 75% |
| 38 | 1.18 to 1.24 | 1.91 | 0.26 | 0.997 | Tl 73% |
| 39 | 1.20 to 1.25 | 1.97 | 0.26 | 0.997 | Tl 72% |
| 40 | 1.22 to 1.28 | 1.91 | 0.23 | 0.997 | Tl 70% |
| 41 | 1.26 to 1.30 | 1.97 | 0.25 | 0.997 | Tl 69% |
| 42 | 1.28 to 1.34 | 1.89 | 0.24 | 0.996 | Tl 71% |
| 43 | 1.30 to 1.36 | 1.85 | 0.23 | 0.996 | Tl 75% |
| 44 | 1.33 to 1.40 | 1.88 | 0.25 | 0.996 | Tl 72% |
| 45 | 1.36 to 1.47 | 2.14 | 0.48 | 0.996 | Tl 67% |
| 46 | 1.40 to 1.50 | 2.25 | 0.46 | 0.996 | Tl 64% |
| 47 | 1.43 to 1.51 | 2.27 | 0.48 | 0.995 | Tl 62% |
| 48 | 1.45 to 1.53 | 2.45 | 0.56 | 0.995 | Tl 58% |
| 49 | 1.48 to 1.54 | 2.25 | 0.32 | 0.995 | Tl 56% |
| 50 | 1.50 to 1.57 | 2.31 | 0.34 | 0.995 | Tl 52% |
| 51 | 1.53 to 1.58 | 2.21 | 0.27 | 0.995 | Tl 49% |
| 52 | 1.54 to 1.60 | 2.08 | 0.16 | 0.995 | Br 51% |
| 53 | 1.57 to 1.63 | 2.09 | 0.20 | 0.995 | Br 51% |
| 54 | 1.59 to 1.65 | 2.09 | 0.21 | 0.994 | Br 50% |
| 55 | 1.61 to 1.66 | 2.05 | 0.16 | 0.994 | Br 51% |
| 56 | 1.64 to 1.68 | 2.04 | 0.16 | 0.994 | Br 51% |
| 57 | 1.66 to 1.71 | 2.01 | 0.15 | 0.994 | Br 54% |
| 58 | 1.69 to 1.73 | 1.98 | 0.13 | 0.994 | Br 58% |
| 59 | 1.71 to 1.76 | 1.93 | 0.15 | 0.994 | Br 51% |
| 60 | 1.73 to 1.80 | 1.87 | 0.13 | 0.993 | Br 52% |
| 61 | 1.76 to 1.83 | 1.88 | 0.13 | 0.993 | Br 55% |
| 62 | 1.79 to 1.86 | 1.89 | 0.15 | 0.993 | Br 59% |
| 63 | 1.83 to 1.89 | 1.85 | 0.17 | 0.993 | Br 59% |
| 64 | 1.85 to 1.91 | 1.83 | 0.21 | 0.992 | Br 71% |
| 65 | 1.88 to 1.96 | 1.63 | 0.28 | 0.992 | Br 73% |
| 66 | 1.94 to 1.99 | 1.58 | 0.34 | 0.992 | Br 74% |
| 67 | 1.98 to 2.01 | 1.54 | 0.30 | 0.992 | Br 77% |
| 68 | 1.99 to 2.04 | 1.61 | 0.24 | 0.991 | Br 78% |
| 69 | 2.02 to 2.06 | 1.68 | 0.19 | 0.991 | Br 77% |
| 70 | 2.04 to 2.09 | 1.68 | 0.25 | 0.991 | Br 75% |
| 71 | 2.07 to 2.11 | 1.60 | 0.22 | 0.991 | Br 74% |
| 72 | 2.09 to 2.14 | 1.56 | 0.22 | 0.991 | Br 76% |
| 73 | 2.11 to 2.17 | 1.56 | 0.24 | 0.990 | Br 79% |
| 74 | 2.14 to 2.20 | 1.39 | 0.17 | 0.990 | Br 82% |
| 75 | 2.17 to 2.22 | 1.47 | 0.18 | 0.990 | Br 83% |
| 76 | 2.19 to 2.25 | 1.46 | 0.22 | 0.990 | Br 83% |
| 77 | 2.22 to 2.29 | 1.72 | 0.12 | 0.989 | Br 81% |
| 78 | 2.26 to 2.31 | 1.72 | 0.13 | 0.989 | Br 82% |
| 79 | 2.28 to 2.35 | 1.82 | 0.12 | 0.989 | Br 82% |
| 80 | 2.34 to 2.42 | 1.79 | 0.09 | 0.988 | Br 84% |
| 81 | 2.41 to 2.48 | 1.94 | 0.09 | 0.987 | Br 81% |
| 82 | 2.48 to 2.53 | 1.87 | 0.11 | 0.987 | Br 83% |
| 83 | 2.51 to 2.59 | 1.92 | 0.11 | 0.986 | Br 81% |
| 84 | 2.55 to 2.61 | 1.67 | 0.12 | 0.986 | Br 81% |
| 85 | 2.57 to 2.62 | 1.55 | 0.10 | 0.986 | Br 81% |
| 86 | 2.61 to 2.64 | 1.44 | 0.11 | 0.985 | Br 78% |
| 87 | 2.63 to 2.67 | 1.47 | 0.15 | 0.985 | Br 78% |
| 88 | 2.67 to 2.72 | 1.57 | 0.19 | 0.985 | Br 78% |
| 89 | 2.71 to 2.77 | 1.35 | 0.16 | 0.984 | Br 85% |
| 90 | 2.73 to 2.80 | 1.33 | 0.12 | 0.984 | Br 83% |
| 91 | 2.78 to 2.84 | 1.40 | 0.12 | 0.983 | Br 82% |
| 92 | 2.82 to 2.88 | 1.26 | 0.08 | 0.983 | Br 86% |
| 93 | 2.87 to 2.91 | 1.23 | 0.07 | 0.982 | Br 85% |
| 94 | 2.90 to 2.96 | 1.13 | 0.14 | 0.982 | Br 89% |
| 95 | 2.93 to 2.97 | 1.09 | 0.19 | 0.982 | Br 88% |
| 96 | 2.95 to 3.01 | 1.08 | 0.17 | 0.981 | Br 88% |
| 97 | 3.00 to 3.05 | 1.02 | 0.14 | 0.981 | Br 92% |
| 98 | 3.02 to 3.07 | 0.99 | 0.13 | 0.980 | Br 92% |
| 99 | 3.05 to 3.10 | 0.98 | 0.21 | 0.980 | Br 92% |
| 100 | 3.10 to 3.14 | 0.98 | 0.17 | 0.979 | Br 91% |
| 101 | 3.13 to 3.19 | 0.99 | 0.19 | 0.979 | Br 88% |
| 102 | 3.16 to 3.21 | 0.97 | 0.13 | 0.979 | Br 88% |
| 103 | 3.19 to 3.25 | 1.09 | 0.15 | 0.978 | Br 87% |
| 104 | 3.23 to 3.28 | 1.07 | 0.09 | 0.978 | Br 88% |
| 105 | 3.27 to 3.34 | 0.89 | 0.07 | 0.977 | Br 90% |
| 106 | 3.31 to 3.36 | 0.90 | 0.05 | 0.977 | Br 93% |
| 107 | 3.34 to 3.42 | 0.90 | 0.07 | 0.976 | Br 90% |
| 108 | 3.38 to 3.44 | 0.85 | 0.07 | 0.976 | Br 90% |
| 109 | 3.46 to 3.53 | 0.56 | 0.11 | 0.974 | Br 91% |
| 110 | 3.51 to 3.55 | 0.84 | 0.14 | 0.974 | Br 93% |
| 111 | 3.55 to 3.62 | 0.75 | 0.12 | 0.973 | Br 91% |
| 112 | 3.60 to 3.67 | 0.85 | 0.11 | 0.972 | Br 81% |
| 113 | 3.66 to 3.70 | 0.91 | 0.05 | 0.972 | Br 66% |
| 114 | 3.68 to 3.76 | 0.95 | 0.04 | 0.971 | Br 68% |
| 115 | 3.73 to 3.82 | 0.88 | 0.06 | 0.970 | Br 79% |
| 116 | 3.82 to 3.89 | 0.90 | 0.08 | 0.969 | Br 73% |
| 117 | 3.87 to 3.92 | 0.71 | 0.06 | 0.968 | Br 81% |
| 118 | 3.91 to 3.96 | 0.84 | 0.11 | 0.968 | Br 73% |
| 119 | 3.99 to 4.02 | 0.78 | 0.06 | 0.967 | Br 54% |
| 120 | 4.02 to 4.06 | 1.06 | 0.06 | 0.966 | Cl 62% |
| 121 | 4.06 to 4.11 | 0.94 | 0.08 | 0.965 | Cl 55% |
| 122 | 4.18 to 4.23 | 0.97 | 0.04 | 0.963 | Br 59% |
| 123 | 4.24 to 4.34 | 1.06 | 0.05 | 0.962 | Br 88% |
| 124 | 4.30 to 4.39 | 1.00 | 0.02 | 0.961 | Br 49% |
| 125 | 4.45 to 4.54 | 1.14 | 0.02 | 0.958 | Cl 68% |
| 126 | 4.56 to 4.63 | 1.13 | 0.02 | 0.956 | Cl 64% |
| 127 | 4.70 to 4.71 | 0.47 | 0.02 | 0.954 | Cl 73% |
| 128 | 4.96 to 5.15 | −0.11 | 0.26 | 0.947 | Fe 60% |
| 129 | 5.03 to 5.19 | 0.21 | 0.39 | 0.946 | Br 53% |
| 130 | 5.15 to 5.29 | 0.24 | 0.45 | 0.944 | Br 56% |
| 131 | 5.31 to 5.37 | 0.72 | 0.04 | 0.941 | Br 85% |
| 132 | 5.35 to 5.45 | 0.59 | 0.08 | 0.940 | Cl 45% |
| 133 | 5.61 to 5.66 | 0.88 | 0.01 | 0.935 | Br 55% |
| 134 | 5.77 to 5.91 | 0.19 | 0.03 | 0.931 | Fe 70% |
| 135 | 5.92 to 6.18 | 0.13 | 0.02 | 0.927 | Fe 71% |
| 136 | 6.53 to 6.64 | 1.41 | 0.02 | 0.913 | Fe 69% |
| 137 | 7.06 to 7.12 | 0.37 | 0.04 | 0.899 | Cl 48% |
| 138 | 7.10 to 7.18 | 0.39 | 0.03 | 0.898 | Sc 53% |
| 139 | 7.37 to 7.53 | 0.62 | 0.05 | 0.890 | Sc 78% |
| 140 | 7.46 to 7.68 | 0.76 | 0.07 | 0.887 | Sc 76% |
| 141 | 7.84 to 8.01 | 0.89 | 0.04 | 0.876 | Sc 77% |
| 142 | 8.19 to 8.34 | 0.84 | 0.03 | 0.867 | Cl 52% |
| 143 | 8.55 to 8.71 | 0.52 | 0.04 | 0.855 | Sc 50% |
| 144 | 8.83 to 8.91 | 0.28 | 0.02 | 0.848 | Sc 63% |

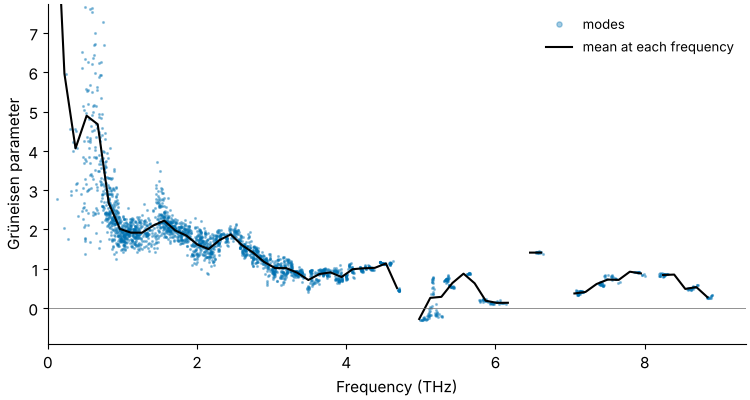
The volume Grüneisen parameters of 2,500 modes of ordering F3-166 picked at random from the mesh, of which 20 lie outside the plot. A positive one softens as the crystal swells. Modes with a negative one hold 1.2% of the heat capacity at 300 K.

#### Expansion to first order

Warming at a fixed cell builds up a thermal pressure, positive in compression, whose slope with temperature is Σ c·γᵢ/V over the modes, where c is a mode's heat capacity. Letting the cell yield turns that into α = S·Σ c·γ/V. At 300 K, Cv = 2.9348 k per atom and V = 31.611 Å³ per atom, so Cv/V = 1.2818 MPa/K.

| Direction | γ, weighted by heat capacity | Thermal pressure's slope (MPa/K) | α (10⁻⁶/K) |
| --- | --- | --- | --- |
| xx | 1.845 | 2.365 | 91.17 |
| yy | 1.659 | 2.127 | −12.86 |
| zz | 1.772 | 2.272 | 66.38 |
| yz | −0.161 | −0.207 | −65.78 |
| xz | 0.154 | 0.198 | 28.66 |
| xy | −0.185 | −0.237 | −35.03 |

The first three add up to a volume coefficient of 144.7×10⁻⁶/K, and the shears are engineering strains. The tensor's principal values are −25.9, 64.7, 105.9×10⁻⁶/K. Zero-point motion alone swells the static cell by 0.59% in volume. The heat capacity at constant pressure adds T·V·α·C·α, which is 0.2519 k per atom at 300 K.

| T (K) | γ = αBV/Cv | α along a (10⁻⁶/K) | along b | along c | α volume | Volume over the static one (%) | Cp (J/(K mol of atoms)) |
| --- | --- | --- | --- | --- | --- | --- | --- |
| 30 | 2.639 | 65.05 | −15.80 | 16.21 | 90.92 | 0.734 | 10.852 |
| 40 | 2.415 | 72.98 | −15.74 | 21.00 | 105.81 | 0.833 | 13.848 |
| 50 | 2.274 | 77.96 | −15.49 | 24.43 | 115.65 | 0.944 | 16.124 |
| 75 | 2.083 | 84.46 | −14.74 | 29.31 | 129.08 | 1.252 | 19.787 |
| 100 | 1.991 | 87.37 | −14.14 | 31.62 | 135.38 | 1.583 | 21.858 |
| 125 | 1.941 | 88.88 | −13.71 | 32.86 | 138.80 | 1.927 | 23.149 |
| 150 | 1.911 | 89.77 | −13.41 | 33.58 | 140.83 | 2.276 | 24.025 |
| 200 | 1.878 | 90.69 | −13.05 | 34.34 | 143.02 | 2.987 | 25.161 |
| 250 | 1.862 | 91.14 | −12.86 | 34.71 | 144.09 | 3.705 | 25.913 |
| 300 | 1.852 | 91.39 | −12.74 | 34.92 | 144.69 | 4.427 | 26.496 |

Under 30 K the mesh is too coarse for the few modes that count. By 350 K the strain from warming has passed 1.7% in the mean or 3% in one direction, and a theory of first order gives no value.

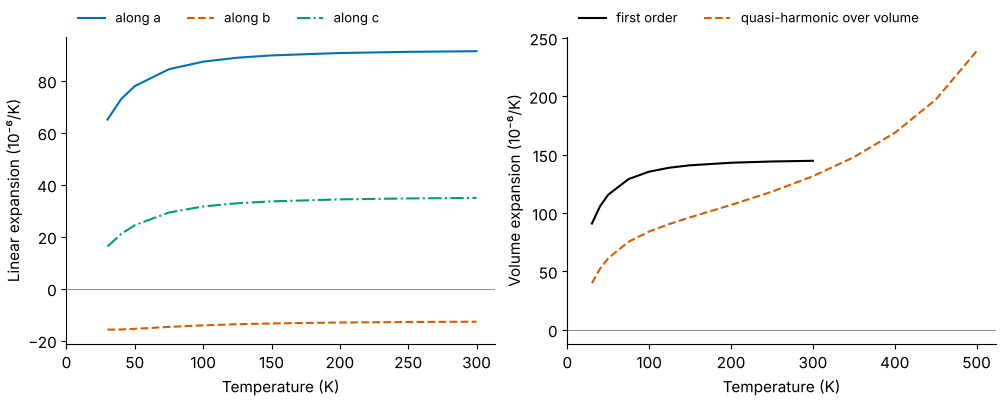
The coefficients of thermal expansion of ordering F3-166, along the conventional cell's axes to first order (left) and of its volume (right). The first-order curves end before the strain from warming passes 1.7% in the mean or 3% in one direction. The quasi-harmonic curve ends where its least free energy leaves the volumes in the fit, or at 1,000 K.

#### The quasi-harmonic approximation over volume

At each of these volumes the cell's shape and the atoms were relaxed in the static potential, and the phonons were calculated again. Energies are in meV per atom, the static one being measured from the static minimum.

| Change (%) | Volume (Å³/atom) | Static energy | Static pressure (GPa) | Lowest mode (THz) | Mean (THz) | Phonons' free energy at 0 K | 300 K | 600 K | 900 K | In the fit |
| --- | --- | --- | --- | --- | --- | --- | --- | --- | --- | --- |
| −3.5 | 30.505 | 2.21 | 0.667 | 0.09i | 2.729 | 16.93 | −81.27 | −271.38 | −501.77 | no |
| −2.0 | 30.979 | 0.69 | 0.361 | 0.09i | 2.691 | 16.69 | −82.48 | −273.77 | −505.35 | no |
| −1.0 | 31.295 | 0.17 | 0.176 | 0.17i | 2.654 | 16.46 | −84.25 | −277.23 | −510.47 | yes |
| 0.0 | 31.611 | 0.00 | 0.000 | 0.12i | 2.627 | 16.30 | −85.09 | −278.92 | −513.03 | yes |
| 1.0 | 31.927 | 0.15 | −0.160 | 0.12i | 2.604 | 16.15 | −85.89 | −280.50 | −515.39 | yes |
| 2.0 | 32.244 | 0.63 | −0.314 | 0.14i | 2.577 | 15.99 | −86.93 | −282.56 | −518.47 | yes |
| 3.5 | 32.718 | 1.87 | −0.528 | 0.15i | 2.544 | 15.78 | −88.22 | −285.09 | −522.25 | yes |
| 5.0 | 33.192 | 3.72 | −0.718 | 0.17i | 2.510 | 15.57 | −89.66 | −287.94 | −526.52 | yes |
| 7.0 | 33.824 | 6.99 | −0.926 | 0.19i | 2.464 | 15.28 | −91.90 | −292.39 | −533.18 | yes |
| 9.5 | 34.614 | 12.08 | −1.137 | 0.19i | 2.427 | 15.06 | −93.39 | −295.32 | −537.54 | no |

Modes that are imaginary or under 0.1 THz are left out of the sums, and take their entropy with them. So the fit uses the longest run of volumes round the static one in which a real lowest mode keeps a third of its frequency, the share that is left out changes by under 0.05%, the cell relaxed, and the results lie on smooth curves.

The static energy is fitted by a third-order Birch–Murnaghan curve, which gives the calculated pressures within 0.01 GPa, and the phonons' free energy by a parabola, which misses it at 300 K by at most 0.110 meV per atom. Their sum F is least at the equilibrium volume. There B = V·∂²F/∂V², α = (∂s/∂V)/B with s the entropy, and Cp = Cv + T·V·B·α².

| T (K) | Volume (Å³/atom) | B (GPa) | α volume (10⁻⁶/K) | The same to first order | Cp (J/(K mol of atoms)) |
| --- | --- | --- | --- | --- | --- |
| 0 | 31.7637 | 16.8 | 0.0 | 0.0 | 0.000 |
| 50 | 31.8112 | 16.2 | 61.2 | 115.7 | 16.010 |
| 75 | 31.8662 | 15.9 | 75.4 | 129.1 | 19.544 |
| 100 | 31.9300 | 15.5 | 84.1 | 135.4 | 21.496 |
| 125 | 31.9996 | 15.1 | 90.6 | 138.8 | 22.679 |
| 150 | 32.0748 | 14.6 | 96.3 | 140.8 | 23.457 |
| 200 | 32.2379 | 13.8 | 106.9 | 143.0 | 24.435 |
| 250 | 32.4194 | 12.9 | 118.2 | 144.1 | 25.087 |
| 300 | 32.6223 | 12.0 | 131.5 | 144.7 | 25.644 |
| 350 | 32.8505 | 11.0 | 147.7 | none | 26.220 |
| 400 | 33.1104 | 10.0 | 168.6 | none | 26.905 |
| 450 | 33.4132 | 8.9 | 197.0 | none | 27.814 |
| 500 | 33.7761 | 7.6 | 238.6 | none | 29.152 |

By 600 K the least free energy has left the volumes in the fit, and no value is given.

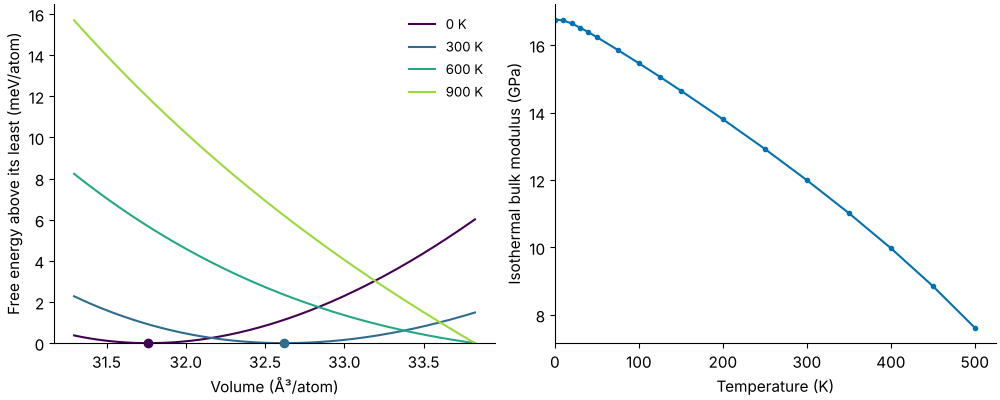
The fitted quasi-harmonic free energy of ordering F3-166 against volume, each curve measured from its own lowest value, with a dot on each minimum that lies inside the range (left). The bulk modulus is the curvature at the minimum (right).

#### Error bars

The first-order calculation was repeated with a supercell of 96 atoms, a mesh of 8×4×4 and strains of ±1.0%. Its lowest mode is 0.09 THz. At 300 K the two runs give the following.

| Run | α along a (10⁻⁶/K) | along b | along c | α volume | γ = αBV/Cv | Static B (GPa) | Cp (J/(K mol of atoms)) | Entropy (J/(K mol of atoms)) |
| --- | --- | --- | --- | --- | --- | --- | --- | --- |
| Main | 91.39 | −12.74 | 34.92 | 144.69 | 1.85 | 16.41 | 26.50 | 52.84 |
| Repeated | 78.00 | 2.38 | 22.33 | 126.98 | 1.65 | 16.71 | 26.12 | 53.00 |

The fit over volume was repeated without an outer volume.

| Fit | B (GPa) | α volume (10⁻⁶/K) |
| --- | --- | --- |
| All volumes | 11.99 | 131.47 |
| Without the smallest | 11.88 | 131.91 |
| Without the largest | 13.27 | 114.48 |

The potential was tested against r²SCAN+rVV10 (with parallel spins, and U = 2.50 eV on Fe, from the calculation of U) in a cell of 48 atoms of ordering F3-166, at rest and with every atom moved at random by about 0.06 Å along each axis, one way and then the opposite way. The part of the forces that changes sign is harmonic, and the part that keeps its sign is anharmonic.

| Part | DFT's rms force (eV/Å) | The potential's over DFT's, by least squares | Rms miss |
| --- | --- | --- | --- |
| Harmonic | 0.2556 | 0.96 | 6% |
| Anharmonic | 0.0701 | 0.98 | 4% |

Scaling each set of constants to match DFT gives a further row. The expansion goes as the cubic constants over the square of the harmonic ones, γ as their plain ratio, B as the harmonic ones, and the entropy as −1.5R times their logarithm.

| Value | Source | Arithmetic | Change |
| --- | --- | --- | --- |
| Volume expansion, first order (10⁻⁶/K) | supercell, mesh and strain | 126.98 − 144.69 | −17.71 |
| Volume expansion, first order (10⁻⁶/K) | the two theories | 131.47 − 144.69 | −13.22 |
| Volume expansion, first order (10⁻⁶/K) | the potential against DFT | 144.69 × (0.96²/0.98 − 1) | −8.62 |
| Volume expansion, quasi-harmonic over volume (10⁻⁶/K) | the two theories | 144.69 − 131.47 | 13.22 |
| Volume expansion, quasi-harmonic over volume (10⁻⁶/K) | the fit's range | 114.48 − 131.47 | −16.99 |
| Volume expansion, quasi-harmonic over volume (10⁻⁶/K) | the potential against DFT | 131.47 × (0.96²/0.98 − 1) | −7.83 |
| Grüneisen parameter, αBV/Cv | supercell, mesh and strain | 1.65 − 1.85 | −0.20 |
| Grüneisen parameter, αBV/Cv | the two theories | −13.22 × 0.0128, which is BV/Cv in 10⁶ K | −0.17 |
| Grüneisen parameter, αBV/Cv | the potential against DFT | 1.85 × (0.96/0.98 − 1) | −0.04 |
| Cp (J/(K mol of atoms)) | supercell, mesh and strain | 26.12 − 26.50 | −0.38 |
| Cp (J/(K mol of atoms)) | the expansion's bar | 2 × 23.72/196.52 × 2.09, which is Cp − Cv; 196.52 is the sum of the principal expansions without their signs | 0.50 |
| Vibrational entropy (J/(K mol of atoms)) | supercell, mesh and strain | 53.00 − 52.84 | 0.16 |
| Vibrational entropy (J/(K mol of atoms)) | the potential against DFT | 1.5R × ln 0.96 | −0.51 |
| Static bulk modulus (GPa) | supercell, mesh and strain | 16.71 − 16.41 | 0.30 |
| Static bulk modulus (GPa) | the potential against DFT | 16.41 × (1/0.96 − 1) | 0.68 |
| Bulk modulus, quasi-harmonic over volume (GPa) | the fit's range | 13.27 − 11.99 | 1.28 |
| Bulk modulus, quasi-harmonic over volume (GPa) | the potential against DFT | 11.99 × (1/0.96 − 1) | 0.50 |

A value's bar is the root of the sum of the squares of its changes, and at least one in the last place that is printed.

### Ordering F3-1

The ordering (P-1, 48 atoms) was taken from DFT and relaxed again in the learned potential, since phonons need a structure at rest in the forces that are used. Its volume went from 31.789 to 31.511 Å³ per atom, a change of −0.9%, and the furthest that an atom moved within the cell was 0.073 Å. The conventional cell is then a = 7.684, b = 13.435 and c = 15.662 Å, with α = 69.3°, β = 89.3° and γ = 89.7°.

The force constants come from moving each of the 48 atoms of the primitive cell by ±0.02 Å along three axes, in a supercell of 240 atoms whose shortest repeat is 18.4 Å. On a mesh of 10×6×6 wave vectors, which avoids Γ, the frequencies reach 9.87 THz and average 2.64 THz. As interpolated, the lowest is imaginary, at 0.14i THz, and the 0.03% of the modes that are imaginary or under 0.1 THz are left out of every sum.

The softest interpolated modes were calculated again in supercells that hold their wave vectors, which are given in the conventional cell's reciprocal axes.

| q | Atoms in the supercell | Lowest mode as interpolated (THz) | Calculated directly (THz) |
| --- | --- | --- | --- |
| (−1/7, −1/7, −2/7) | 336 | 0.15i | 0.24 |
| (1/6, 1/6, 1/3) | 288 | 0.16i | 0.28 |

The mesh's modes are spread as follows, per atom of the crystal. Each mode is divided among the elements by their shares of its kinetic energy.

| Frequency (THz) | All | Cl | Sc | Fe | Br | Tl |
| --- | --- | --- | --- | --- | --- | --- |
| 0.00 to 0.33 | 0.0133 | 0.0003 | 0.0002 | 0.0002 | 0.0044 | 0.0081 |
| 0.33 to 0.66 | 0.1260 | 0.0017 | 0.0010 | 0.0014 | 0.0331 | 0.0889 |
| 0.66 to 0.99 | 0.3757 | 0.0039 | 0.0018 | 0.0025 | 0.0595 | 0.3080 |
| 0.99 to 1.32 | 0.3530 | 0.0050 | 0.0024 | 0.0036 | 0.0715 | 0.2705 |
| 1.32 to 1.65 | 0.2536 | 0.0045 | 0.0018 | 0.0021 | 0.0973 | 0.1478 |
| 1.65 to 1.98 | 0.2684 | 0.0082 | 0.0025 | 0.0036 | 0.1615 | 0.0927 |
| 1.98 to 2.30 | 0.2462 | 0.0093 | 0.0023 | 0.0016 | 0.1972 | 0.0358 |
| 2.30 to 2.63 | 0.1502 | 0.0064 | 0.0025 | 0.0011 | 0.1256 | 0.0147 |
| 2.63 to 2.96 | 0.1682 | 0.0050 | 0.0011 | 0.0025 | 0.1445 | 0.0151 |
| 2.96 to 3.29 | 0.1659 | 0.0072 | 0.0019 | 0.0022 | 0.1468 | 0.0078 |
| 3.29 to 3.62 | 0.2000 | 0.0144 | 0.0008 | 0.0063 | 0.1746 | 0.0040 |
| 3.62 to 3.95 | 0.1538 | 0.0347 | 0.0084 | 0.0054 | 0.1029 | 0.0023 |
| 3.95 to 4.28 | 0.0781 | 0.0412 | 0.0016 | 0.0006 | 0.0339 | 0.0008 |
| 4.28 to 4.61 | 0.0931 | 0.0501 | 0.0019 | 0.0006 | 0.0395 | 0.0009 |
| 4.61 to 4.94 | 0.0208 | 0.0028 | 0.0001 | 0.0000 | 0.0177 | 0.0002 |
| 4.94 to 5.27 | 0.0500 | 0.0001 | 0.0000 | 0.0064 | 0.0432 | 0.0002 |
| 5.27 to 5.60 | 0.0356 | 0.0004 | 0.0001 | 0.0260 | 0.0085 | 0.0006 |
| 5.60 to 5.93 | 0.0192 | 0.0001 | 0.0001 | 0.0138 | 0.0051 | 0.0002 |
| 5.93 to 6.25 | 0.0374 | 0.0002 | 0.0005 | 0.0270 | 0.0094 | 0.0003 |
| 6.25 to 6.58 | 0.0190 | 0.0001 | 0.0002 | 0.0134 | 0.0052 | 0.0002 |
| 6.58 to 6.91 | 0.0138 | 0.0001 | 0.0068 | 0.0039 | 0.0028 | 0.0001 |
| 6.91 to 7.24 | 0.0490 | 0.0188 | 0.0228 | 0.0004 | 0.0067 | 0.0002 |
| 7.24 to 7.57 | 0.0259 | 0.0032 | 0.0185 | 0.0001 | 0.0039 | 0.0001 |
| 7.57 to 7.90 | 0.0418 | 0.0170 | 0.0195 | 0.0002 | 0.0049 | 0.0002 |
| 8.56 to 8.89 | 0.0086 | 0.0030 | 0.0055 | 0.0000 | 0.0000 | 0.0000 |
| 8.89 to 9.22 | 0.0123 | 0.0043 | 0.0078 | 0.0000 | 0.0001 | 0.0000 |
| 9.55 to 9.88 | 0.0208 | 0.0078 | 0.0128 | 0.0000 | 0.0001 | 0.0001 |

#### Heat capacity and entropy

With x = hν/kT, a mode adds k·x²eˣ/(eˣ − 1)² to the heat capacity, k[x/(eˣ − 1) − ln(1 − e⁻ˣ)] to the entropy, and hν/2 + kT ln(1 − e⁻ˣ) to the free energy. These are averaged over the mesh, and given per atom. The mean square frequency is 10.43 THz², which corresponds to a Debye temperature of (h/k)·√(5⟨ν²⟩/3) = 200 K.

| T (K) | Free energy (meV) | Energy (meV) | Entropy (k) | Cv (k) | Cv (J/(g K)) |
| --- | --- | --- | --- | --- | --- |
| 0 | 16.35 | 16.35 | 0.0000 | 0.0000 | 0.0000 |
| 30 | 15.53 | 17.80 | 0.8793 | 1.2876 | 0.0929 |
| 40 | 14.59 | 19.07 | 1.3005 | 1.6414 | 0.1184 |
| 50 | 13.30 | 20.61 | 1.6968 | 1.9079 | 0.1377 |
| 75 | 8.68 | 25.22 | 2.5590 | 2.3276 | 0.1679 |
| 100 | 2.39 | 30.50 | 3.2628 | 2.5542 | 0.1843 |
| 125 | −5.29 | 36.16 | 3.8482 | 2.6868 | 0.1939 |
| 150 | −14.13 | 42.04 | 4.3459 | 2.7696 | 0.1998 |
| 200 | −34.68 | 54.20 | 5.1569 | 2.8618 | 0.2065 |
| 250 | −58.33 | 66.64 | 5.8011 | 2.9084 | 0.2099 |
| 300 | −84.51 | 79.23 | 6.3339 | 2.9350 | 0.2118 |
| 350 | −112.80 | 91.92 | 6.7877 | 2.9515 | 0.2130 |
| 400 | −142.92 | 104.66 | 7.1825 | 2.9624 | 0.2137 |
| 450 | −174.63 | 117.44 | 7.5319 | 2.9700 | 0.2143 |
| 500 | −207.77 | 130.25 | 7.8451 | 2.9754 | 0.2147 |
| 600 | −277.78 | 155.92 | 8.3883 | 2.9826 | 0.2152 |
| 700 | −352.10 | 181.65 | 8.8484 | 2.9869 | 0.2155 |
| 800 | −430.11 | 207.40 | 9.2475 | 2.9897 | 0.2157 |
| 900 | −511.35 | 233.17 | 9.5997 | 2.9917 | 0.2159 |
| 1000 | −595.45 | 258.96 | 9.9150 | 2.9931 | 0.2160 |

#### Stiffness

The cell was strained by ±0.6% in each of the six Voigt directions, with shears as engineering strains, and its atoms were relaxed each time. x, y and z are the Cartesian axes in which the conventional cell's unit vectors are a = (1.000, 0.000, 0.000), b = (0.005, 1.000, 0.000), c = (0.013, 0.353, 0.936). Stresses are in GPa, and positive in tension.

| Strain | xx | yy | zz | yz | xz | xy | Energy (meV/atom) | Largest shift (Å) |
| --- | --- | --- | --- | --- | --- | --- | --- | --- |
| +xx | 0.138 | 0.111 | 0.069 | 0.009 | 0.001 | −0.003 | 0.082 | 0.014 |
| −xx | −0.143 | −0.116 | −0.070 | −0.010 | 0.001 | 0.002 | 0.085 | 0.015 |
| +yy | 0.110 | 0.195 | 0.085 | 0.004 | −0.003 | −0.006 | 0.116 | 0.026 |
| −yy | −0.118 | −0.204 | −0.089 | −0.004 | 0.004 | 0.008 | 0.120 | 0.024 |
| +zz | 0.061 | 0.082 | 0.142 | 0.013 | −0.004 | 0.002 | 0.084 | 0.030 |
| −zz | −0.070 | −0.089 | −0.158 | −0.007 | −0.001 | 0.001 | 0.093 | 0.020 |
| +yz | 0.009 | 0.004 | 0.007 | 0.048 | 0.001 | 0.002 | 0.028 | 0.009 |
| −yz | −0.010 | −0.004 | −0.008 | −0.049 | −0.001 | −0.002 | 0.029 | 0.009 |
| +xz | 0.000 | −0.004 | 0.002 | 0.001 | 0.051 | 0.001 | 0.030 | 0.010 |
| −xz | −0.001 | 0.002 | −0.002 | −0.001 | −0.051 | −0.001 | 0.030 | 0.010 |
| +xy | −0.003 | −0.009 | −0.002 | 0.002 | 0.002 | 0.055 | 0.033 | 0.018 |
| −xy | 0.002 | 0.006 | 0.001 | −0.002 | −0.001 | −0.055 | 0.032 | 0.018 |

Each column of the stiffness is the difference between two such stresses over 0.012. So C₁₁ = (0.138 − (−0.143))/0.012 = 23.4 GPa. Making the matrix symmetric and giving it the relaxed structure's symmetry changes no entry by more than 0.4 GPa.

| C (GPa) | xx | yy | zz | yz | xz | xy |
| --- | --- | --- | --- | --- | --- | --- |
| xx | 23.4 | 19.0 | 11.3 | 1.6 | 0.1 | −0.4 |
| yy | 19.0 | 33.3 | 14.4 | 0.7 | −0.5 | −1.2 |
| zz | 11.3 | 14.4 | 25.0 | 1.5 | 0.1 | −0.1 |
| yz | 1.6 | 0.7 | 1.5 | 8.1 | 0.1 | 0.4 |
| xz | 0.1 | −0.5 | 0.1 | 0.1 | 8.6 | 0.2 |
| xy | −0.4 | −1.2 | −0.1 | 0.4 | 0.2 | 9.1 |

Its least eigenvalue is 7.4 GPa, so it resists every strain. Its inverse is the compliance S, and one over the sum of S's upper left nine entries is the static bulk modulus under even pressure, 17.4 GPa.

#### Grüneisen parameters

The force constants were calculated again in each of the twelve strained cells. A mode with eigenvector e and angular frequency ω then has γᵢ = −⟨e|∂D/∂εᵢ|e⟩/(2ω²) = −∂ln ω/∂εᵢ, where D is the dynamical matrix, and its volume parameter is the mean of γ along x, y and z. The optical modes at Γ are these. Modes within 0.005 THz share their mean. No separate long-range electric term is added to the phonons, so the splitting of longitudinal from transverse optical modes is missing at Γ and rough near it.

| Mode | THz | Mostly | γ xx | γ yy | γ zz | γ volume |
| --- | --- | --- | --- | --- | --- | --- |
| 4 | 0.53 | Tl 80% | 4.65 | 4.97 | 0.52 | 3.38 |
| 5 | 0.59 | Tl 65% | 2.88 | 0.89 | 1.88 | 1.88 |
| 6 | 0.60 | Tl 65% | 1.12 | 2.43 | 1.79 | 1.78 |
| 7 | 0.61 | Tl 71% | 1.12 | 2.43 | 1.79 | 1.78 |
| 8 | 0.64 | Tl 82% | 6.14 | 2.08 | 2.35 | 3.52 |
| 9 | 0.73 | Tl 80% | 1.96 | 2.51 | 1.34 | 1.94 |
| 10 | 0.73 | Tl 73% | 1.96 | 2.51 | 1.34 | 1.94 |
| 11 | 0.76 | Tl 81% | 2.65 | 2.56 | 2.03 | 2.41 |
| 12 | 0.77 | Tl 77% | 0.27 | 0.91 | 2.21 | 1.13 |
| 13 | 0.79 | Tl 76% | 2.12 | 0.92 | 1.84 | 1.63 |
| 14 | 0.82 | Tl 88% | 1.02 | 1.19 | 1.29 | 1.17 |
| 15 | 0.84 | Tl 80% | 3.59 | 2.47 | 2.62 | 2.89 |
| 16 | 0.86 | Tl 85% | 2.69 | 1.74 | 2.11 | 2.18 |
| 17 | 0.87 | Tl 85% | 2.38 | 1.70 | 0.79 | 1.62 |
| 18 | 0.87 | Tl 79% | 2.38 | 1.70 | 0.79 | 1.62 |
| 19 | 0.89 | Tl 86% | 3.52 | 2.62 | 1.74 | 2.63 |
| 20 | 0.89 | Tl 85% | 3.52 | 2.62 | 1.74 | 2.63 |
| 21 | 0.92 | Tl 80% | 2.24 | 3.22 | 1.50 | 2.32 |
| 22 | 0.95 | Tl 80% | 1.60 | 1.67 | 0.86 | 1.38 |
| 23 | 0.96 | Tl 91% | 2.11 | 2.43 | 0.85 | 1.80 |
| 24 | 0.97 | Tl 74% | 2.57 | 2.44 | 2.23 | 2.41 |
| 25 | 0.98 | Tl 82% | 2.37 | 2.47 | 1.18 | 2.01 |
| 26 | 0.98 | Tl 90% | 2.37 | 2.47 | 1.18 | 2.01 |
| 27 | 1.02 | Tl 77% | 1.65 | 2.43 | 1.62 | 1.90 |
| 28 | 1.03 | Tl 91% | 1.53 | 0.78 | 2.02 | 1.44 |
| 29 | 1.04 | Tl 87% | 2.55 | 2.58 | 2.74 | 2.63 |
| 30 | 1.04 | Tl 84% | 1.46 | 1.65 | 0.71 | 1.28 |
| 31 | 1.05 | Tl 80% | 1.78 | 2.58 | 2.11 | 2.16 |
| 32 | 1.10 | Tl 71% | 1.56 | 2.38 | 0.23 | 1.39 |
| 33 | 1.13 | Tl 78% | 2.18 | 2.63 | 0.55 | 1.78 |
| 34 | 1.14 | Tl 83% | 2.18 | 2.63 | 0.55 | 1.78 |
| 35 | 1.16 | Tl 64% | 2.15 | 2.45 | 0.72 | 1.77 |
| 36 | 1.19 | Tl 72% | 1.70 | 1.98 | 0.75 | 1.48 |
| 37 | 1.22 | Tl 80% | 1.63 | 2.42 | 1.23 | 1.76 |
| 38 | 1.22 | Tl 71% | 1.63 | 2.42 | 1.23 | 1.76 |
| 39 | 1.23 | Tl 59% | 1.93 | 2.01 | 0.99 | 1.64 |
| 40 | 1.26 | Tl 83% | 0.95 | 2.11 | 1.43 | 1.50 |
| 41 | 1.30 | Tl 76% | 1.84 | 1.58 | 1.43 | 1.62 |
| 42 | 1.31 | Tl 85% | 0.79 | 1.57 | 1.18 | 1.18 |
| 43 | 1.33 | Tl 72% | 1.32 | 2.08 | 1.00 | 1.47 |
| 44 | 1.40 | Tl 57% | 1.83 | 1.63 | 1.54 | 1.66 |
| 45 | 1.41 | Tl 80% | 1.06 | 1.99 | 1.75 | 1.60 |
| 46 | 1.43 | Tl 76% | 1.78 | 1.81 | 1.17 | 1.59 |
| 47 | 1.47 | Tl 54% | 1.21 | 1.30 | 1.46 | 1.32 |
| 48 | 1.48 | Br 50% | 0.97 | 1.80 | 1.52 | 1.43 |
| 49 | 1.49 | Tl 65% | 1.80 | 1.44 | 1.75 | 1.66 |
| 50 | 1.53 | Br 59% | 2.79 | 3.16 | 3.40 | 3.12 |
| 51 | 1.56 | Tl 76% | 2.83 | 2.40 | 3.65 | 2.96 |
| 52 | 1.58 | Br 47% | 2.81 | 2.77 | 2.31 | 2.63 |
| 53 | 1.58 | Br 53% | 2.81 | 2.77 | 2.31 | 2.63 |
| 54 | 1.61 | Tl 70% | 1.61 | 1.30 | 2.11 | 1.67 |
| 55 | 1.66 | Br 61% | 1.40 | 1.82 | 2.53 | 1.92 |
| 56 | 1.66 | Tl 49% | 1.40 | 1.82 | 2.53 | 1.92 |
| 57 | 1.70 | Br 74% | 1.34 | 1.75 | 2.36 | 1.82 |
| 58 | 1.71 | Tl 46% | 1.72 | 1.97 | 2.51 | 2.07 |
| 59 | 1.74 | Br 53% | 2.46 | 3.13 | 2.37 | 2.65 |
| 60 | 1.75 | Br 63% | 1.96 | 2.46 | 2.29 | 2.24 |
| 61 | 1.82 | Br 52% | 2.49 | 3.25 | 1.50 | 2.41 |
| 62 | 1.85 | Br 77% | 2.02 | 2.50 | 1.50 | 2.00 |
| 63 | 1.87 | Tl 74% | 1.45 | 1.81 | 1.53 | 1.60 |
| 64 | 1.91 | Br 70% | 1.69 | 1.83 | 1.43 | 1.65 |
| 65 | 1.94 | Br 69% | 1.66 | 1.19 | 1.25 | 1.37 |
| 66 | 1.96 | Br 73% | 1.78 | 1.58 | 2.84 | 2.07 |
| 67 | 1.97 | Br 71% | 1.95 | 1.83 | 1.07 | 1.62 |
| 68 | 1.99 | Br 74% | 1.75 | 1.16 | 2.44 | 1.78 |
| 69 | 2.03 | Br 78% | 1.95 | 1.93 | 1.03 | 1.64 |
| 70 | 2.05 | Br 81% | 1.53 | 0.99 | 2.21 | 1.58 |
| 71 | 2.06 | Br 78% | 2.07 | 1.85 | 1.42 | 1.78 |
| 72 | 2.09 | Br 82% | 1.91 | 1.64 | 0.95 | 1.50 |
| 73 | 2.13 | Br 84% | 2.20 | 2.25 | 1.09 | 1.85 |
| 74 | 2.14 | Br 76% | 1.90 | 2.25 | 1.02 | 1.72 |
| 75 | 2.19 | Br 79% | 1.85 | 1.10 | 1.24 | 1.40 |
| 76 | 2.20 | Br 87% | 1.79 | 2.05 | 1.76 | 1.87 |
| 77 | 2.23 | Br 79% | 1.66 | 1.31 | 1.66 | 1.54 |
| 78 | 2.28 | Br 83% | 2.18 | 2.36 | 1.98 | 2.17 |
| 79 | 2.29 | Br 91% | 1.29 | 1.43 | 1.59 | 1.44 |
| 80 | 2.35 | Br 85% | 1.43 | 2.71 | 1.82 | 1.99 |
| 81 | 2.38 | Br 93% | 1.09 | 0.40 | 2.25 | 1.25 |
| 82 | 2.43 | Br 86% | 1.50 | 2.84 | 1.86 | 2.07 |
| 83 | 2.49 | Br 76% | 1.21 | 1.85 | 1.19 | 1.42 |
| 84 | 2.56 | Br 87% | 1.54 | 2.01 | 1.36 | 1.64 |
| 85 | 2.57 | Br 78% | 1.14 | 1.65 | 1.63 | 1.47 |
| 86 | 2.62 | Br 87% | 1.45 | 1.92 | 1.56 | 1.65 |
| 87 | 2.66 | Br 86% | 1.71 | 1.61 | 1.77 | 1.70 |
| 88 | 2.71 | Br 90% | 1.85 | 1.98 | 1.91 | 1.91 |
| 89 | 2.74 | Br 87% | 0.90 | 1.05 | 1.16 | 1.04 |
| 90 | 2.78 | Br 84% | 1.62 | 1.39 | 1.27 | 1.43 |
| 91 | 2.81 | Br 84% | 1.41 | 1.31 | 1.37 | 1.37 |
| 92 | 2.83 | Br 85% | 1.14 | 1.28 | 1.63 | 1.35 |
| 93 | 2.93 | Br 81% | 1.48 | 1.37 | 1.51 | 1.45 |
| 94 | 2.96 | Br 98% | 0.91 | 0.76 | 0.89 | 0.85 |
| 95 | 2.99 | Br 97% | 0.75 | 0.64 | 1.01 | 0.80 |
| 96 | 3.06 | Br 84% | 0.95 | 1.00 | 1.78 | 1.24 |
| 97 | 3.08 | Br 87% | 1.09 | 1.18 | 2.05 | 1.44 |
| 98 | 3.13 | Br 92% | 1.19 | 1.30 | 1.09 | 1.19 |
| 99 | 3.17 | Br 94% | 0.93 | 0.96 | 1.30 | 1.06 |
| 100 | 3.20 | Br 96% | 0.95 | 1.02 | 1.05 | 1.01 |
| 101 | 3.22 | Br 70% | 1.60 | 1.35 | 1.30 | 1.42 |
| 102 | 3.29 | Br 96% | 0.73 | 0.91 | 1.20 | 0.95 |
| 103 | 3.30 | Br 87% | 0.61 | 0.72 | 0.31 | 0.55 |
| 104 | 3.34 | Br 93% | 0.70 | 0.86 | 1.53 | 1.03 |
| 105 | 3.37 | Br 86% | 1.12 | 1.35 | 0.72 | 1.07 |
| 106 | 3.40 | Br 90% | 1.00 | 1.08 | 1.22 | 1.10 |
| 107 | 3.43 | Br 61% | 0.79 | 0.94 | 0.61 | 0.78 |
| 108 | 3.45 | Br 88% | 0.24 | 0.13 | 0.90 | 0.42 |
| 109 | 3.51 | Br 97% | 0.88 | 1.00 | 1.20 | 1.02 |
| 110 | 3.53 | Br 92% | 0.49 | 0.62 | 0.79 | 0.63 |
| 111 | 3.60 | Br 81% | 0.41 | 0.62 | 0.60 | 0.54 |
| 112 | 3.63 | Br 47% | 0.78 | 0.95 | 0.37 | 0.70 |
| 113 | 3.69 | Br 94% | 0.81 | 0.85 | 1.16 | 0.94 |
| 114 | 3.74 | Br 88% | 0.96 | 1.28 | 0.80 | 1.02 |
| 115 | 3.79 | Br 87% | 0.99 | 0.83 | 0.84 | 0.89 |
| 116 | 3.81 | Br 80% | 0.75 | 0.85 | 0.63 | 0.74 |
| 117 | 3.83 | Cl 41% | 0.62 | 0.71 | 0.20 | 0.51 |
| 118 | 3.87 | Cl 49% | 0.09 | 0.02 | 0.48 | 0.20 |
| 119 | 3.95 | Br 80% | 0.87 | 1.18 | 0.82 | 0.96 |
| 120 | 4.00 | Cl 57% | 1.01 | 1.41 | 0.91 | 1.11 |
| 121 | 4.07 | Br 65% | 1.24 | 1.91 | 0.79 | 1.31 |
| 122 | 4.18 | Cl 67% | 0.61 | 0.95 | 1.14 | 0.90 |
| 123 | 4.29 | Cl 69% | 0.66 | 0.80 | 0.92 | 0.79 |
| 124 | 4.39 | Cl 56% | 1.29 | 0.93 | 1.26 | 1.16 |
| 125 | 4.40 | Cl 70% | 1.05 | 1.15 | 1.02 | 1.07 |
| 126 | 4.46 | Cl 62% | 1.13 | 1.29 | 0.97 | 1.13 |
| 127 | 4.60 | Br 76% | 0.92 | 0.97 | 0.64 | 0.84 |
| 128 | 4.72 | Br 87% | 0.98 | 1.14 | 0.49 | 0.87 |
| 129 | 5.07 | Br 100% | 0.71 | 0.99 | 0.52 | 0.74 |
| 130 | 5.16 | Fe 74% | 0.06 | −1.57 | 0.11 | −0.46 |
| 131 | 5.24 | Br 100% | 0.76 | 1.19 | 0.45 | 0.80 |
| 132 | 5.48 | Fe 74% | 0.44 | −0.79 | 1.34 | 0.33 |
| 133 | 5.56 | Fe 74% | 0.40 | 2.24 | −0.86 | 0.59 |
| 134 | 5.98 | Fe 75% | 0.79 | 1.29 | 0.78 | 0.95 |
| 135 | 6.12 | Fe 70% | 0.42 | 0.87 | 0.40 | 0.56 |
| 136 | 6.60 | Fe 69% | 0.89 | 1.55 | 0.73 | 1.06 |
| 137 | 6.80 | Sc 81% | 0.46 | −0.15 | 0.36 | 0.23 |
| 138 | 7.06 | Cl 89% | 0.43 | 0.03 | 0.60 | 0.35 |
| 139 | 7.13 | Sc 81% | 0.46 | 1.50 | −0.12 | 0.61 |
| 140 | 7.52 | Sc 81% | 0.73 | 0.57 | 0.46 | 0.59 |
| 141 | 7.69 | Cl 95% | 0.59 | 1.25 | 0.45 | 0.76 |
| 142 | 7.76 | Sc 80% | 0.66 | 0.69 | 0.20 | 0.52 |
| 143 | 8.93 | Sc 63% | 0.40 | −0.18 | 0.74 | 0.32 |
| 144 | 9.86 | Sc 62% | 0.48 | 1.15 | 0.52 | 0.72 |

Over the whole mesh, with the branches numbered by frequency at each wave vector:

| Branch | Range (THz) | Mean γ | Its standard deviation | Heat capacity at 300 K (k) | Mostly |
| --- | --- | --- | --- | --- | --- |
| 1 | 0.14i to 0.53 | 1.99 | 3.09 | 0.955 | Tl 64% |
| 2 | 0.10 to 0.55 | 1.50 | 0.90 | 1.000 | Tl 66% |
| 3 | 0.22 to 0.60 | 1.79 | 1.01 | 0.999 | Tl 70% |
| 4 | 0.41 to 0.62 | 1.68 | 0.87 | 0.999 | Tl 72% |
| 5 | 0.49 to 0.66 | 1.76 | 0.75 | 0.999 | Tl 73% |
| 6 | 0.54 to 0.69 | 1.57 | 0.71 | 0.999 | Tl 73% |
| 7 | 0.58 to 0.71 | 1.89 | 0.65 | 0.999 | Tl 73% |
| 8 | 0.63 to 0.72 | 2.20 | 0.84 | 0.999 | Tl 75% |
| 9 | 0.64 to 0.75 | 1.87 | 0.58 | 0.999 | Tl 77% |
| 10 | 0.69 to 0.77 | 1.88 | 0.50 | 0.999 | Tl 79% |
| 11 | 0.71 to 0.79 | 1.89 | 0.49 | 0.999 | Tl 80% |
| 12 | 0.75 to 0.80 | 1.72 | 0.51 | 0.999 | Tl 80% |
| 13 | 0.77 to 0.82 | 1.81 | 0.49 | 0.999 | Tl 81% |
| 14 | 0.80 to 0.84 | 1.84 | 0.43 | 0.999 | Tl 83% |
| 15 | 0.82 to 0.86 | 1.88 | 0.34 | 0.999 | Tl 83% |
| 16 | 0.83 to 0.88 | 1.91 | 0.40 | 0.998 | Tl 83% |
| 17 | 0.85 to 0.90 | 1.99 | 0.44 | 0.998 | Tl 84% |
| 18 | 0.86 to 0.91 | 1.93 | 0.40 | 0.998 | Tl 85% |
| 19 | 0.87 to 0.92 | 1.92 | 0.44 | 0.998 | Tl 84% |
| 20 | 0.89 to 0.93 | 1.97 | 0.41 | 0.998 | Tl 85% |
| 21 | 0.90 to 0.95 | 2.06 | 0.43 | 0.998 | Tl 85% |
| 22 | 0.92 to 0.96 | 1.92 | 0.40 | 0.998 | Tl 83% |
| 23 | 0.93 to 0.97 | 1.85 | 0.35 | 0.998 | Tl 84% |
| 24 | 0.95 to 0.99 | 1.90 | 0.36 | 0.998 | Tl 83% |
| 25 | 0.96 to 1.00 | 1.91 | 0.41 | 0.998 | Tl 83% |
| 26 | 0.97 to 1.02 | 2.03 | 0.46 | 0.998 | Tl 82% |
| 27 | 0.99 to 1.04 | 1.99 | 0.47 | 0.998 | Tl 82% |
| 28 | 1.01 to 1.06 | 1.97 | 0.40 | 0.998 | Tl 83% |
| 29 | 1.02 to 1.07 | 1.96 | 0.46 | 0.998 | Tl 82% |
| 30 | 1.04 to 1.09 | 1.86 | 0.37 | 0.998 | Tl 81% |
| 31 | 1.06 to 1.11 | 1.80 | 0.33 | 0.998 | Tl 81% |
| 32 | 1.07 to 1.13 | 1.84 | 0.29 | 0.997 | Tl 81% |
| 33 | 1.09 to 1.15 | 1.79 | 0.33 | 0.997 | Tl 80% |
| 34 | 1.11 to 1.18 | 1.77 | 0.27 | 0.997 | Tl 78% |
| 35 | 1.14 to 1.19 | 1.69 | 0.31 | 0.997 | Tl 75% |
| 36 | 1.16 to 1.21 | 1.63 | 0.26 | 0.997 | Tl 75% |
| 37 | 1.18 to 1.23 | 1.70 | 0.25 | 0.997 | Tl 74% |
| 38 | 1.18 to 1.25 | 1.74 | 0.27 | 0.997 | Tl 71% |
| 39 | 1.20 to 1.27 | 1.75 | 0.27 | 0.997 | Tl 69% |
| 40 | 1.23 to 1.29 | 1.66 | 0.31 | 0.997 | Tl 67% |
| 41 | 1.25 to 1.32 | 1.66 | 0.34 | 0.996 | Tl 70% |
| 42 | 1.28 to 1.34 | 1.87 | 0.43 | 0.996 | Tl 64% |
| 43 | 1.31 to 1.37 | 1.79 | 0.26 | 0.996 | Tl 71% |
| 44 | 1.34 to 1.41 | 1.76 | 0.29 | 0.996 | Tl 71% |
| 45 | 1.37 to 1.49 | 1.85 | 0.26 | 0.996 | Tl 68% |
| 46 | 1.40 to 1.51 | 1.72 | 0.22 | 0.996 | Tl 66% |
| 47 | 1.43 to 1.52 | 1.81 | 0.28 | 0.995 | Tl 64% |
| 48 | 1.46 to 1.54 | 1.79 | 0.29 | 0.995 | Tl 57% |
| 49 | 1.48 to 1.56 | 1.81 | 0.26 | 0.995 | Tl 55% |
| 50 | 1.51 to 1.59 | 1.91 | 0.31 | 0.995 | Tl 54% |
| 51 | 1.54 to 1.60 | 1.91 | 0.41 | 0.995 | Tl 51% |
| 52 | 1.56 to 1.63 | 2.18 | 0.44 | 0.995 | Tl 52% |
| 53 | 1.58 to 1.64 | 2.41 | 0.56 | 0.994 | Br 52% |
| 54 | 1.61 to 1.66 | 2.47 | 0.49 | 0.994 | Br 54% |
| 55 | 1.64 to 1.68 | 2.47 | 0.49 | 0.994 | Br 54% |
| 56 | 1.66 to 1.69 | 2.47 | 0.50 | 0.994 | Br 58% |
| 57 | 1.67 to 1.73 | 2.21 | 0.43 | 0.994 | Br 56% |
| 58 | 1.70 to 1.76 | 2.03 | 0.29 | 0.994 | Br 54% |
| 59 | 1.72 to 1.78 | 1.93 | 0.24 | 0.994 | Br 51% |
| 60 | 1.75 to 1.80 | 1.91 | 0.20 | 0.993 | Br 50% |
| 61 | 1.78 to 1.86 | 1.98 | 0.20 | 0.993 | Br 54% |
| 62 | 1.79 to 1.88 | 2.03 | 0.23 | 0.993 | Br 57% |
| 63 | 1.81 to 1.91 | 1.94 | 0.16 | 0.993 | Br 63% |
| 64 | 1.87 to 1.94 | 1.92 | 0.27 | 0.992 | Br 68% |
| 65 | 1.91 to 1.96 | 1.83 | 0.21 | 0.992 | Br 73% |
| 66 | 1.93 to 1.97 | 1.85 | 0.19 | 0.992 | Br 73% |
| 67 | 1.95 to 1.99 | 1.81 | 0.18 | 0.992 | Br 74% |
| 68 | 1.97 to 2.02 | 1.77 | 0.17 | 0.992 | Br 72% |
| 69 | 2.01 to 2.05 | 1.86 | 0.16 | 0.991 | Br 79% |
| 70 | 2.03 to 2.08 | 2.03 | 0.17 | 0.991 | Br 74% |
| 71 | 2.05 to 2.09 | 1.72 | 0.19 | 0.991 | Br 80% |
| 72 | 2.07 to 2.12 | 1.71 | 0.24 | 0.991 | Br 81% |
| 73 | 2.09 to 2.17 | 1.66 | 0.25 | 0.990 | Br 80% |
| 74 | 2.12 to 2.19 | 1.64 | 0.27 | 0.990 | Br 81% |
| 75 | 2.17 to 2.21 | 1.65 | 0.23 | 0.990 | Br 83% |
| 76 | 2.20 to 2.24 | 1.68 | 0.21 | 0.990 | Br 84% |
| 77 | 2.22 to 2.26 | 1.65 | 0.21 | 0.989 | Br 83% |
| 78 | 2.23 to 2.30 | 1.73 | 0.18 | 0.989 | Br 82% |
| 79 | 2.26 to 2.36 | 1.57 | 0.22 | 0.989 | Br 84% |
| 80 | 2.31 to 2.40 | 1.60 | 0.11 | 0.988 | Br 88% |
| 81 | 2.38 to 2.48 | 1.77 | 0.26 | 0.987 | Br 84% |
| 82 | 2.42 to 2.51 | 1.58 | 0.27 | 0.987 | Br 81% |
| 83 | 2.47 to 2.54 | 1.53 | 0.16 | 0.987 | Br 80% |
| 84 | 2.54 to 2.59 | 1.55 | 0.16 | 0.986 | Br 85% |
| 85 | 2.56 to 2.61 | 1.44 | 0.18 | 0.986 | Br 82% |
| 86 | 2.61 to 2.65 | 1.74 | 0.16 | 0.985 | Br 87% |
| 87 | 2.64 to 2.69 | 1.71 | 0.17 | 0.985 | Br 87% |
| 88 | 2.66 to 2.72 | 1.63 | 0.21 | 0.985 | Br 88% |
| 89 | 2.71 to 2.78 | 1.17 | 0.06 | 0.984 | Br 87% |
| 90 | 2.76 to 2.81 | 1.43 | 0.09 | 0.984 | Br 86% |
| 91 | 2.80 to 2.85 | 1.33 | 0.08 | 0.983 | Br 84% |
| 92 | 2.81 to 2.89 | 1.31 | 0.05 | 0.983 | Br 84% |
| 93 | 2.86 to 2.94 | 1.32 | 0.09 | 0.982 | Br 84% |
| 94 | 2.88 to 2.99 | 1.13 | 0.10 | 0.982 | Br 90% |
| 95 | 2.95 to 3.02 | 1.16 | 0.24 | 0.981 | Br 87% |
| 96 | 2.96 to 3.06 | 1.08 | 0.19 | 0.981 | Br 90% |
| 97 | 3.02 to 3.10 | 1.11 | 0.26 | 0.980 | Br 90% |
| 98 | 3.04 to 3.16 | 1.18 | 0.12 | 0.980 | Br 88% |
| 99 | 3.12 to 3.19 | 1.10 | 0.09 | 0.979 | Br 89% |
| 100 | 3.15 to 3.23 | 1.22 | 0.18 | 0.979 | Br 85% |
| 101 | 3.17 to 3.25 | 1.11 | 0.16 | 0.978 | Br 86% |
| 102 | 3.26 to 3.31 | 0.84 | 0.11 | 0.977 | Br 92% |
| 103 | 3.30 to 3.38 | 0.86 | 0.08 | 0.977 | Br 94% |
| 104 | 3.33 to 3.39 | 0.85 | 0.10 | 0.976 | Br 93% |
| 105 | 3.37 to 3.41 | 1.01 | 0.14 | 0.976 | Br 93% |
| 106 | 3.40 to 3.44 | 0.97 | 0.13 | 0.975 | Br 93% |
| 107 | 3.42 to 3.47 | 0.60 | 0.09 | 0.975 | Br 82% |
| 108 | 3.45 to 3.54 | 0.71 | 0.14 | 0.975 | Br 83% |
| 109 | 3.47 to 3.56 | 0.84 | 0.09 | 0.974 | Br 81% |
| 110 | 3.54 to 3.59 | 0.82 | 0.07 | 0.973 | Br 83% |
| 111 | 3.57 to 3.61 | 0.80 | 0.11 | 0.973 | Br 84% |
| 112 | 3.60 to 3.65 | 0.78 | 0.09 | 0.972 | Br 79% |
| 113 | 3.63 to 3.74 | 0.81 | 0.12 | 0.972 | Br 67% |
| 114 | 3.67 to 3.80 | 0.93 | 0.15 | 0.971 | Br 79% |
| 115 | 3.77 to 3.84 | 0.77 | 0.09 | 0.970 | Br 77% |
| 116 | 3.79 to 3.87 | 0.67 | 0.09 | 0.969 | Br 66% |
| 117 | 3.83 to 3.89 | 0.56 | 0.12 | 0.969 | Br 52% |
| 118 | 3.85 to 3.90 | 0.52 | 0.17 | 0.969 | Br 50% |
| 119 | 3.90 to 3.97 | 0.84 | 0.08 | 0.968 | Br 74% |
| 120 | 3.99 to 4.04 | 1.01 | 0.06 | 0.966 | Br 57% |
| 121 | 4.03 to 4.11 | 1.08 | 0.11 | 0.966 | Br 52% |
| 122 | 4.13 to 4.19 | 0.95 | 0.03 | 0.964 | Cl 67% |
| 123 | 4.24 to 4.34 | 1.16 | 0.32 | 0.962 | Cl 76% |
| 124 | 4.28 to 4.40 | 1.03 | 0.22 | 0.961 | Cl 69% |
| 125 | 4.40 to 4.49 | 0.89 | 0.07 | 0.959 | Cl 58% |
| 126 | 4.45 to 4.54 | 1.24 | 0.11 | 0.958 | Cl 61% |
| 127 | 4.53 to 4.61 | 0.76 | 0.08 | 0.957 | Br 81% |
| 128 | 4.72 to 4.80 | 0.93 | 0.03 | 0.953 | Br 85% |
| 129 | 5.07 to 5.13 | 0.73 | 0.02 | 0.946 | Br 99% |
| 130 | 5.14 to 5.21 | 0.64 | 0.40 | 0.945 | Br 89% |
| 131 | 5.19 to 5.36 | −0.24 | 0.38 | 0.943 | Fe 63% |
| 132 | 5.45 to 5.58 | 0.31 | 0.05 | 0.938 | Fe 73% |
| 133 | 5.57 to 5.74 | 0.55 | 0.03 | 0.934 | Fe 72% |
| 134 | 5.91 to 6.09 | 0.49 | 0.23 | 0.926 | Fe 72% |
| 135 | 6.04 to 6.33 | 0.97 | 0.22 | 0.923 | Fe 72% |
| 136 | 6.35 to 6.63 | 1.10 | 0.05 | 0.914 | Fe 70% |
| 137 | 6.80 to 7.05 | 0.22 | 0.01 | 0.903 | Sc 80% |
| 138 | 7.06 to 7.08 | 0.35 | 0.01 | 0.900 | Cl 87% |
| 139 | 7.13 to 7.34 | 0.55 | 0.06 | 0.896 | Sc 80% |
| 140 | 7.43 to 7.62 | 0.60 | 0.13 | 0.888 | Sc 67% |
| 141 | 7.48 to 7.71 | 0.54 | 0.12 | 0.884 | Sc 59% |
| 142 | 7.69 to 7.90 | 0.78 | 0.08 | 0.881 | Cl 51% |
| 143 | 8.86 to 8.94 | 0.33 | 0.00 | 0.847 | Sc 64% |
| 144 | 9.77 to 9.87 | 0.71 | 0.00 | 0.817 | Sc 62% |

#### Expansion to first order

Warming at a fixed cell builds up a thermal pressure, positive in compression, whose slope with temperature is Σ c·γᵢ/V over the modes, where c is a mode's heat capacity. Letting the cell yield turns that into α = S·Σ c·γ/V. At 300 K, Cv = 2.9350 k per atom and V = 31.511 Å³ per atom, so Cv/V = 1.2860 MPa/K.

| Direction | γ, weighted by heat capacity | Thermal pressure's slope (MPa/K) | α (10⁻⁶/K) |
| --- | --- | --- | --- |
| xx | 1.510 | 1.941 | 54.97 |
| yy | 1.586 | 2.040 | 13.85 |
| zz | 1.315 | 1.691 | 35.92 |
| yz | −0.004 | −0.005 | −17.91 |
| xz | 0.050 | 0.064 | 8.84 |
| xy | −0.250 | −0.321 | −29.91 |

The first three add up to a volume coefficient of 104.7×10⁻⁶/K, and the shears are engineering strains. The tensor's principal values are 7.1, 35.8, 61.8×10⁻⁶/K. Zero-point motion alone swells the static cell by 0.51% in volume. The heat capacity at constant pressure adds T·V·α·C·α, which is 0.1410 k per atom at 300 K.

| T (K) | γ = αBV/Cv | α along a (10⁻⁶/K) | along b | along c | α volume | Volume over the static one (%) | Cp (J/(K mol of atoms)) |
| --- | --- | --- | --- | --- | --- | --- | --- |
| 30 | 1.738 | 33.45 | 6.11 | 10.33 | 56.44 | 0.590 | 10.741 |
| 40 | 1.676 | 39.67 | 7.71 | 14.43 | 69.39 | 0.653 | 13.718 |
| 50 | 1.624 | 43.68 | 8.89 | 17.46 | 78.16 | 0.728 | 15.974 |
| 75 | 1.539 | 49.03 | 10.76 | 21.90 | 90.35 | 0.940 | 19.573 |
| 100 | 1.492 | 51.48 | 11.82 | 24.05 | 96.14 | 1.174 | 21.567 |
| 125 | 1.465 | 52.78 | 12.45 | 25.22 | 99.28 | 1.419 | 22.779 |
| 150 | 1.448 | 53.55 | 12.86 | 25.92 | 101.16 | 1.670 | 23.576 |
| 200 | 1.429 | 54.36 | 13.32 | 26.66 | 103.18 | 2.181 | 24.553 |
| 250 | 1.420 | 54.75 | 13.55 | 27.02 | 104.18 | 2.700 | 25.149 |
| 300 | 1.414 | 54.97 | 13.69 | 27.23 | 104.73 | 3.222 | 25.576 |
| 350 | 1.411 | 55.10 | 13.77 | 27.35 | 105.08 | 3.747 | 25.917 |
| 400 | 1.409 | 55.19 | 13.83 | 27.43 | 105.30 | 4.273 | 26.211 |
| 450 | 1.407 | 55.25 | 13.86 | 27.49 | 105.46 | 4.800 | 26.476 |
| 500 | 1.406 | 55.30 | 13.89 | 27.53 | 105.57 | 5.327 | 26.724 |

Under 30 K the mesh is too coarse for the few modes that count. By 600 K the strain from warming has passed 1.7% in the mean or 3% in one direction, and a theory of first order gives no value.

#### The quasi-harmonic approximation over volume

At each of these volumes the cell's shape and the atoms were relaxed in the static potential, and the phonons were calculated again. Energies are in meV per atom, the static one being measured from the static minimum.

| Change (%) | Volume (Å³/atom) | Static energy | Static pressure (GPa) | Lowest mode (THz) | Mean (THz) | Phonons' free energy at 0 K | 300 K | 600 K | 900 K | In the fit |
| --- | --- | --- | --- | --- | --- | --- | --- | --- | --- | --- |
| −3.5 | 30.408 | 2.26 | 0.680 | 0.12i | 2.731 | 16.94 | −81.11 | −271.07 | −501.30 | yes |
| −2.0 | 30.881 | 0.71 | 0.371 | 0.13i | 2.689 | 16.68 | −82.63 | −274.07 | −505.79 | yes |
| −1.0 | 31.196 | 0.17 | 0.180 | 0.14i | 2.660 | 16.50 | −83.68 | −276.14 | −508.88 | yes |
| 0.0 | 31.511 | 0.00 | 0.000 | 0.14i | 2.636 | 16.35 | −84.50 | −277.75 | −511.29 | yes |
| 1.0 | 31.826 | 0.16 | −0.162 | 0.18i | 2.606 | 16.17 | −85.72 | −280.16 | −514.88 | yes |
| 2.0 | 32.141 | 0.63 | −0.317 | 0.18i | 2.580 | 16.00 | −86.78 | −282.26 | −518.01 | yes |
| 3.5 | 32.614 | 1.89 | −0.534 | 0.20i | 2.537 | 15.74 | −88.76 | −286.17 | −523.88 | yes |
| 5.0 | 33.086 | 3.74 | −0.719 | 0.21i | 2.504 | 15.53 | −90.11 | −288.84 | −527.86 | no |
| 7.0 | 33.717 | 7.02 | −0.940 | 0.22i | 2.463 | 15.28 | −91.83 | −292.20 | −532.84 | no |
| 9.5 | 34.504 | 12.14 | −1.140 | 0.24i | 2.427 | 15.05 | −93.46 | −295.42 | −537.65 | no |

Modes that are imaginary or under 0.1 THz are left out of the sums, and take their entropy with them. So the fit uses the longest run of volumes round the static one in which a real lowest mode keeps a third of its frequency, the share that is left out changes by under 0.05%, the cell relaxed, and the results lie on smooth curves.

The static energy is fitted by a third-order Birch–Murnaghan curve, which gives the calculated pressures within 0.01 GPa, and the phonons' free energy by a parabola, which misses it at 300 K by at most 0.119 meV per atom. Their sum F is least at the equilibrium volume. There B = V·∂²F/∂V², α = (∂s/∂V)/B with s the entropy, and Cp = Cv + T·V·B·α².

| T (K) | Volume (Å³/atom) | B (GPa) | α volume (10⁻⁶/K) | The same to first order | Cp (J/(K mol of atoms)) |
| --- | --- | --- | --- | --- | --- |
| 0 | 31.6780 | 16.6 | 0.0 | 0.0 | 0.000 |
| 50 | 31.7552 | 16.0 | 88.6 | 78.2 | 16.076 |
| 75 | 31.8330 | 15.5 | 105.7 | 90.4 | 19.679 |
| 100 | 31.9217 | 15.0 | 117.3 | 96.1 | 21.698 |
| 125 | 32.0193 | 14.5 | 127.0 | 99.3 | 22.958 |
| 150 | 32.1252 | 13.9 | 136.4 | 101.2 | 23.827 |
| 200 | 32.3607 | 12.8 | 156.5 | 103.2 | 25.049 |

By 250 K the least free energy has left the volumes in the fit, and no value is given.

#### Error bars

The first-order calculation was repeated with a supercell of 96 atoms, a mesh of 8×4×4 and strains of ±1.0%. Its lowest mode is 0.11 THz. At 300 K the two runs give the following.

| Run | α along a (10⁻⁶/K) | along b | along c | α volume | γ = αBV/Cv | Static B (GPa) | Cp (J/(K mol of atoms)) | Entropy (J/(K mol of atoms)) |
| --- | --- | --- | --- | --- | --- | --- | --- | --- |
| Main | 54.97 | 13.69 | 27.23 | 104.73 | 1.41 | 17.37 | 25.58 | 52.66 |
| Repeated | 59.81 | 13.83 | 17.86 | 108.49 | 1.44 | 17.13 | 25.71 | 52.76 |

The route over volume ends at 200 K, so the two theories' difference there is carried to 300 K in proportion to the temperature.

The potential was tested against r²SCAN+rVV10 (with 1 of the cell's spins up and 1 down, and U = 2.50 eV on Fe, from the calculation of U) in a cell of 48 atoms of ordering F3-1, at rest and with every atom moved at random by about 0.06 Å along each axis, one way and then the opposite way. The part of the forces that changes sign is harmonic, and the part that keeps its sign is anharmonic.

| Part | DFT's rms force (eV/Å) | The potential's over DFT's, by least squares | Rms miss |
| --- | --- | --- | --- |
| Harmonic | 0.2755 | 1.01 | 5% |
| Anharmonic | 0.0706 | 1.03 | 5% |

Scaling each set of constants to match DFT gives a further row. The expansion goes as the cubic constants over the square of the harmonic ones, γ as their plain ratio, B as the harmonic ones, and the entropy as −1.5R times their logarithm.

| Value | Source | Arithmetic | Change |
| --- | --- | --- | --- |
| Volume expansion, first order (10⁻⁶/K) | supercell, mesh and strain | 108.49 − 104.73 | 3.76 |
| Volume expansion, first order (10⁻⁶/K) | the two theories | (156.48 − 103.18) × 300/200 | 79.95 |
| Volume expansion, first order (10⁻⁶/K) | the potential against DFT | 104.73 × (1.01²/1.03 − 1) | −1.01 |
| Grüneisen parameter, αBV/Cv | supercell, mesh and strain | 1.44 − 1.41 | 0.03 |
| Grüneisen parameter, αBV/Cv | the two theories | 79.95 × 0.0135, which is BV/Cv in 10⁶ K | 1.08 |
| Grüneisen parameter, αBV/Cv | the potential against DFT | 1.41 × (1.01/1.03 − 1) | −0.03 |
| Cp (J/(K mol of atoms)) | supercell, mesh and strain | 25.71 − 25.58 | 0.13 |
| Cp (J/(K mol of atoms)) | the expansion's bar | 2 × 80.04/104.73 × 1.17, which is Cp − Cv | 1.79 |
| Vibrational entropy (J/(K mol of atoms)) | supercell, mesh and strain | 52.76 − 52.66 | 0.10 |
| Vibrational entropy (J/(K mol of atoms)) | the potential against DFT | 1.5R × ln 1.01 | 0.12 |
| Static bulk modulus (GPa) | supercell, mesh and strain | 17.13 − 17.37 | −0.24 |
| Static bulk modulus (GPa) | the potential against DFT | 17.37 × (1/1.01 − 1) | −0.17 |

A value's bar is the root of the sum of the squares of its changes, and at least one in the last place that is printed.

### Ordering F3-642

The ordering (P1, 48 atoms) was taken from DFT and relaxed again in the learned potential, since phonons need a structure at rest in the forces that are used. Its volume went from 31.913 to 31.713 Å³ per atom, a change of −0.6%, and the furthest that an atom moved within the cell was 0.091 Å. The conventional cell is then a = 7.707, b = 13.420 and c = 15.734 Å, with α = 110.7°, β = 90.2° and γ = 90.1°.

The force constants come from moving each of the 48 atoms of the primitive cell by ±0.02 Å along three axes, in a supercell of 240 atoms whose shortest repeat is 18.4 Å. On a mesh of 10×6×6 wave vectors, which avoids Γ, the frequencies reach 8.79 THz and average 2.62 THz. As interpolated, the lowest is imaginary, at 0.14i THz, and the 0.05% of the modes that are imaginary or under 0.1 THz are left out of every sum.

The softest interpolated modes were calculated again in supercells that hold their wave vectors, which are given in the conventional cell's reciprocal axes.

| q | Atoms in the supercell | Lowest mode as interpolated (THz) | Calculated directly (THz) |
| --- | --- | --- | --- |
| (−1/7, −1/7, 2/7) | 336 | 0.15i | 0.23 |
| (1/6, 1/6, −1/3) | 288 | 0.14i | 0.26 |

The mesh's modes are spread as follows, per atom of the crystal. Each mode is divided among the elements by their shares of its kinetic energy.

| Frequency (THz) | All | Cl | Sc | Fe | Br | Tl |
| --- | --- | --- | --- | --- | --- | --- |
| 0.00 to 0.29 | 0.0111 | 0.0003 | 0.0002 | 0.0002 | 0.0036 | 0.0068 |
| 0.29 to 0.59 | 0.1023 | 0.0019 | 0.0008 | 0.0013 | 0.0275 | 0.0709 |
| 0.59 to 0.88 | 0.2853 | 0.0030 | 0.0013 | 0.0019 | 0.0493 | 0.2297 |
| 0.88 to 1.17 | 0.3435 | 0.0040 | 0.0019 | 0.0028 | 0.0580 | 0.2769 |
| 1.17 to 1.46 | 0.2233 | 0.0037 | 0.0015 | 0.0030 | 0.0560 | 0.1589 |
| 1.46 to 1.76 | 0.2738 | 0.0062 | 0.0018 | 0.0027 | 0.1347 | 0.1284 |
| 1.76 to 2.05 | 0.2074 | 0.0066 | 0.0030 | 0.0021 | 0.1409 | 0.0549 |
| 2.05 to 2.34 | 0.1965 | 0.0089 | 0.0014 | 0.0018 | 0.1582 | 0.0262 |
| 2.34 to 2.64 | 0.1626 | 0.0087 | 0.0019 | 0.0014 | 0.1348 | 0.0158 |
| 2.64 to 2.93 | 0.1495 | 0.0064 | 0.0013 | 0.0024 | 0.1265 | 0.0129 |
| 2.93 to 3.22 | 0.1545 | 0.0062 | 0.0020 | 0.0026 | 0.1367 | 0.0070 |
| 3.22 to 3.52 | 0.1649 | 0.0101 | 0.0027 | 0.0044 | 0.1435 | 0.0042 |
| 3.52 to 3.81 | 0.1380 | 0.0237 | 0.0022 | 0.0037 | 0.1058 | 0.0025 |
| 3.81 to 4.10 | 0.0868 | 0.0281 | 0.0005 | 0.0034 | 0.0538 | 0.0011 |
| 4.10 to 4.39 | 0.0833 | 0.0351 | 0.0008 | 0.0037 | 0.0428 | 0.0008 |
| 4.39 to 4.69 | 0.0417 | 0.0090 | 0.0030 | 0.0004 | 0.0290 | 0.0003 |
| 4.69 to 4.98 | 0.0451 | 0.0292 | 0.0001 | 0.0062 | 0.0093 | 0.0004 |
| 4.98 to 5.27 | 0.0382 | 0.0006 | 0.0001 | 0.0123 | 0.0248 | 0.0004 |
| 5.27 to 5.57 | 0.0005 | 0.0001 | 0.0000 | 0.0002 | 0.0002 | 0.0000 |
| 5.57 to 5.86 | 0.0818 | 0.0116 | 0.0062 | 0.0290 | 0.0343 | 0.0007 |
| 5.86 to 6.15 | 0.0219 | 0.0033 | 0.0019 | 0.0089 | 0.0075 | 0.0002 |
| 6.45 to 6.74 | 0.0192 | 0.0001 | 0.0011 | 0.0130 | 0.0049 | 0.0001 |
| 6.74 to 7.03 | 0.0219 | 0.0116 | 0.0006 | 0.0079 | 0.0017 | 0.0001 |
| 7.03 to 7.32 | 0.0174 | 0.0006 | 0.0134 | 0.0005 | 0.0028 | 0.0001 |
| 7.32 to 7.62 | 0.0434 | 0.0015 | 0.0333 | 0.0010 | 0.0074 | 0.0002 |
| 7.62 to 7.91 | 0.0161 | 0.0004 | 0.0122 | 0.0005 | 0.0029 | 0.0001 |
| 7.91 to 8.20 | 0.0257 | 0.0102 | 0.0079 | 0.0057 | 0.0018 | 0.0001 |
| 8.20 to 8.50 | 0.0211 | 0.0089 | 0.0103 | 0.0012 | 0.0005 | 0.0001 |
| 8.50 to 8.79 | 0.0228 | 0.0100 | 0.0116 | 0.0007 | 0.0005 | 0.0001 |

#### Heat capacity and entropy

With x = hν/kT, a mode adds k·x²eˣ/(eˣ − 1)² to the heat capacity, k[x/(eˣ − 1) − ln(1 − e⁻ˣ)] to the entropy, and hν/2 + kT ln(1 − e⁻ˣ) to the free energy. These are averaged over the mesh, and given per atom. The mean square frequency is 10.36 THz², which corresponds to a Debye temperature of (h/k)·√(5⟨ν²⟩/3) = 199 K.

| T (K) | Free energy (meV) | Energy (meV) | Entropy (k) | Cv (k) | Cv (J/(g K)) |
| --- | --- | --- | --- | --- | --- |
| 0 | 16.28 | 16.28 | 0.0000 | 0.0000 | 0.0000 |
| 30 | 15.42 | 17.76 | 0.9031 | 1.2974 | 0.0936 |
| 40 | 14.46 | 19.03 | 1.3269 | 1.6487 | 0.1190 |
| 50 | 13.14 | 20.57 | 1.7245 | 1.9128 | 0.1380 |
| 75 | 8.46 | 25.19 | 2.5879 | 2.3291 | 0.1681 |
| 100 | 2.11 | 30.47 | 3.2919 | 2.5547 | 0.1843 |
| 125 | −5.63 | 36.13 | 3.8774 | 2.6871 | 0.1939 |
| 150 | −14.54 | 42.02 | 4.3752 | 2.7698 | 0.1999 |
| 200 | −35.21 | 54.17 | 5.1863 | 2.8618 | 0.2065 |
| 250 | −58.99 | 66.61 | 5.8304 | 2.9084 | 0.2098 |
| 300 | −85.29 | 79.21 | 6.3632 | 2.9348 | 0.2118 |
| 350 | −113.71 | 91.89 | 6.8169 | 2.9512 | 0.2129 |
| 400 | −143.95 | 104.63 | 7.2118 | 2.9621 | 0.2137 |
| 450 | −175.79 | 117.41 | 7.5611 | 2.9696 | 0.2143 |
| 500 | −209.06 | 130.22 | 7.8743 | 2.9750 | 0.2147 |
| 600 | −279.32 | 155.89 | 8.4174 | 2.9821 | 0.2152 |
| 700 | −353.89 | 181.61 | 8.8774 | 2.9864 | 0.2155 |
| 800 | −432.15 | 207.35 | 9.2764 | 2.9892 | 0.2157 |
| 900 | −513.63 | 233.12 | 9.6286 | 2.9912 | 0.2158 |
| 1000 | −597.99 | 258.90 | 9.9438 | 2.9926 | 0.2159 |

#### Stiffness

The cell was strained by ±0.6% in each of the six Voigt directions, with shears as engineering strains, and its atoms were relaxed each time. x, y and z are the Cartesian axes in which the conventional cell's unit vectors are a = (1.000, 0.000, 0.000), b = (−0.002, 1.000, 0.000), c = (−0.003, −0.354, 0.935). Stresses are in GPa, and positive in tension.

| Strain | xx | yy | zz | yz | xz | xy | Energy (meV/atom) | Largest shift (Å) |
| --- | --- | --- | --- | --- | --- | --- | --- | --- |
| +xx | 0.126 | 0.105 | 0.068 | −0.007 | 0.003 | 0.003 | 0.079 | 0.027 |
| −xx | −0.132 | −0.111 | −0.070 | 0.009 | −0.001 | −0.001 | 0.077 | 0.020 |
| +yy | 0.105 | 0.187 | 0.082 | −0.005 | 0.000 | 0.001 | 0.116 | 0.027 |
| −yy | −0.111 | −0.198 | −0.087 | 0.003 | 0.000 | −0.001 | 0.120 | 0.028 |
| +zz | 0.069 | 0.084 | 0.137 | −0.011 | −0.002 | −0.002 | 0.083 | 0.022 |
| −zz | −0.069 | −0.086 | −0.143 | 0.010 | 0.004 | 0.003 | 0.088 | 0.023 |
| +yz | −0.007 | −0.006 | −0.012 | 0.044 | −0.002 | 0.000 | 0.030 | 0.018 |
| −yz | 0.008 | 0.003 | 0.010 | −0.046 | 0.003 | 0.001 | 0.031 | 0.015 |
| +xz | 0.002 | −0.001 | −0.003 | −0.003 | 0.048 | −0.004 | 0.032 | 0.021 |
| −xz | −0.002 | −0.001 | 0.004 | 0.003 | −0.047 | 0.004 | 0.031 | 0.023 |
| +xy | 0.001 | 0.000 | −0.003 | −0.001 | −0.004 | 0.048 | 0.029 | 0.026 |
| −xy | −0.002 | −0.003 | 0.002 | 0.001 | 0.005 | −0.047 | 0.031 | 0.031 |

Each column of the stiffness is the difference between two such stresses over 0.012. So C₁₁ = (0.126 − (−0.132))/0.012 = 21.5 GPa. Making the matrix symmetric and giving it the relaxed structure's symmetry changes no entry by more than 0.1 GPa.

| C (GPa) | xx | yy | zz | yz | xz | xy |
| --- | --- | --- | --- | --- | --- | --- |
| xx | 21.5 | 18.1 | 11.5 | −1.3 | 0.3 | 0.3 |
| yy | 18.1 | 32.1 | 14.2 | −0.7 | 0.0 | 0.2 |
| zz | 11.5 | 14.2 | 23.4 | −1.8 | −0.5 | −0.4 |
| yz | −1.3 | −0.7 | −1.8 | 7.5 | −0.4 | −0.1 |
| xz | 0.3 | 0.0 | −0.5 | −0.4 | 7.9 | −0.7 |
| xy | 0.3 | 0.2 | −0.4 | −0.1 | −0.7 | 7.9 |

Its least eigenvalue is 6.7 GPa, so it resists every strain. Its inverse is the compliance S, and one over the sum of S's upper left nine entries is the static bulk modulus under even pressure, 16.6 GPa.

#### Grüneisen parameters

The force constants were calculated again in each of the twelve strained cells. A mode with eigenvector e and angular frequency ω then has γᵢ = −⟨e|∂D/∂εᵢ|e⟩/(2ω²) = −∂ln ω/∂εᵢ, where D is the dynamical matrix, and its volume parameter is the mean of γ along x, y and z. The optical modes at Γ are these. Modes within 0.005 THz share their mean. No separate long-range electric term is added to the phonons, so the splitting of longitudinal from transverse optical modes is missing at Γ and rough near it.

| Mode | THz | Mostly | γ xx | γ yy | γ zz | γ volume |
| --- | --- | --- | --- | --- | --- | --- |
| 4 | 0.42 | Tl 75% | 13.35 | 7.33 | −0.24 | 6.81 |
| 5 | 0.57 | Tl 77% | 1.59 | 2.16 | 0.38 | 1.38 |
| 6 | 0.58 | Tl 73% | −0.62 | 2.79 | 4.10 | 2.09 |
| 7 | 0.59 | Tl 72% | 1.44 | 1.35 | 1.70 | 1.50 |
| 8 | 0.62 | Tl 76% | 1.05 | 2.21 | 1.96 | 1.74 |
| 9 | 0.69 | Tl 73% | 2.77 | 4.68 | 1.22 | 2.89 |
| 10 | 0.72 | Tl 80% | 0.11 | 1.89 | 1.04 | 1.02 |
| 11 | 0.73 | Tl 81% | 0.52 | 1.71 | 2.19 | 1.47 |
| 12 | 0.74 | Tl 83% | 0.92 | 1.69 | 0.64 | 1.08 |
| 13 | 0.78 | Tl 82% | 0.64 | 2.10 | 2.25 | 1.66 |
| 14 | 0.79 | Tl 80% | 1.86 | 2.25 | 0.53 | 1.54 |
| 15 | 0.81 | Tl 79% | 0.77 | 1.62 | 1.00 | 1.13 |
| 16 | 0.82 | Tl 85% | 2.98 | 1.41 | 0.97 | 1.79 |
| 17 | 0.83 | Tl 82% | 1.79 | 1.59 | 1.49 | 1.62 |
| 18 | 0.84 | Tl 76% | 0.39 | 1.77 | 2.42 | 1.53 |
| 19 | 0.84 | Tl 87% | 0.39 | 1.77 | 2.42 | 1.53 |
| 20 | 0.87 | Tl 85% | 2.31 | 1.86 | 0.89 | 1.68 |
| 21 | 0.90 | Tl 88% | 0.70 | 2.59 | 1.78 | 1.69 |
| 22 | 0.91 | Tl 80% | 1.72 | 1.78 | 1.47 | 1.66 |
| 23 | 0.93 | Tl 84% | 1.86 | 2.10 | 2.05 | 2.00 |
| 24 | 0.95 | Tl 79% | 0.33 | 2.01 | 0.90 | 1.08 |
| 25 | 0.97 | Tl 81% | 1.66 | 2.36 | 0.75 | 1.59 |
| 26 | 0.98 | Tl 73% | 2.04 | 2.13 | 1.60 | 1.92 |
| 27 | 0.99 | Tl 79% | 0.52 | 1.33 | 1.45 | 1.10 |
| 28 | 1.02 | Tl 84% | 0.69 | 1.15 | 1.41 | 1.08 |
| 29 | 1.03 | Tl 92% | 1.55 | 1.18 | 2.28 | 1.67 |
| 30 | 1.05 | Tl 79% | 1.72 | 2.73 | 1.86 | 2.10 |
| 31 | 1.08 | Tl 81% | 1.40 | 1.77 | 1.54 | 1.57 |
| 32 | 1.10 | Tl 82% | 1.89 | 3.00 | 0.19 | 1.69 |
| 33 | 1.12 | Tl 81% | 1.84 | 2.71 | 1.27 | 1.94 |
| 34 | 1.15 | Tl 84% | 1.20 | 2.44 | 1.20 | 1.61 |
| 35 | 1.15 | Tl 72% | 1.20 | 2.44 | 1.20 | 1.61 |
| 36 | 1.16 | Tl 78% | 1.46 | 2.30 | 0.79 | 1.52 |
| 37 | 1.20 | Tl 64% | 1.08 | 2.01 | 0.86 | 1.32 |
| 38 | 1.22 | Tl 76% | 1.99 | 2.14 | 0.95 | 1.69 |
| 39 | 1.23 | Tl 69% | 1.25 | 1.66 | 1.22 | 1.38 |
| 40 | 1.25 | Tl 56% | 1.17 | 2.21 | 1.83 | 1.74 |
| 41 | 1.28 | Tl 86% | 1.26 | 2.00 | 1.27 | 1.51 |
| 42 | 1.31 | Tl 74% | 1.08 | 1.25 | 1.35 | 1.22 |
| 43 | 1.34 | Tl 76% | 1.12 | 1.38 | 1.33 | 1.27 |
| 44 | 1.36 | Tl 77% | 1.27 | 1.40 | 1.04 | 1.24 |
| 45 | 1.38 | Tl 83% | 1.51 | 1.89 | 1.66 | 1.68 |
| 46 | 1.44 | Tl 61% | 1.25 | 1.79 | 1.10 | 1.38 |
| 47 | 1.45 | Tl 57% | 1.19 | 2.10 | 1.52 | 1.61 |
| 48 | 1.46 | Br 54% | 1.32 | 1.61 | 2.25 | 1.73 |
| 49 | 1.49 | Tl 64% | 1.44 | 1.68 | 1.35 | 1.49 |
| 50 | 1.51 | Tl 55% | 1.35 | 2.23 | 1.86 | 1.81 |
| 51 | 1.54 | Tl 78% | 1.44 | 1.60 | 1.57 | 1.53 |
| 52 | 1.56 | Tl 50% | 1.47 | 1.60 | 1.15 | 1.41 |
| 53 | 1.57 | Br 49% | 0.97 | 1.46 | 1.30 | 1.24 |
| 54 | 1.59 | Br 59% | 1.47 | 1.76 | 1.78 | 1.67 |
| 55 | 1.61 | Br 59% | 0.94 | 1.59 | 2.11 | 1.55 |
| 56 | 1.65 | Br 60% | 1.48 | 2.77 | 2.25 | 2.17 |
| 57 | 1.67 | Br 64% | 1.59 | 1.90 | 2.39 | 1.96 |
| 58 | 1.68 | Tl 56% | 1.44 | 1.53 | 2.84 | 1.94 |
| 59 | 1.72 | Br 60% | 1.74 | 2.71 | 1.59 | 2.01 |
| 60 | 1.76 | Tl 47% | 1.46 | 2.52 | 1.57 | 1.85 |
| 61 | 1.77 | Br 69% | 1.91 | 2.23 | 1.50 | 1.88 |
| 62 | 1.85 | Br 64% | 1.35 | 1.78 | 1.46 | 1.53 |
| 63 | 1.86 | Tl 65% | 1.26 | 1.86 | 1.73 | 1.62 |
| 64 | 1.91 | Br 78% | 1.40 | 1.58 | 1.22 | 1.40 |
| 65 | 1.94 | Br 80% | 1.00 | 1.53 | 3.00 | 1.84 |
| 66 | 1.95 | Br 54% | 1.40 | 1.52 | 1.31 | 1.41 |
| 67 | 1.98 | Br 74% | 1.63 | 1.80 | 1.33 | 1.59 |
| 68 | 2.01 | Br 80% | 1.65 | 1.54 | 1.93 | 1.70 |
| 69 | 2.04 | Br 74% | 2.28 | 1.82 | 1.64 | 1.91 |
| 70 | 2.06 | Br 83% | 1.43 | 1.42 | 1.04 | 1.30 |
| 71 | 2.08 | Br 78% | 1.71 | 1.26 | 2.34 | 1.77 |
| 72 | 2.09 | Br 65% | 2.03 | 1.67 | 1.84 | 1.85 |
| 73 | 2.13 | Br 82% | 1.82 | 2.40 | 1.21 | 1.81 |
| 74 | 2.17 | Br 84% | 1.20 | 1.37 | 0.66 | 1.08 |
| 75 | 2.19 | Br 82% | 1.44 | 1.58 | 1.73 | 1.58 |
| 76 | 2.21 | Br 83% | 1.02 | 1.24 | 1.19 | 1.15 |
| 77 | 2.23 | Br 87% | 1.61 | 1.68 | 1.75 | 1.68 |
| 78 | 2.27 | Br 88% | 1.44 | 1.71 | 1.83 | 1.66 |
| 79 | 2.31 | Br 82% | 1.61 | 2.09 | 1.62 | 1.77 |
| 80 | 2.35 | Br 82% | 1.22 | 2.46 | 1.61 | 1.76 |
| 81 | 2.41 | Br 83% | 1.51 | 2.31 | 1.79 | 1.87 |
| 82 | 2.43 | Br 73% | 1.48 | 1.30 | 2.23 | 1.67 |
| 83 | 2.47 | Br 84% | 1.69 | 1.99 | 1.53 | 1.74 |
| 84 | 2.50 | Br 86% | 1.59 | 2.05 | 1.21 | 1.62 |
| 85 | 2.57 | Br 83% | 1.41 | 1.82 | 1.37 | 1.53 |
| 86 | 2.59 | Br 85% | 1.09 | 1.26 | 1.31 | 1.22 |
| 87 | 2.63 | Br 86% | 2.00 | 2.11 | 2.14 | 2.08 |
| 88 | 2.70 | Br 83% | 1.19 | 1.14 | 1.23 | 1.19 |
| 89 | 2.75 | Br 83% | 1.03 | 1.09 | 1.26 | 1.13 |
| 90 | 2.77 | Br 81% | 0.84 | 0.99 | 1.11 | 0.98 |
| 91 | 2.81 | Br 87% | 1.20 | 1.30 | 1.40 | 1.30 |
| 92 | 2.85 | Br 90% | 1.14 | 1.29 | 0.90 | 1.11 |
| 93 | 2.91 | Br 90% | 1.13 | 1.29 | 1.47 | 1.29 |
| 94 | 2.94 | Br 96% | 0.43 | 0.16 | 0.89 | 0.49 |
| 95 | 2.97 | Br 88% | 1.08 | 1.12 | 1.49 | 1.23 |
| 96 | 2.99 | Br 88% | 1.14 | 1.08 | 1.58 | 1.27 |
| 97 | 3.00 | Br 88% | 1.00 | 1.12 | 1.03 | 1.05 |
| 98 | 3.06 | Br 90% | 1.05 | 1.12 | 1.12 | 1.10 |
| 99 | 3.11 | Br 88% | 1.20 | 1.31 | 1.12 | 1.21 |
| 100 | 3.16 | Br 90% | 0.92 | 1.14 | 1.16 | 1.07 |
| 101 | 3.20 | Br 83% | 0.83 | 0.97 | 1.23 | 1.01 |
| 102 | 3.23 | Br 87% | 0.96 | 1.28 | 1.14 | 1.13 |
| 103 | 3.27 | Br 88% | 1.04 | 1.17 | 1.45 | 1.22 |
| 104 | 3.29 | Br 85% | 0.47 | 0.61 | 0.80 | 0.63 |
| 105 | 3.29 | Br 86% | 0.47 | 0.61 | 0.80 | 0.63 |
| 106 | 3.35 | Br 89% | 0.74 | 0.82 | 1.08 | 0.88 |
| 107 | 3.36 | Br 88% | 0.65 | 0.91 | 1.14 | 0.90 |
| 108 | 3.46 | Br 89% | 0.57 | 0.84 | 0.98 | 0.80 |
| 109 | 3.49 | Br 79% | 0.98 | 0.68 | 1.11 | 0.93 |
| 110 | 3.54 | Br 89% | 0.34 | 0.39 | 0.66 | 0.46 |
| 111 | 3.59 | Br 70% | 0.56 | 0.66 | 0.84 | 0.68 |
| 112 | 3.61 | Br 84% | 0.78 | 0.88 | 0.95 | 0.87 |
| 113 | 3.63 | Br 71% | 0.87 | 1.16 | 0.62 | 0.88 |
| 114 | 3.65 | Br 76% | 0.78 | 1.11 | 0.66 | 0.85 |
| 115 | 3.71 | Br 75% | 0.88 | 0.59 | 1.16 | 0.88 |
| 116 | 3.80 | Br 70% | 0.54 | 0.70 | 0.58 | 0.61 |
| 117 | 3.88 | Br 82% | 0.72 | 1.08 | 0.72 | 0.84 |
| 118 | 3.90 | Br 76% | 0.62 | 0.60 | 0.75 | 0.66 |
| 119 | 3.97 | Br 55% | 0.74 | 1.10 | 0.85 | 0.90 |
| 120 | 4.07 | Cl 69% | 0.93 | 1.28 | 1.01 | 1.07 |
| 121 | 4.14 | Br 58% | 0.66 | 0.82 | 0.72 | 0.73 |
| 122 | 4.16 | Br 50% | 0.93 | 1.40 | 0.52 | 0.95 |
| 123 | 4.19 | Br 56% | 0.84 | 1.55 | 0.47 | 0.95 |
| 124 | 4.33 | Br 48% | 1.38 | 1.48 | 1.07 | 1.31 |
| 125 | 4.47 | Br 73% | 1.09 | 1.27 | 0.57 | 0.97 |
| 126 | 4.52 | Br 68% | 0.92 | 0.84 | 0.80 | 0.86 |
| 127 | 4.76 | Cl 60% | 0.47 | 0.53 | 0.52 | 0.51 |
| 128 | 4.91 | Cl 81% | 0.66 | 0.67 | 0.72 | 0.68 |
| 129 | 4.93 | Fe 73% | 0.32 | −1.47 | −0.11 | −0.42 |
| 130 | 5.18 | Br 98% | 0.55 | 1.18 | 0.72 | 0.82 |
| 131 | 5.58 | Fe 46% | 0.47 | 0.94 | 0.67 | 0.69 |
| 132 | 5.68 | Fe 66% | 0.26 | 0.53 | 0.16 | 0.31 |
| 133 | 5.74 | Br 60% | 0.63 | 0.45 | 0.55 | 0.54 |
| 134 | 5.83 | Br 47% | 0.53 | 1.09 | −0.11 | 0.50 |
| 135 | 5.92 | Fe 56% | 0.26 | 0.31 | 0.09 | 0.22 |
| 136 | 6.62 | Fe 66% | 0.77 | 1.88 | 1.12 | 1.26 |
| 137 | 6.96 | Cl 54% | 0.25 | −0.75 | 0.08 | −0.14 |
| 138 | 7.32 | Sc 77% | 0.50 | −0.02 | 0.97 | 0.48 |
| 139 | 7.38 | Sc 79% | 0.46 | 1.53 | −0.13 | 0.62 |
| 140 | 7.46 | Sc 74% | 0.85 | 0.96 | 0.63 | 0.81 |
| 141 | 7.97 | Sc 69% | 0.76 | 0.96 | 0.52 | 0.75 |
| 142 | 8.09 | Cl 52% | 0.45 | 1.08 | 0.71 | 0.75 |
| 143 | 8.47 | Sc 53% | 0.31 | 0.17 | 0.43 | 0.30 |
| 144 | 8.78 | Sc 48% | 0.42 | 1.06 | −0.05 | 0.48 |

Over the whole mesh, with the branches numbered by frequency at each wave vector:

| Branch | Range (THz) | Mean γ | Its standard deviation | Heat capacity at 300 K (k) | Mostly |
| --- | --- | --- | --- | --- | --- |
| 1 | 0.14i to 0.48 | 2.17 | 1.97 | 0.933 | Tl 64% |
| 2 | 0.10 to 0.51 | 1.53 | 0.82 | 0.994 | Tl 66% |
| 3 | 0.21 to 0.55 | 2.21 | 1.16 | 1.000 | Tl 69% |
| 4 | 0.40 to 0.59 | 2.16 | 1.45 | 0.999 | Tl 71% |
| 5 | 0.44 to 0.63 | 1.89 | 0.79 | 0.999 | Tl 73% |
| 6 | 0.49 to 0.65 | 1.67 | 0.59 | 0.999 | Tl 74% |
| 7 | 0.55 to 0.68 | 1.83 | 0.53 | 0.999 | Tl 75% |
| 8 | 0.59 to 0.70 | 1.89 | 0.43 | 0.999 | Tl 76% |
| 9 | 0.64 to 0.72 | 1.75 | 0.34 | 0.999 | Tl 79% |
| 10 | 0.66 to 0.74 | 1.63 | 0.36 | 0.999 | Tl 80% |
| 11 | 0.69 to 0.76 | 1.63 | 0.38 | 0.999 | Tl 81% |
| 12 | 0.72 to 0.77 | 1.55 | 0.38 | 0.999 | Tl 82% |
| 13 | 0.75 to 0.79 | 1.35 | 0.39 | 0.999 | Tl 82% |
| 14 | 0.77 to 0.81 | 1.54 | 0.42 | 0.999 | Tl 82% |
| 15 | 0.78 to 0.82 | 1.72 | 0.35 | 0.999 | Tl 82% |
| 16 | 0.80 to 0.84 | 1.61 | 0.39 | 0.999 | Tl 82% |
| 17 | 0.82 to 0.86 | 1.65 | 0.34 | 0.999 | Tl 83% |
| 18 | 0.83 to 0.87 | 1.63 | 0.30 | 0.998 | Tl 83% |
| 19 | 0.84 to 0.90 | 1.62 | 0.28 | 0.998 | Tl 81% |
| 20 | 0.85 to 0.91 | 1.62 | 0.27 | 0.998 | Tl 82% |
| 21 | 0.88 to 0.93 | 1.61 | 0.24 | 0.998 | Tl 82% |
| 22 | 0.90 to 0.94 | 1.57 | 0.27 | 0.998 | Tl 83% |
| 23 | 0.91 to 0.96 | 1.49 | 0.25 | 0.998 | Tl 80% |
| 24 | 0.93 to 0.97 | 1.53 | 0.24 | 0.998 | Tl 80% |
| 25 | 0.95 to 0.99 | 1.53 | 0.21 | 0.998 | Tl 80% |
| 26 | 0.97 to 1.00 | 1.47 | 0.20 | 0.998 | Tl 81% |
| 27 | 0.98 to 1.02 | 1.45 | 0.21 | 0.998 | Tl 80% |
| 28 | 1.00 to 1.04 | 1.50 | 0.17 | 0.998 | Tl 80% |
| 29 | 1.01 to 1.05 | 1.56 | 0.15 | 0.998 | Tl 81% |
| 30 | 1.03 to 1.07 | 1.63 | 0.16 | 0.998 | Tl 81% |
| 31 | 1.05 to 1.09 | 1.68 | 0.17 | 0.998 | Tl 81% |
| 32 | 1.06 to 1.12 | 1.64 | 0.15 | 0.997 | Tl 81% |
| 33 | 1.08 to 1.14 | 1.67 | 0.18 | 0.997 | Tl 79% |
| 34 | 1.10 to 1.16 | 1.64 | 0.17 | 0.997 | Tl 80% |
| 35 | 1.12 to 1.18 | 1.59 | 0.17 | 0.997 | Tl 79% |
| 36 | 1.14 to 1.21 | 1.57 | 0.17 | 0.997 | Tl 78% |
| 37 | 1.16 to 1.22 | 1.54 | 0.16 | 0.997 | Tl 74% |
| 38 | 1.17 to 1.24 | 1.60 | 0.15 | 0.997 | Tl 72% |
| 39 | 1.20 to 1.25 | 1.60 | 0.14 | 0.997 | Tl 69% |
| 40 | 1.22 to 1.27 | 1.54 | 0.14 | 0.997 | Tl 69% |
| 41 | 1.24 to 1.30 | 1.54 | 0.15 | 0.997 | Tl 71% |
| 42 | 1.27 to 1.34 | 1.54 | 0.17 | 0.996 | Tl 71% |
| 43 | 1.30 to 1.36 | 1.52 | 0.18 | 0.996 | Tl 75% |
| 44 | 1.32 to 1.39 | 1.54 | 0.18 | 0.996 | Tl 73% |
| 45 | 1.36 to 1.48 | 1.58 | 0.21 | 0.996 | Tl 69% |
| 46 | 1.38 to 1.50 | 1.59 | 0.19 | 0.996 | Tl 67% |
| 47 | 1.41 to 1.51 | 1.61 | 0.16 | 0.995 | Tl 64% |
| 48 | 1.44 to 1.53 | 1.61 | 0.20 | 0.995 | Tl 59% |
| 49 | 1.48 to 1.55 | 1.66 | 0.18 | 0.995 | Tl 59% |
| 50 | 1.50 to 1.58 | 1.58 | 0.24 | 0.995 | Tl 51% |
| 51 | 1.53 to 1.59 | 1.64 | 0.21 | 0.995 | Br 50% |
| 52 | 1.54 to 1.60 | 1.61 | 0.24 | 0.995 | Br 53% |
| 53 | 1.57 to 1.62 | 1.55 | 0.22 | 0.995 | Br 52% |
| 54 | 1.59 to 1.63 | 1.63 | 0.21 | 0.994 | Br 54% |
| 55 | 1.61 to 1.66 | 1.63 | 0.22 | 0.994 | Br 53% |
| 56 | 1.64 to 1.69 | 1.61 | 0.22 | 0.994 | Br 56% |
| 57 | 1.66 to 1.71 | 1.71 | 0.18 | 0.994 | Br 57% |
| 58 | 1.68 to 1.73 | 1.84 | 0.15 | 0.994 | Br 55% |
| 59 | 1.71 to 1.75 | 1.72 | 0.18 | 0.994 | Br 48% |
| 60 | 1.73 to 1.81 | 1.76 | 0.13 | 0.993 | Br 52% |
| 61 | 1.75 to 1.83 | 1.80 | 0.14 | 0.993 | Br 56% |
| 62 | 1.77 to 1.87 | 1.78 | 0.17 | 0.993 | Br 56% |
| 63 | 1.80 to 1.88 | 1.69 | 0.14 | 0.993 | Br 60% |
| 64 | 1.83 to 1.91 | 1.54 | 0.17 | 0.993 | Br 68% |
| 65 | 1.90 to 1.95 | 1.83 | 0.21 | 0.992 | Br 76% |
| 66 | 1.94 to 1.98 | 1.78 | 0.25 | 0.992 | Br 75% |
| 67 | 1.97 to 2.00 | 1.79 | 0.21 | 0.992 | Br 73% |
| 68 | 1.99 to 2.03 | 1.82 | 0.21 | 0.991 | Br 76% |
| 69 | 2.01 to 2.06 | 1.83 | 0.20 | 0.991 | Br 75% |
| 70 | 2.03 to 2.08 | 1.62 | 0.17 | 0.991 | Br 79% |
| 71 | 2.05 to 2.10 | 1.52 | 0.18 | 0.991 | Br 80% |
| 72 | 2.07 to 2.12 | 1.49 | 0.20 | 0.991 | Br 78% |
| 73 | 2.10 to 2.17 | 1.76 | 0.15 | 0.990 | Br 79% |
| 74 | 2.14 to 2.20 | 1.66 | 0.22 | 0.990 | Br 80% |
| 75 | 2.18 to 2.22 | 1.48 | 0.19 | 0.990 | Br 82% |
| 76 | 2.21 to 2.25 | 1.40 | 0.20 | 0.989 | Br 83% |
| 77 | 2.22 to 2.29 | 1.50 | 0.16 | 0.989 | Br 83% |
| 78 | 2.26 to 2.32 | 1.49 | 0.16 | 0.989 | Br 81% |
| 79 | 2.29 to 2.37 | 1.70 | 0.10 | 0.989 | Br 79% |
| 80 | 2.34 to 2.41 | 1.73 | 0.08 | 0.988 | Br 78% |
| 81 | 2.39 to 2.47 | 1.68 | 0.12 | 0.988 | Br 82% |
| 82 | 2.42 to 2.50 | 1.66 | 0.13 | 0.987 | Br 81% |
| 83 | 2.46 to 2.52 | 1.53 | 0.15 | 0.987 | Br 83% |
| 84 | 2.49 to 2.57 | 1.72 | 0.12 | 0.987 | Br 84% |
| 85 | 2.54 to 2.59 | 1.58 | 0.15 | 0.986 | Br 85% |
| 86 | 2.58 to 2.64 | 1.56 | 0.21 | 0.986 | Br 86% |
| 87 | 2.61 to 2.65 | 1.54 | 0.23 | 0.985 | Br 86% |
| 88 | 2.70 to 2.75 | 1.35 | 0.17 | 0.984 | Br 83% |
| 89 | 2.73 to 2.77 | 1.16 | 0.09 | 0.984 | Br 83% |
| 90 | 2.75 to 2.80 | 1.15 | 0.11 | 0.984 | Br 84% |
| 91 | 2.77 to 2.84 | 1.25 | 0.09 | 0.983 | Br 85% |
| 92 | 2.80 to 2.88 | 1.37 | 0.23 | 0.983 | Br 85% |
| 93 | 2.82 to 2.91 | 1.35 | 0.15 | 0.983 | Br 87% |
| 94 | 2.88 to 2.95 | 1.21 | 0.13 | 0.982 | Br 88% |
| 95 | 2.92 to 2.99 | 1.16 | 0.13 | 0.982 | Br 87% |
| 96 | 2.98 to 3.03 | 0.98 | 0.14 | 0.981 | Br 89% |
| 97 | 3.00 to 3.06 | 0.98 | 0.15 | 0.981 | Br 89% |
| 98 | 3.05 to 3.09 | 1.02 | 0.09 | 0.980 | Br 89% |
| 99 | 3.08 to 3.12 | 0.95 | 0.16 | 0.980 | Br 90% |
| 100 | 3.12 to 3.19 | 1.05 | 0.05 | 0.979 | Br 88% |
| 101 | 3.16 to 3.22 | 1.06 | 0.06 | 0.979 | Br 87% |
| 102 | 3.20 to 3.25 | 1.00 | 0.05 | 0.978 | Br 90% |
| 103 | 3.24 to 3.28 | 0.97 | 0.07 | 0.978 | Br 88% |
| 104 | 3.27 to 3.32 | 0.71 | 0.12 | 0.977 | Br 86% |
| 105 | 3.29 to 3.35 | 0.74 | 0.08 | 0.977 | Br 87% |
| 106 | 3.32 to 3.38 | 0.81 | 0.07 | 0.976 | Br 86% |
| 107 | 3.35 to 3.41 | 0.84 | 0.05 | 0.976 | Br 90% |
| 108 | 3.43 to 3.47 | 0.83 | 0.06 | 0.975 | Br 86% |
| 109 | 3.46 to 3.50 | 0.92 | 0.07 | 0.975 | Br 84% |
| 110 | 3.50 to 3.56 | 0.55 | 0.08 | 0.974 | Br 87% |
| 111 | 3.55 to 3.60 | 0.81 | 0.07 | 0.973 | Br 83% |
| 112 | 3.59 to 3.62 | 0.69 | 0.06 | 0.973 | Br 69% |
| 113 | 3.62 to 3.65 | 0.87 | 0.05 | 0.972 | Br 76% |
| 114 | 3.65 to 3.69 | 0.87 | 0.06 | 0.972 | Br 78% |
| 115 | 3.68 to 3.72 | 0.86 | 0.05 | 0.971 | Br 71% |
| 116 | 3.78 to 3.82 | 0.66 | 0.04 | 0.970 | Br 73% |
| 117 | 3.83 to 3.90 | 0.77 | 0.04 | 0.969 | Br 78% |
| 118 | 3.88 to 3.95 | 0.79 | 0.07 | 0.968 | Br 74% |
| 119 | 3.94 to 3.99 | 0.79 | 0.08 | 0.967 | Br 63% |
| 120 | 4.05 to 4.08 | 1.01 | 0.04 | 0.965 | Cl 65% |
| 121 | 4.12 to 4.17 | 0.87 | 0.08 | 0.964 | Br 49% |
| 122 | 4.15 to 4.25 | 1.05 | 0.07 | 0.963 | Br 60% |
| 123 | 4.18 to 4.29 | 0.78 | 0.08 | 0.963 | Br 48% |
| 124 | 4.31 to 4.37 | 1.27 | 0.04 | 0.961 | Br 48% |
| 125 | 4.42 to 4.49 | 0.93 | 0.05 | 0.959 | Br 72% |
| 126 | 4.50 to 4.60 | 0.84 | 0.02 | 0.957 | Br 67% |
| 127 | 4.75 to 4.80 | 0.57 | 0.05 | 0.953 | Cl 59% |
| 128 | 4.88 to 4.92 | 0.67 | 0.03 | 0.950 | Cl 81% |
| 129 | 4.94 to 5.15 | −0.15 | 0.30 | 0.947 | Fe 58% |
| 130 | 5.15 to 5.19 | 0.59 | 0.31 | 0.945 | Br 85% |
| 131 | 5.56 to 5.63 | 0.70 | 0.05 | 0.936 | Fe 43% |
| 132 | 5.68 to 5.75 | 0.43 | 0.09 | 0.933 | Br 48% |
| 133 | 5.74 to 5.80 | 0.36 | 0.11 | 0.932 | Fe 42% |
| 134 | 5.80 to 5.87 | 0.41 | 0.09 | 0.930 | Br 39% |
| 135 | 5.87 to 6.01 | 0.34 | 0.10 | 0.929 | Fe 41% |
| 136 | 6.63 to 6.80 | 1.26 | 0.02 | 0.910 | Fe 68% |
| 137 | 6.95 to 7.04 | −0.19 | 0.02 | 0.902 | Cl 57% |
| 138 | 7.21 to 7.37 | 0.47 | 0.03 | 0.894 | Sc 79% |
| 139 | 7.37 to 7.55 | 0.66 | 0.07 | 0.889 | Sc 78% |
| 140 | 7.46 to 7.64 | 0.73 | 0.07 | 0.886 | Sc 75% |
| 141 | 7.74 to 8.00 | 0.79 | 0.03 | 0.878 | Sc 76% |
| 142 | 8.09 to 8.26 | 0.81 | 0.05 | 0.870 | Cl 54% |
| 143 | 8.39 to 8.54 | 0.30 | 0.04 | 0.861 | Sc 52% |
| 144 | 8.66 to 8.79 | 0.43 | 0.02 | 0.852 | Sc 51% |

#### Expansion to first order

Warming at a fixed cell builds up a thermal pressure, positive in compression, whose slope with temperature is Σ c·γᵢ/V over the modes, where c is a mode's heat capacity. Letting the cell yield turns that into α = S·Σ c·γ/V. At 300 K, Cv = 2.9348 k per atom and V = 31.713 Å³ per atom, so Cv/V = 1.2777 MPa/K.

| Direction | γ, weighted by heat capacity | Thermal pressure's slope (MPa/K) | α (10⁻⁶/K) |
| --- | --- | --- | --- |
| xx | 1.213 | 1.550 | 30.15 |
| yy | 1.526 | 1.950 | 27.84 |
| zz | 1.242 | 1.587 | 36.98 |
| yz | 0.005 | 0.007 | 16.47 |
| xz | −0.119 | −0.152 | −17.20 |
| xy | −0.006 | −0.008 | −2.26 |

The first three add up to a volume coefficient of 95.0×10⁻⁶/K, and the shears are engineering strains. The tensor's principal values are 21.1, 27.9, 46.0×10⁻⁶/K. Zero-point motion alone swells the static cell by 0.48% in volume. The heat capacity at constant pressure adds T·V·α·C·α, which is 0.1119 k per atom at 300 K.

| T (K) | γ = αBV/Cv | α along a (10⁻⁶/K) | along b | along c | α volume | Volume over the static one (%) | Cp (J/(K mol of atoms)) |
| --- | --- | --- | --- | --- | --- | --- | --- |
| 30 | 1.481 | 16.37 | 16.57 | 12.47 | 50.37 | 0.545 | 10.815 |
| 40 | 1.436 | 19.89 | 19.48 | 17.17 | 62.05 | 0.601 | 13.762 |
| 50 | 1.398 | 22.37 | 21.38 | 20.49 | 70.09 | 0.668 | 15.990 |
| 75 | 1.334 | 25.92 | 24.08 | 25.17 | 81.41 | 0.859 | 19.537 |
| 100 | 1.297 | 27.64 | 25.47 | 27.36 | 86.84 | 1.070 | 21.501 |
| 125 | 1.275 | 28.57 | 26.29 | 28.51 | 89.81 | 1.291 | 22.689 |
| 150 | 1.262 | 29.12 | 26.80 | 29.19 | 91.59 | 1.518 | 23.463 |
| 200 | 1.247 | 29.71 | 27.38 | 29.90 | 93.50 | 1.981 | 24.396 |
| 250 | 1.239 | 29.99 | 27.68 | 30.25 | 94.45 | 2.451 | 24.949 |
| 300 | 1.235 | 30.15 | 27.85 | 30.44 | 94.98 | 2.925 | 25.332 |
| 350 | 1.232 | 30.25 | 27.95 | 30.56 | 95.30 | 3.401 | 25.631 |
| 400 | 1.230 | 30.32 | 28.02 | 30.63 | 95.51 | 3.878 | 25.883 |
| 450 | 1.229 | 30.36 | 28.07 | 30.68 | 95.66 | 4.356 | 26.107 |
| 500 | 1.228 | 30.39 | 28.11 | 30.72 | 95.77 | 4.834 | 26.312 |

Under 30 K the mesh is too coarse for the few modes that count. By 600 K the strain from warming has passed 1.7% in the mean or 3% in one direction, and a theory of first order gives no value.

#### The quasi-harmonic approximation over volume

At each of these volumes the cell's shape and the atoms were relaxed in the static potential, and the phonons were calculated again. Energies are in meV per atom, the static one being measured from the static minimum.

| Change (%) | Volume (Å³/atom) | Static energy | Static pressure (GPa) | Lowest mode (THz) | Mean (THz) | Phonons' free energy at 0 K | 300 K | 600 K | 900 K | In the fit |
| --- | --- | --- | --- | --- | --- | --- | --- | --- | --- | --- |
| −3.5 | 30.603 | 2.18 | 0.652 | 0.09i | 2.724 | 16.90 | −81.52 | −271.87 | −502.50 | yes |
| −2.0 | 31.078 | 0.69 | 0.353 | 0.12i | 2.679 | 16.62 | −83.17 | −275.14 | −507.38 | yes |
| −1.0 | 31.395 | 0.17 | 0.171 | 0.13i | 2.651 | 16.44 | −84.26 | −277.30 | −510.61 | yes |
| 0.0 | 31.713 | 0.00 | 0.000 | 0.14i | 2.624 | 16.28 | −85.31 | −279.36 | −513.68 | yes |
| 1.0 | 32.030 | 0.16 | −0.163 | 0.15i | 2.600 | 16.13 | −86.14 | −280.99 | −516.12 | yes |
| 2.0 | 32.347 | 0.64 | −0.316 | 0.15i | 2.582 | 16.02 | −86.71 | −282.11 | −517.80 | yes |
| 3.5 | 32.822 | 1.89 | −0.524 | 0.27i | 2.536 | 15.74 | −87.26 | −282.45 | −517.64 | no |
| 5.0 | 33.298 | 3.71 | −0.699 | 0.21i | 2.506 | 15.55 | −90.02 | −288.59 | −527.42 | no |
| 7.0 | 33.932 | 6.89 | −0.906 | 0.18i | 2.467 | 15.30 | −91.79 | −292.17 | −532.84 | no |
| 9.5 | 34.725 | 11.91 | −1.115 | 0.19i | 2.427 | 15.06 | −93.64 | −295.83 | −538.31 | no |

Modes that are imaginary or under 0.1 THz are left out of the sums, and take their entropy with them. So the fit uses the longest run of volumes round the static one in which a real lowest mode keeps a third of its frequency, the share that is left out changes by under 0.05%, the cell relaxed, and the results lie on smooth curves.

The static energy is fitted by a third-order Birch–Murnaghan curve, which gives the calculated pressures within 0.01 GPa, and the phonons' free energy by a parabola, which misses it at 300 K by at most 0.086 meV per atom. Their sum F is least at the equilibrium volume. There B = V·∂²F/∂V², α = (∂s/∂V)/B with s the entropy, and Cp = Cv + T·V·B·α².

| T (K) | Volume (Å³/atom) | B (GPa) | α volume (10⁻⁶/K) | The same to first order | Cp (J/(K mol of atoms)) |
| --- | --- | --- | --- | --- | --- |
| 0 | 31.8501 | 17.1 | 0.0 | 0.0 | 0.000 |
| 50 | 31.8981 | 17.4 | 55.1 | 70.1 | 16.008 |
| 75 | 31.9452 | 17.7 | 62.3 | 81.4 | 19.510 |
| 100 | 31.9962 | 18.0 | 64.1 | 86.8 | 21.423 |
| 125 | 32.0472 | 18.3 | 63.7 | 89.8 | 22.554 |
| 150 | 32.0978 | 18.6 | 62.4 | 91.6 | 23.268 |
| 200 | 32.1951 | 19.3 | 58.5 | 93.5 | 24.072 |
| 250 | 32.2862 | 20.0 | 54.3 | 94.4 | 24.484 |

By 300 K the least free energy has left the volumes in the fit, and no value is given.

#### Error bars

The first-order calculation was repeated with a supercell of 96 atoms, a mesh of 8×4×4 and strains of ±1.0%. Its lowest mode is 0.05 THz. At 300 K the two runs give the following.

| Run | α along a (10⁻⁶/K) | along b | along c | α volume | γ = αBV/Cv | Static B (GPa) | Cp (J/(K mol of atoms)) | Entropy (J/(K mol of atoms)) |
| --- | --- | --- | --- | --- | --- | --- | --- | --- |
| Main | 30.15 | 27.85 | 30.44 | 94.98 | 1.23 | 16.61 | 25.33 | 52.91 |
| Repeated | 29.21 | 21.17 | 39.67 | 91.31 | 1.19 | 16.71 | 25.27 | 53.03 |

The route over volume ends at 250 K, so the two theories' difference there is carried to 300 K in proportion to the temperature.

The potential was tested against r²SCAN+rVV10 (with parallel spins, and U = 2.50 eV on Fe, from the calculation of U) in a cell of 48 atoms of ordering F3-642, at rest and with every atom moved at random by about 0.06 Å along each axis, one way and then the opposite way. The part of the forces that changes sign is harmonic, and the part that keeps its sign is anharmonic.

| Part | DFT's rms force (eV/Å) | The potential's over DFT's, by least squares | Rms miss |
| --- | --- | --- | --- |
| Harmonic | 0.2165 | 0.99 | 6% |
| Anharmonic | 0.0377 | 0.98 | 7% |

Scaling each set of constants to match DFT gives a further row. The expansion goes as the cubic constants over the square of the harmonic ones, γ as their plain ratio, B as the harmonic ones, and the entropy as −1.5R times their logarithm.

| Value | Source | Arithmetic | Change |
| --- | --- | --- | --- |
| Volume expansion, first order (10⁻⁶/K) | supercell, mesh and strain | 91.31 − 94.98 | −3.67 |
| Volume expansion, first order (10⁻⁶/K) | the two theories | (54.33 − 94.45) × 300/250 | −48.14 |
| Volume expansion, first order (10⁻⁶/K) | the potential against DFT | 94.98 × (0.99²/0.98 − 1) | 0.01 |
| Grüneisen parameter, αBV/Cv | supercell, mesh and strain | 1.19 − 1.23 | −0.04 |
| Grüneisen parameter, αBV/Cv | the two theories | −48.14 × 0.0130, which is BV/Cv in 10⁶ K | −0.63 |
| Grüneisen parameter, αBV/Cv | the potential against DFT | 1.23 × (0.99/0.98 − 1) | 0.01 |
| Cp (J/(K mol of atoms)) | supercell, mesh and strain | 25.27 − 25.33 | −0.06 |
| Cp (J/(K mol of atoms)) | the expansion's bar | 2 × 48.28/94.98 × 0.93, which is Cp − Cv | 0.95 |
| Vibrational entropy (J/(K mol of atoms)) | supercell, mesh and strain | 53.03 − 52.91 | 0.12 |
| Vibrational entropy (J/(K mol of atoms)) | the potential against DFT | 1.5R × ln 0.99 | −0.13 |
| Static bulk modulus (GPa) | supercell, mesh and strain | 16.71 − 16.61 | 0.10 |
| Static bulk modulus (GPa) | the potential against DFT | 16.61 × (1/0.99 − 1) | 0.17 |

A value's bar is the root of the sum of the squares of its changes, and at least one in the last place that is printed.

### The polymorph's values

| At 300 K | Value | Error bar | The bar covers | Spread among orderings |
| --- | --- | --- | --- | --- |
| Volume expansion, first order (10⁻⁶/K) | 132.5 | ±35.8 | supercell, mesh and strain; the two theories; the potential against DFT | 19.8 |
| Grüneisen parameter, αBV/Cv | 1.71 | ±0.44 | supercell, mesh and strain; the two theories; the potential against DFT | 0.23 |
| Cp (J/(K mol of atoms)) | 26.21 | ±0.86 | supercell, mesh and strain; the expansion's bar | 0.46 |
| Vibrational entropy (J/(K mol of atoms)) | 52.82 | ±0.43 | supercell, mesh and strain; the potential against DFT | 0.07 |
| Static bulk modulus (GPa) | 16.6 | ±0.6 | supercell, mesh and strain; the potential against DFT | 0.4 |
| Cp (J/(g K)) | 0.227 | ±0.007 | supercell, mesh and strain; the expansion's bar | 0.004 |
| Debye temperature of the hot limit, from the mean square frequency (K) | 200 | not calculated | nothing | 0 |

The linear expansion of ordering F3-166 at 300 K, to first order and in 10⁻⁶/K, is:

| Run | Along a | Along b | Along c | Least principal value | Middle | Greatest |
| --- | --- | --- | --- | --- | --- | --- |
| Main | 91.4 | −12.7 | 34.9 | −25.9 | 64.7 | 105.9 |
| Repeated with other settings | 78.0 | 2.4 | 22.3 | −13.2 | 43.7 | 96.5 |

As a test, six supercells were drawn from the harmonic phonons' own distribution of displacements, with zero-point motion. This is the rms force that the harmonic constants miss in them, as a share of the whole, at the first of 100, 300 and 600 K where it passes 40%. A large share need not shift an element's mean frequency much.

| T (K) | All atoms of ordering F3-166 | Cl | Br | Fe | Sc | Tl |
| --- | --- | --- | --- | --- | --- | --- |
| 300 | 41% | 39% | 40% | 38% | 27% | 50% |

| T (K) | All atoms of ordering F3-1 | Cl | Sc | Fe | Br | Tl |
| --- | --- | --- | --- | --- | --- | --- |
| 300 | 40% | 35% | 32% | 39% | 39% | 49% |

| T (K) | All atoms of ordering F3-642 | Cl | Sc | Fe | Br | Tl |
| --- | --- | --- | --- | --- | --- | --- |
| 300 | 39% | 36% | 27% | 35% | 39% | 49% |
| 600 | 63% | 59% | 37% | 51% | 61% | 74% |

Each error bar is the weighted mean of the orderings' own. No bar covers anharmonicity beyond the quasi-harmonic level or the functional's error. The test against DFT enters only as overall ratios of the forces in a fixed cell, and strains nothing, so the potential's error can be far over these bars, most of all in the bulk modulus. Even at 100 K the two routes give 135.4 and 84.1 × 10⁻⁶/K for ordering F3-166, so their difference may be partly numerical. Cp's spread comes largely from ordering F3-166, which has imaginary modes, at 26.50 J/(K mol of atoms). Without it the mean Cp is 25.48, and the mean first-order expansion 100.8 × 10⁻⁶/K. With the force constants interpolated between the supercell's own wave vectors, ordering F3-166 has imaginary modes down to 0.15i THz, which are left out of any sum that meets them. At q = (−1/8, −1/8, 3/8) in the conventional cell's reciprocal axes, interpolation gives 0.15i THz, and a supercell that holds that wave vector gives 0.27 THz. So that mode is an artefact of the interpolation. The potential has no spins, so magnetic order, its heat capacity and its coupling to the lattice are left out. With the force constants interpolated between the supercell's own wave vectors, ordering F3-1 has imaginary modes down to 0.16i THz, which are left out of any sum that meets them. At q = (1/6, 1/6, 1/3) in the conventional cell's reciprocal axes, interpolation gives 0.16i THz, and a supercell that holds that wave vector gives 0.28 THz. So that mode is an artefact of the interpolation. With the force constants interpolated between the supercell's own wave vectors, ordering F3-642 has imaginary modes down to 0.15i THz, which are left out of any sum that meets them. At q = (−1/7, −1/7, 2/7) in the conventional cell's reciprocal axes, interpolation gives 0.15i THz, and a supercell that holds that wave vector gives 0.23 THz. So that mode is an artefact of the interpolation. In ordering F3-166 41% of the rms force at 300 K isn't harmonic, so its values at that temperature and above are rough. In ordering F3-1 40% of the rms force at 300 K isn't harmonic, so its values at that temperature and above are rough. In ordering F3-642 63% of the rms force at 600 K isn't harmonic, so its values at that temperature and above are rough. For Tl in ordering F3-642 49% of the rms force isn't harmonic at 300 K, so that element's motion is rough from there. No separate long-range electric term is added to the phonons, so the splitting of longitudinal from transverse optical modes is missing at Γ and rough near it. Values above room temperature assume that the phase survives.

## Inelastic neutron scattering of polymorph F3

The phonons here are calculated in the learned interatomic potential that was used for the structure search.

A neutron that creates a phonon loses that phonon's energy, so the scattering at each momentum transfer Q maps the spectrum. For one mode of angular frequency ω and eigenvector e, the strength is |Σ b·exp(−Q·U·Q/2)·(Q·e)/√m|²·(n + 1)·ħ/(2ω). Σ runs over the primitive cell's N atoms, b is the natural element's coherent scattering length in pymatgen's table, U the atom's mean square displacement, m its mass and n the mode's occupation. The dynamical matrix is taken at Q with the atoms' positions in its phases, so e already holds the phase factor through which the atoms interfere. S(Q, E) is the sum of the strengths in an energy bin, averaged over the directions of Q, and divided by N and by the bin's width. Modes under 0.1 THz are left out.

Polymorph F3 is an ensemble of orderings. This covers ordering F3-166 (P1, 48 atoms), ordering F3-1 (P-1, 48 atoms) and ordering F3-642 (P1, 48 atoms), which stand for 71%, 16% and 11% of its weight at 300 K, each for itself and for any uncalculated orderings that are assigned to it.

### Ordering F3-166

The phonons are the learned potential's, from a supercell of 240 atoms. In each of 40 shells of Q, 0.25 1/Å thick, 100 vectors were drawn at random. The table gives S(Q, E) in thousandths of fm² per meV and atom, averaged over ranges of Q in 1/Å. Empty rows are skipped. Below the optical modes the scattering comes from few of the vectors, and is the least sure. Warming fills the low modes, but its thermal factor also weakens every one-phonon line, so the warm spectrum can lie under the cold one at high energies.

| Energy (meV) | 20 K, Q 0 to 2 | 20 K, Q 2 to 4 | 20 K, Q 4 to 6 | 20 K, Q 6 to 8 | 20 K, Q 8 to 10 | 300 K, Q 2 to 10 |
| --- | --- | --- | --- | --- | --- | --- |
| 0.0 to 1.0 | 8.3 | 76.4 | 182.2 | 306.8 | 360.4 | 823.7 |
| 1.0 to 1.9 | 11.1 | 151.3 | 384.8 | 709.9 | 1061.4 | 1421.8 |
| 1.9 to 2.9 | 23.6 | 246.0 | 644.7 | 1132.9 | 1607.2 | 1643.5 |
| 2.9 to 3.8 | 28.5 | 268.2 | 674.2 | 1204.9 | 1762.9 | 1500.0 |
| 3.8 to 4.8 | 22.7 | 208.5 | 546.6 | 971.6 | 1392.7 | 1110.5 |
| 4.8 to 5.8 | 15.7 | 135.0 | 327.8 | 601.6 | 847.5 | 611.6 |
| 5.8 to 6.7 | 15.6 | 116.5 | 283.2 | 497.8 | 739.3 | 447.3 |
| 6.7 to 7.7 | 14.4 | 102.9 | 253.0 | 449.5 | 648.0 | 376.2 |
| 7.7 to 8.6 | 12.5 | 91.7 | 221.4 | 383.3 | 555.7 | 318.5 |
| 8.6 to 9.6 | 12.7 | 87.8 | 226.3 | 382.3 | 536.4 | 284.3 |
| 9.6 to 10.5 | 6.0 | 39.4 | 99.5 | 176.0 | 251.5 | 121.4 |
| 10.5 to 11.5 | 9.7 | 67.6 | 172.7 | 301.6 | 435.1 | 198.8 |
| 11.5 to 12.5 | 7.3 | 50.7 | 126.1 | 233.6 | 335.1 | 141.3 |
| 12.5 to 13.4 | 6.8 | 50.9 | 133.1 | 228.3 | 333.0 | 140.2 |
| 13.4 to 14.4 | 4.2 | 36.4 | 92.1 | 156.7 | 235.8 | 95.9 |
| 14.4 to 15.3 | 5.3 | 43.6 | 107.8 | 182.5 | 261.2 | 103.9 |
| 15.3 to 16.3 | 4.6 | 37.9 | 97.1 | 165.0 | 246.3 | 89.8 |
| 16.3 to 17.3 | 5.4 | 45.9 | 113.1 | 196.2 | 272.1 | 107.8 |
| 17.3 to 18.2 | 4.1 | 29.5 | 70.8 | 123.9 | 188.8 | 68.5 |
| 18.2 to 19.2 | 4.4 | 27.5 | 72.0 | 122.9 | 181.3 | 63.5 |
| 19.2 to 20.1 | 2.4 | 15.0 | 35.5 | 64.7 | 90.3 | 29.7 |
| 20.1 to 21.1 | 1.5 | 6.7 | 16.3 | 29.5 | 42.8 | 15.3 |
| 21.1 to 22.0 | 2.6 | 13.9 | 38.0 | 73.6 | 108.6 | 35.1 |
| 22.0 to 23.0 | 1.9 | 15.8 | 42.3 | 72.5 | 110.0 | 37.8 |
| 23.0 to 24.0 | 1.5 | 9.1 | 21.0 | 38.6 | 58.0 | 17.6 |
| 24.0 to 24.9 | 2.2 | 10.6 | 29.2 | 54.0 | 87.4 | 25.9 |
| 24.9 to 25.9 | 0.3 | 2.2 | 4.7 | 9.7 | 13.0 | 4.5 |
| 26.8 to 27.8 | 1.5 | 6.3 | 17.2 | 35.0 | 49.0 | 15.5 |
| 28.8 to 29.7 | 3.9 | 24.2 | 61.2 | 115.3 | 170.6 | 51.9 |
| 29.7 to 30.7 | 1.2 | 7.2 | 17.2 | 25.0 | 43.5 | 14.3 |
| 30.7 to 31.6 | 3.4 | 17.3 | 48.0 | 85.3 | 126.3 | 41.0 |
| 31.6 to 32.6 | 0.6 | 3.1 | 8.0 | 15.9 | 27.2 | 7.7 |
| 32.6 to 33.5 | 1.6 | 8.2 | 22.9 | 41.5 | 60.1 | 19.5 |
| 33.5 to 34.5 | 2.1 | 7.8 | 23.4 | 39.5 | 61.8 | 15.1 |
| 34.5 to 35.5 | 0.2 | 0.8 | 2.4 | 5.7 | 7.4 | 2.1 |
| 35.5 to 36.4 | 2.2 | 8.5 | 24.3 | 49.0 | 66.8 | 19.3 |
| 36.4 to 37.4 | 2.7 | 9.9 | 27.3 | 54.6 | 82.5 | 22.0 |

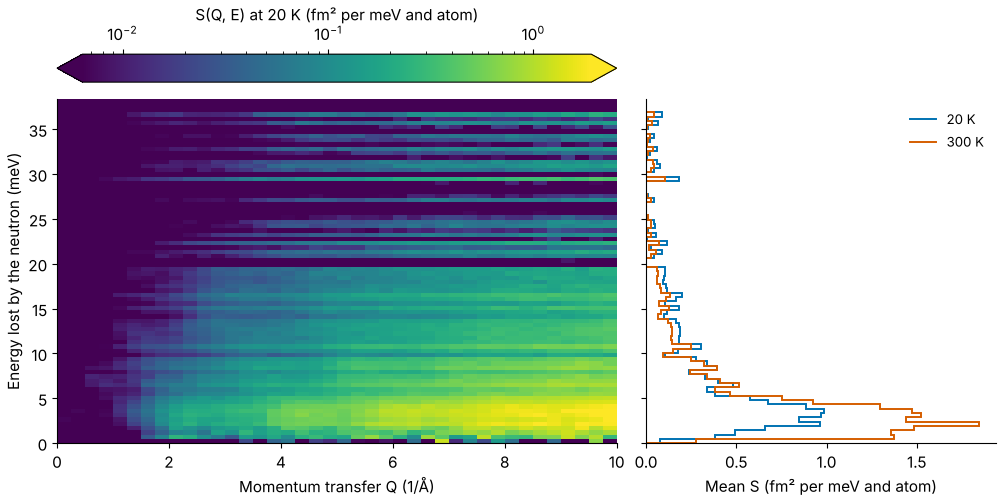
The coherent one-phonon scattering by a powder of ordering F3-166 at 20 K (left, on a logarithmic scale), and its mean over Q from 2 to 10 1/Å at two temperatures (right). The speckle comes from sampling 100 vectors in each shell of Q.

These are the peaks of the mean spectrum at 20 K. A peak is a bin, 0.48 meV wide, that stands over three combined standard errors above the dip between it and any higher one. The search starts after the first bin that lies wholly above 0.1 THz, and at most the ten highest are listed.

| Energy (meV) | THz | S (fm² per meV and atom) | Standard error of S over ten batches of directions |
| --- | --- | --- | --- |
| 2.2 | 0.52 | 0.9665 | ±0.0185 |
| 3.6 | 0.87 | 0.9874 | ±0.0086 |
| 6.5 | 1.56 | 0.4793 | ±0.0049 |
| 8.4 | 2.03 | 0.3904 | ±0.0041 |
| 10.8 | 2.61 | 0.3032 | ±0.0032 |
| 15.1 | 3.65 | 0.1815 | ±0.0018 |
| 16.5 | 4.00 | 0.1977 | ±0.0030 |
| 18.9 | 4.58 | 0.1048 | ±0.0024 |
| 22.3 | 5.39 | 0.1176 | ±0.0025 |
| 29.5 | 7.13 | 0.1836 | ±0.0024 |

### Ordering F3-1

The phonons are the learned potential's, from a supercell of 240 atoms. In each of 40 shells of Q, 0.25 1/Å thick, 100 vectors were drawn at random. The table gives S(Q, E) in thousandths of fm² per meV and atom, averaged over ranges of Q in 1/Å. Empty rows are skipped. Below the optical modes the scattering comes from few of the vectors, and is the least sure. Warming fills the low modes, but its thermal factor also weakens every one-phonon line, so the warm spectrum can lie under the cold one at high energies.

| Energy (meV) | 20 K, Q 0 to 2 | 20 K, Q 2 to 4 | 20 K, Q 4 to 6 | 20 K, Q 6 to 8 | 20 K, Q 8 to 10 | 300 K, Q 2 to 10 |
| --- | --- | --- | --- | --- | --- | --- |
| 0.0 to 1.1 | 7.6 | 101.3 | 197.6 | 235.9 | 394.7 | 852.6 |
| 1.1 to 2.1 | 10.6 | 131.8 | 364.6 | 665.3 | 962.3 | 1283.7 |
| 2.1 to 3.2 | 23.2 | 236.1 | 606.7 | 1066.4 | 1576.0 | 1544.2 |
| 3.2 to 4.2 | 29.4 | 277.7 | 708.2 | 1264.8 | 1837.4 | 1529.1 |
| 4.2 to 5.3 | 20.4 | 177.4 | 443.4 | 792.1 | 1111.6 | 860.3 |
| 5.3 to 6.4 | 12.7 | 99.3 | 253.3 | 450.8 | 647.2 | 423.1 |
| 6.4 to 7.4 | 15.9 | 120.3 | 285.3 | 516.2 | 759.1 | 444.3 |
| 7.4 to 8.5 | 14.0 | 97.9 | 251.1 | 421.1 | 597.0 | 348.6 |
| 8.5 to 9.6 | 12.2 | 83.8 | 209.0 | 368.4 | 515.7 | 271.1 |
| 9.6 to 10.6 | 6.8 | 43.9 | 116.6 | 204.7 | 288.8 | 143.4 |
| 10.6 to 11.7 | 7.4 | 50.1 | 124.5 | 213.7 | 320.4 | 141.2 |
| 11.7 to 12.7 | 6.7 | 45.5 | 114.6 | 203.8 | 300.2 | 123.3 |
| 12.7 to 13.8 | 5.2 | 36.4 | 96.2 | 168.1 | 230.3 | 101.3 |
| 13.8 to 14.9 | 6.9 | 53.4 | 134.5 | 232.1 | 347.5 | 130.7 |
| 14.9 to 15.9 | 4.8 | 48.7 | 118.8 | 196.7 | 299.1 | 113.1 |
| 15.9 to 17.0 | 5.4 | 52.7 | 131.1 | 231.8 | 325.0 | 128.5 |
| 17.0 to 18.1 | 5.9 | 40.9 | 95.5 | 174.4 | 244.4 | 91.4 |
| 18.1 to 19.1 | 5.1 | 32.8 | 88.5 | 149.4 | 218.4 | 76.5 |
| 19.1 to 20.2 | 0.7 | 5.6 | 13.8 | 25.2 | 38.2 | 12.7 |
| 20.2 to 21.2 | 0.6 | 3.0 | 8.5 | 15.1 | 24.1 | 7.3 |
| 21.2 to 22.3 | 2.1 | 9.9 | 25.6 | 50.6 | 75.4 | 24.8 |
| 22.3 to 23.4 | 2.1 | 9.6 | 24.7 | 49.0 | 69.2 | 23.3 |
| 23.4 to 24.4 | 0.9 | 4.0 | 12.3 | 21.3 | 34.4 | 11.1 |
| 24.4 to 25.5 | 2.1 | 9.3 | 25.1 | 49.0 | 69.9 | 22.9 |
| 25.5 to 26.5 | 0.9 | 3.9 | 10.0 | 21.7 | 31.6 | 9.8 |
| 26.5 to 27.6 | 1.0 | 4.0 | 12.8 | 23.5 | 37.3 | 11.2 |
| 27.6 to 28.7 | 1.1 | 5.7 | 14.2 | 24.8 | 35.3 | 11.4 |
| 28.7 to 29.7 | 3.5 | 23.1 | 59.8 | 103.0 | 155.7 | 47.6 |
| 29.7 to 30.8 | 1.2 | 6.0 | 16.9 | 33.8 | 46.7 | 15.3 |
| 30.8 to 31.9 | 3.7 | 20.7 | 52.7 | 95.8 | 146.2 | 41.5 |
| 31.9 to 32.9 | 1.6 | 9.8 | 24.8 | 41.0 | 61.0 | 17.5 |
| 36.1 to 37.2 | 2.5 | 8.8 | 24.3 | 49.0 | 74.9 | 19.3 |
| 40.4 to 41.4 | 2.3 | 7.9 | 23.8 | 44.2 | 70.6 | 15.0 |

These are the peaks of the mean spectrum at 20 K. A peak is a bin, 0.53 meV wide, that stands over three combined standard errors above the dip between it and any higher one. The search starts after the first bin that lies wholly above 0.1 THz, and at most the ten highest are listed.

| Energy (meV) | THz | S (fm² per meV and atom) | Standard error of S over ten batches of directions |
| --- | --- | --- | --- |
| 4.0 | 0.96 | 1.0476 | ±0.0075 |
| 6.6 | 1.60 | 0.4722 | ±0.0065 |
| 8.2 | 1.99 | 0.4045 | ±0.0075 |
| 10.4 | 2.50 | 0.2110 | ±0.0028 |
| 12.5 | 3.02 | 0.1765 | ±0.0026 |
| 14.1 | 3.40 | 0.2018 | ±0.0026 |
| 16.2 | 3.92 | 0.2174 | ±0.0047 |
| 17.8 | 4.30 | 0.1755 | ±0.0043 |
| 29.5 | 7.12 | 0.1020 | ±0.0023 |
| 31.6 | 7.64 | 0.0791 | ±0.0022 |

### Ordering F3-642

The phonons are the learned potential's, from a supercell of 240 atoms. In each of 40 shells of Q, 0.25 1/Å thick, 100 vectors were drawn at random. The table gives S(Q, E) in thousandths of fm² per meV and atom, averaged over ranges of Q in 1/Å. Empty rows are skipped. Below the optical modes the scattering comes from few of the vectors, and is the least sure. Warming fills the low modes, but its thermal factor also weakens every one-phonon line, so the warm spectrum can lie under the cold one at high energies.

| Energy (meV) | 20 K, Q 0 to 2 | 20 K, Q 2 to 4 | 20 K, Q 4 to 6 | 20 K, Q 6 to 8 | 20 K, Q 8 to 10 | 300 K, Q 2 to 10 |
| --- | --- | --- | --- | --- | --- | --- |
| 0.0 to 0.9 | 5.7 | 101.6 | 288.6 | 292.8 | 578.3 | 1031.6 |
| 0.9 to 1.9 | 12.4 | 173.3 | 389.1 | 725.4 | 1124.8 | 1473.2 |
| 1.9 to 2.8 | 21.9 | 237.4 | 622.6 | 1056.2 | 1620.2 | 1596.3 |
| 2.8 to 3.8 | 29.1 | 270.8 | 722.1 | 1215.7 | 1841.6 | 1519.3 |
| 3.8 to 4.7 | 24.4 | 214.8 | 544.1 | 994.3 | 1470.2 | 1122.1 |
| 4.7 to 5.7 | 16.9 | 142.2 | 355.6 | 629.5 | 904.9 | 651.2 |
| 5.7 to 6.6 | 15.1 | 112.5 | 272.1 | 483.8 | 698.2 | 431.4 |
| 6.6 to 7.6 | 15.6 | 110.4 | 274.9 | 481.1 | 691.3 | 395.7 |
| 7.6 to 8.5 | 13.0 | 92.5 | 226.5 | 402.4 | 565.7 | 321.3 |
| 8.5 to 9.5 | 11.4 | 77.6 | 194.0 | 336.5 | 484.6 | 241.7 |
| 9.5 to 10.4 | 9.0 | 63.4 | 156.4 | 272.2 | 391.4 | 186.1 |
| 10.4 to 11.3 | 5.9 | 43.7 | 110.6 | 186.0 | 280.6 | 123.7 |
| 11.3 to 12.3 | 7.9 | 53.8 | 134.2 | 246.5 | 339.3 | 148.6 |
| 12.3 to 13.2 | 6.2 | 46.4 | 114.8 | 215.4 | 296.3 | 124.6 |
| 13.2 to 14.2 | 5.4 | 48.8 | 120.0 | 217.6 | 324.9 | 128.9 |
| 14.2 to 15.1 | 6.6 | 52.2 | 133.0 | 226.1 | 337.9 | 124.1 |
| 15.1 to 16.1 | 4.3 | 35.1 | 84.1 | 150.2 | 213.5 | 75.1 |
| 16.1 to 17.0 | 5.0 | 35.2 | 90.0 | 150.0 | 218.4 | 78.0 |
| 17.0 to 18.0 | 6.0 | 44.4 | 111.6 | 194.1 | 282.5 | 96.7 |
| 18.0 to 18.9 | 2.2 | 20.9 | 48.6 | 85.8 | 120.9 | 46.6 |
| 18.9 to 19.8 | 1.9 | 15.2 | 38.2 | 66.1 | 96.9 | 30.5 |
| 19.8 to 20.8 | 3.3 | 17.4 | 44.1 | 79.3 | 106.5 | 32.8 |
| 20.8 to 21.7 | 1.8 | 9.5 | 24.9 | 46.0 | 74.1 | 22.9 |
| 22.7 to 23.6 | 1.6 | 9.7 | 26.3 | 43.5 | 66.2 | 20.8 |
| 23.6 to 24.6 | 4.8 | 31.6 | 76.8 | 137.7 | 208.3 | 67.2 |
| 24.6 to 25.5 | 0.3 | 1.9 | 3.0 | 8.6 | 12.4 | 3.6 |
| 26.5 to 27.4 | 0.0 | 0.0 | 0.1 | 0.1 | 0.1 | 0.0 |
| 27.4 to 28.4 | 1.5 | 6.7 | 17.9 | 35.5 | 49.7 | 15.2 |
| 28.4 to 29.3 | 2.1 | 8.6 | 26.2 | 45.4 | 65.5 | 16.5 |
| 29.3 to 30.2 | 1.7 | 8.4 | 21.9 | 44.8 | 67.5 | 20.2 |
| 30.2 to 31.2 | 3.6 | 18.2 | 51.0 | 93.2 | 135.2 | 43.9 |
| 31.2 to 32.1 | 1.6 | 8.7 | 24.4 | 47.3 | 70.0 | 21.7 |
| 32.1 to 33.1 | 2.0 | 10.9 | 28.6 | 49.9 | 81.9 | 24.9 |
| 33.1 to 34.0 | 2.0 | 7.9 | 22.9 | 44.7 | 56.5 | 14.9 |
| 34.0 to 35.0 | 1.9 | 6.8 | 20.2 | 39.5 | 52.8 | 14.9 |
| 35.0 to 35.9 | 1.1 | 5.4 | 13.7 | 21.4 | 36.1 | 9.6 |
| 35.9 to 36.9 | 2.2 | 8.6 | 27.2 | 44.6 | 65.3 | 17.9 |

These are the peaks of the mean spectrum at 20 K. A peak is a bin, 0.47 meV wide, that stands over three combined standard errors above the dip between it and any higher one. The search starts after the first bin that lies wholly above 0.1 THz, and at most the ten highest are listed.

| Energy (meV) | THz | S (fm² per meV and atom) | Standard error of S over ten batches of directions |
| --- | --- | --- | --- |
| 2.1 | 0.51 | 0.9404 | ±0.0147 |
| 3.5 | 0.86 | 1.0291 | ±0.0132 |
| 6.4 | 1.54 | 0.4928 | ±0.0060 |
| 8.3 | 2.00 | 0.3860 | ±0.0059 |
| 10.2 | 2.46 | 0.2286 | ±0.0033 |
| 11.6 | 2.80 | 0.2324 | ±0.0036 |
| 12.5 | 3.03 | 0.1948 | ±0.0031 |
| 13.5 | 3.26 | 0.2113 | ±0.0029 |
| 14.9 | 3.60 | 0.2180 | ±0.0030 |
| 17.2 | 4.17 | 0.1879 | ±0.0017 |

### Limits

As a test, six supercells were drawn from the harmonic phonons' own distribution of displacements, with zero-point motion. This is the rms force that the harmonic constants miss in them, as a share of the whole, at the first of 100, 300 and 600 K where it passes 40%. A large share need not shift an element's mean frequency much.

| T (K) | All atoms of ordering F3-166 | Cl | Br | Fe | Sc | Tl |
| --- | --- | --- | --- | --- | --- | --- |
| 300 | 41% | 39% | 40% | 38% | 27% | 50% |

| T (K) | All atoms of ordering F3-1 | Cl | Sc | Fe | Br | Tl |
| --- | --- | --- | --- | --- | --- | --- |
| 300 | 40% | 35% | 32% | 39% | 39% | 49% |

| T (K) | All atoms of ordering F3-642 | Cl | Sc | Fe | Br | Tl |
| --- | --- | --- | --- | --- | --- | --- |
| 300 | 39% | 36% | 27% | 35% | 39% | 49% |
| 600 | 63% | 59% | 37% | 51% | 61% | 74% |

The bars cover the sampling alone. Incoherent scattering, absorption, scattering by several phonons and the modes' widths are left out, as is which Q and E an instrument can reach. With the force constants interpolated between the supercell's own wave vectors, ordering F3-166 has imaginary modes down to 0.15i THz, which are left out of any sum that meets them. At q = (−1/8, −1/8, 3/8) in the conventional cell's reciprocal axes, interpolation gives 0.15i THz, and a supercell that holds that wave vector gives 0.27 THz. So that mode is an artefact of the interpolation. With the force constants interpolated between the supercell's own wave vectors, ordering F3-1 has imaginary modes down to 0.16i THz, which are left out of any sum that meets them. At q = (1/6, 1/6, 1/3) in the conventional cell's reciprocal axes, interpolation gives 0.16i THz, and a supercell that holds that wave vector gives 0.28 THz. So that mode is an artefact of the interpolation. With the force constants interpolated between the supercell's own wave vectors, ordering F3-642 has imaginary modes down to 0.15i THz, which are left out of any sum that meets them. At q = (−1/7, −1/7, 2/7) in the conventional cell's reciprocal axes, interpolation gives 0.15i THz, and a supercell that holds that wave vector gives 0.23 THz. So that mode is an artefact of the interpolation. In ordering F3-166 41% of the rms force at 300 K isn't harmonic, so its values at that temperature and above are rough. In ordering F3-1 40% of the rms force at 300 K isn't harmonic, so its values at that temperature and above are rough. In ordering F3-642 63% of the rms force at 600 K isn't harmonic, so its values at that temperature and above are rough. For Tl in ordering F3-642 49% of the rms force isn't harmonic at 300 K, so that element's motion is rough from there. No separate long-range electric term is added to the phonons, so the splitting of longitudinal from transverse optical modes is missing at Γ and rough near it. The potential has no spins, and magnetic scattering is left out.

## Powder patterns and thermal motion of polymorph F3

DFT here is VASP in r²SCAN+rVV10.

The phonons here are calculated in the learned interatomic potential that was used for the structure search.

A powder pattern is how a laboratory would recognise the phase. The lines' places follow from the cell by Bragg's law, λ = 2d sin θ, and their strengths from the structure factor F = Σ f·exp(−2π² g·U·g)·exp(2πi g·r), summed over the atoms. Here g is the reciprocal vector of length 1/d, r an atom's place, U its tensor of mean square displacements, and f its scattering strength. For X-rays f starts at the atomic number and falls with sin θ/λ, and for neutrons it's a fixed length, which doesn't grow with the atomic number. Both come from standard tables for neutral, natural atoms. The wavelength is set to λ = 1.5406 Å (copper Kα₁) throughout.

Polymorph F3 is an ensemble of orderings. Patterns were simulated for ordering F3-166 (P1, 48 atoms), ordering F3-1 (P-1, 48 atoms) and ordering F3-642 (P1, 48 atoms), which stand for 71%, 16% and 11% of its weight at 300 K, each for itself and for any uncalculated orderings that are assigned to it. The drawn pattern is their sum with those weights. Each is a periodic ordering, so disorder within a crystal isn't included.

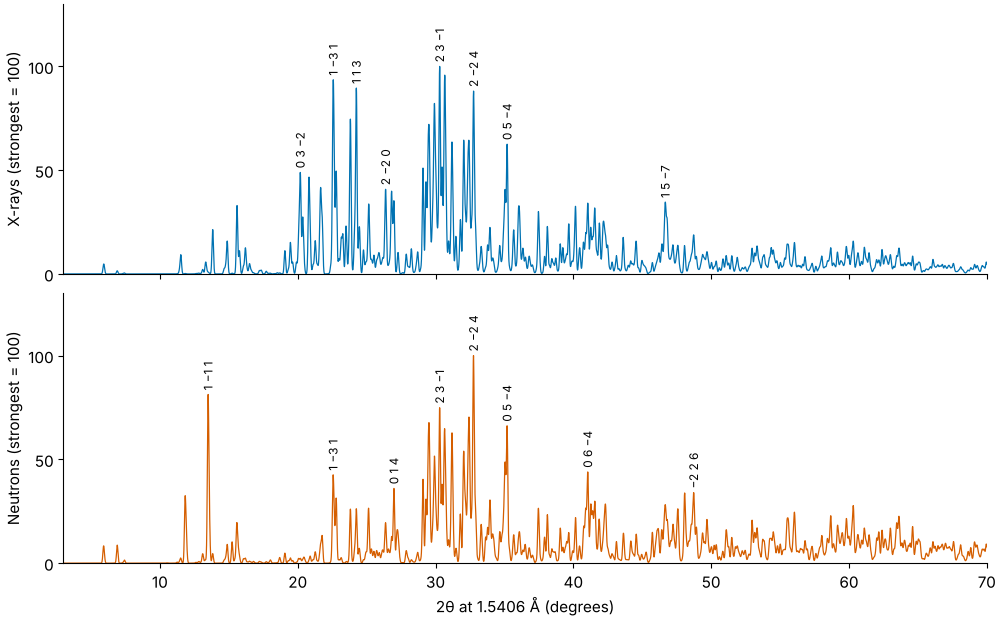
The calculated powder pattern of ordering F3-166, ordering F3-1 and ordering F3-642, added by their weights as separate crystallites, for X-rays (top) and neutrons (bottom). Lines are given a full width of 0.12°, and some strong peaks are labelled, in the conventional cell of ordering F3-166, by the reflection that adds the most at their top.

### Ordering F3-166

DFT's static cell, in P1, has a = 7.649, b = 13.634 and c = 15.707 Å, with α = 111.1°, β = 90.6° and γ = 90.0°. The thermal strain comes from the learned potential's phonons in twelve strained cells. To first order it is the elastic compliance times Σ E·γ/V, where E is a mode's energy with its zero-point part, γ its Grüneisen tensor and V the volume. At 300 K that gives 2.78%, −0.36% and 1.08% along a, b and c. The cell then has a = 7.861, b = 13.584 and c = 15.875 Å, with α = 109.6°, β = 90.8° and γ = 90.6°, which is 4.5% larger in volume. The fractional coordinates are left as DFT's.

#### Thermal motion

An atom of mass m has U = Σ E·e·e*/(m·ω²), averaged over the mesh's wave vectors and summed over the branches, where E is a mode's energy with its zero-point part and e the atom's part of its eigenvector. These come from the learned potential's harmonic phonons, on a mesh of 10×6×6. A finite mesh misses a little of the longest waves' motion. At 300 K the distinct sites have the following, in Å², with B = 8π²U for the mean.

| Element and Wyckoff letter | x | y | z | Least U | Middle | Greatest | Mean U | B |
| --- | --- | --- | --- | --- | --- | --- | --- | --- |
| Cl a | 0.6217 | 0.3886 | 0.3507 | 0.0220 | 0.0274 | 0.0293 | 0.0262 | 2.07 |
| Br a | 0.9670 | 0.1914 | 0.5875 | 0.0178 | 0.0254 | 0.0629 | 0.0353 | 2.79 |
| Cl a | 0.0304 | 0.8167 | 0.4172 | 0.0202 | 0.0277 | 0.0538 | 0.0339 | 2.68 |
| Cl a | 0.3695 | 0.6096 | 0.6494 | 0.0217 | 0.0264 | 0.0279 | 0.0253 | 2.00 |
| Fe a | 0.9995 | 0.9965 | 0.4993 | 0.0183 | 0.0248 | 0.0286 | 0.0239 | 1.89 |
| Sc a | 0.4897 | 0.4972 | 0.4992 | 0.0174 | 0.0181 | 0.0230 | 0.0195 | 1.54 |
| Fe a | 0.5024 | 0.9994 | 0.0001 | 0.0174 | 0.0223 | 0.0262 | 0.0220 | 1.73 |
| Sc a | 0.0015 | 0.5003 | 0.0004 | 0.0171 | 0.0194 | 0.0229 | 0.0198 | 1.56 |
| Br a | 0.3751 | 0.3073 | 0.7509 | 0.0263 | 0.0344 | 0.0370 | 0.0326 | 2.57 |
| Br a | 0.6303 | 0.6925 | 0.2491 | 0.0263 | 0.0342 | 0.0400 | 0.0335 | 2.64 |
| Br a | 0.7193 | 0.6506 | 0.5080 | 0.0172 | 0.0283 | 0.0463 | 0.0306 | 2.42 |
| Br a | 0.8657 | 0.3863 | 0.8380 | 0.0221 | 0.0245 | 0.0266 | 0.0244 | 1.93 |
| Br a | 0.1367 | 0.6143 | 0.1634 | 0.0228 | 0.0246 | 0.0271 | 0.0248 | 1.96 |
| Br a | 0.2018 | 0.0348 | 0.3838 | 0.0192 | 0.0436 | 0.0535 | 0.0388 | 3.06 |
| Br a | 0.2266 | 0.3488 | 0.9918 | 0.0185 | 0.0300 | 0.0442 | 0.0309 | 2.44 |
| Br a | 0.7969 | 0.9631 | 0.6152 | 0.0192 | 0.0449 | 0.0475 | 0.0372 | 2.94 |
| Br a | 0.7774 | 0.6516 | 0.0090 | 0.0185 | 0.0317 | 0.0499 | 0.0334 | 2.64 |
| Br a | 0.2407 | 0.9974 | 0.1052 | 0.0217 | 0.0277 | 0.0359 | 0.0284 | 2.25 |
| Br a | 0.7334 | 0.0036 | 0.3965 | 0.0226 | 0.0304 | 0.0362 | 0.0297 | 2.35 |
| Br a | 0.7627 | 0.0015 | 0.8949 | 0.0214 | 0.0274 | 0.0355 | 0.0281 | 2.22 |
| Br a | 0.2664 | 0.9967 | 0.6039 | 0.0225 | 0.0308 | 0.0346 | 0.0293 | 2.32 |
| Br a | 0.8794 | 0.6919 | 0.7468 | 0.0259 | 0.0326 | 0.0397 | 0.0327 | 2.58 |
| Br a | 0.1252 | 0.3068 | 0.2533 | 0.0262 | 0.0324 | 0.0442 | 0.0342 | 2.70 |
| Br a | 0.4615 | 0.8065 | 0.9099 | 0.0166 | 0.0250 | 0.0476 | 0.0297 | 2.35 |
| Br a | 0.5426 | 0.1924 | 0.0908 | 0.0168 | 0.0252 | 0.0481 | 0.0300 | 2.37 |
| Br a | 0.7092 | 0.9627 | 0.1143 | 0.0187 | 0.0415 | 0.0486 | 0.0363 | 2.86 |
| Cl a | 0.2783 | 0.3560 | 0.4911 | 0.0175 | 0.0331 | 0.0487 | 0.0331 | 2.61 |
| Br a | 0.2948 | 0.0361 | 0.8865 | 0.0182 | 0.0412 | 0.0455 | 0.0349 | 2.76 |
| Br a | 0.7823 | 0.4111 | 0.0782 | 0.0168 | 0.0302 | 0.0418 | 0.0296 | 2.34 |
| Br a | 0.2755 | 0.5889 | 0.4173 | 0.0186 | 0.0301 | 0.0386 | 0.0291 | 2.30 |
| Br a | 0.2203 | 0.5878 | 0.9212 | 0.0167 | 0.0310 | 0.0419 | 0.0299 | 2.36 |
| Br a | 0.7134 | 0.4125 | 0.5818 | 0.0184 | 0.0302 | 0.0385 | 0.0290 | 2.29 |
| Tl a | 0.5661 | 0.8322 | 0.7192 | 0.0280 | 0.0355 | 0.0557 | 0.0397 | 3.14 |
| Tl a | 0.0674 | 0.1609 | 0.7763 | 0.0269 | 0.0367 | 0.0589 | 0.0408 | 3.22 |
| Tl a | 0.4363 | 0.1646 | 0.2796 | 0.0281 | 0.0363 | 0.0810 | 0.0484 | 3.83 |
| Tl a | 0.9364 | 0.8398 | 0.2271 | 0.0288 | 0.0360 | 0.0632 | 0.0426 | 3.37 |
| Tl a | 0.4885 | 0.1855 | 0.5538 | 0.0335 | 0.0463 | 0.0768 | 0.0522 | 4.12 |
| Tl a | 0.5796 | 0.2337 | 0.8951 | 0.0277 | 0.0332 | 0.0444 | 0.0351 | 2.77 |
| Tl a | 0.4970 | 0.8187 | 0.4414 | 0.0324 | 0.0477 | 0.0759 | 0.0520 | 4.11 |
| Tl a | 0.4238 | 0.7655 | 0.1049 | 0.0273 | 0.0335 | 0.0447 | 0.0351 | 2.78 |
| Tl a | 0.0985 | 0.4582 | 0.6937 | 0.0261 | 0.0350 | 0.0427 | 0.0346 | 2.73 |
| Tl a | 0.5886 | 0.5463 | 0.7999 | 0.0274 | 0.0322 | 0.0385 | 0.0327 | 2.58 |
| Tl a | 0.8995 | 0.5383 | 0.3039 | 0.0270 | 0.0328 | 0.0505 | 0.0367 | 2.90 |
| Tl a | 0.4132 | 0.4536 | 0.2000 | 0.0279 | 0.0323 | 0.0389 | 0.0330 | 2.61 |
| Tl a | 0.0805 | 0.7630 | 0.6000 | 0.0289 | 0.0338 | 0.0436 | 0.0354 | 2.80 |
| Tl a | 0.0011 | 0.8187 | 0.9434 | 0.0302 | 0.0484 | 0.0645 | 0.0477 | 3.77 |
| Tl a | 0.9229 | 0.2399 | 0.4002 | 0.0285 | 0.0386 | 0.0488 | 0.0386 | 3.05 |
| Tl a | 0.0032 | 0.1801 | 0.0563 | 0.0303 | 0.0488 | 0.0627 | 0.0473 | 3.73 |

| T (K) | Mean U of Cl | Mean U of Br | Mean U of Fe | Mean U of Sc | Mean U of Tl |
| --- | --- | --- | --- | --- | --- |
| 0 | 0.0042 | 0.0031 | 0.0026 | 0.0025 | 0.0025 |
| 100 | 0.0108 | 0.0109 | 0.0082 | 0.0072 | 0.0138 |
| 200 | 0.0201 | 0.0210 | 0.0155 | 0.0133 | 0.0272 |
| 300 | 0.0296 | 0.0314 | 0.0229 | 0.0196 | 0.0408 |
| 400 | 0.0393 | 0.0417 | 0.0304 | 0.0260 | 0.0543 |
| 600 | 0.0587 | 0.0625 | 0.0455 | 0.0388 | 0.0814 |
| 900 | 0.0879 | 0.0936 | 0.0681 | 0.0581 | 0.1221 |

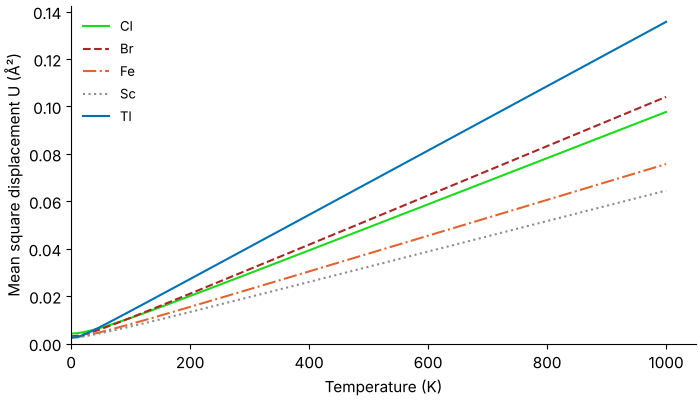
The harmonic mean square displacement along one direction in ordering F3-166, averaged over directions and over each element's atoms. What remains at 0 K is zero-point motion.

#### The strongest X-ray line, worked through

For 1 1 3, d = 3.6661 Å, so 2θ = 24.26° and sin θ/λ = 0.1364 per Å. Each element's sum is over its atoms in the calculated cell of 48, and holds their phases and thermal factors.

| Element | f (electrons) | Sum, real part | Imaginary part |
| --- | --- | --- | --- |
| Cl | 14.05 | 3.285 | 1.102 |
| Br | 30.76 | 4.313 | −1.026 |
| Fe | 22.32 | −1.925 | 0.024 |
| Sc | 17.09 | −1.935 | 0.076 |
| Tl | 74.02 | −11.828 | 0.004 |

Adding f times each sum gives |F| = 772.9 electrons. The line's strength is |F|² times the number of equivalent reflections, 2, times the Lorentz and polarisation factor (1 + cos²2θ)/(sin²θ·cos θ) = 42.4. Neutrons have the same form without the factor 1 + cos²2θ.

#### Lines

From 2θ = 3.1° to 70°, 739 distinct reflections reach 1% of the strongest for X-rays or for neutrons. These are the 150 strongest. Reflections that overlap are listed apart.

| h k l | d (Å) | 2θ (°) | Equivalents | X-ray F (electrons) | X-ray strength (strongest = 100) | Neutron F (fm) | Neutron strength (strongest = 100) |
| --- | --- | --- | --- | --- | --- | --- | --- |
| 0 0 1 | 14.9510 | 5.91 | 2 | 35.5 | 3.7 | 11.3 | 9.8 |
| 0 1 0 | 12.7942 | 6.90 | 2 | 29.1 | 1.8 | 14.4 | 11.8 |
| 0 1 −2 | 7.6743 | 11.52 | 2 | 118.5 | 10.8 | 10.1 | 2.1 |
| 0 0 2 | 7.4755 | 11.83 | 2 | 18.2 | 0.2 | 48.0 | 44.6 |
| 1 −1 1 | 6.5591 | 13.49 | 2 | 16.4 | 0.2 | 62.8 | 58.8 |
| 1 1 −1 | 6.5548 | 13.50 | 2 | 38.2 | 0.8 | 56.3 | 47.2 |
| 0 2 0 | 6.3971 | 13.83 | 2 | 194.1 | 20.1 | 19.1 | 5.2 |
| 0 2 −2 | 5.9462 | 14.89 | 2 | 207.7 | 19.8 | 33.0 | 13.4 |
| −1 1 1 | 5.8101 | 15.24 | 2 | 33.3 | 0.5 | 36.4 | 15.6 |
| 1 1 1 | 5.6848 | 15.58 | 2 | 65.1 | 1.8 | 40.4 | 18.3 |
| 0 1 2 | 5.6771 | 15.60 | 2 | 310.2 | 40.1 | 28.8 | 9.3 |
| −1 1 2 | 4.6507 | 19.07 | 2 | 227.4 | 14.3 | 31.2 | 7.3 |
| 1 1 2 | 4.5549 | 19.47 | 2 | 255.3 | 17.2 | 21.5 | 3.3 |
| 1 1 −3 | 4.4110 | 20.11 | 2 | 273.9 | 18.6 | 5.8 | 0.2 |
| 0 3 −2 | 4.3936 | 20.19 | 2 | 440.5 | 47.6 | 21.5 | 3.1 |
| 1 −1 3 | 4.3580 | 20.36 | 2 | 349.0 | 29.4 | 14.8 | 1.4 |
| 0 3 0 | 4.2647 | 20.81 | 2 | 435.6 | 43.7 | 13.5 | 1.2 |
| 1 0 −3 | 4.2453 | 20.91 | 2 | 266.1 | 16.2 | 27.7 | 4.8 |
| 1 0 3 | 4.1733 | 21.27 | 2 | 293.7 | 19.0 | 34.4 | 7.2 |
| 1 2 −3 | 4.0988 | 21.66 | 2 | 431.6 | 39.5 | 40.3 | 9.6 |
| 1 −2 3 | 4.0789 | 21.77 | 2 | 340.9 | 24.4 | 52.9 | 16.3 |
| 1 −3 1 | 3.9400 | 22.55 | 2 | 581.8 | 66.0 | 87.3 | 41.5 |
| 2 0 0 | 3.9297 | 22.61 | 2 | 468.3 | 42.5 | 52.9 | 15.2 |
| 1 3 −1 | 3.8985 | 22.79 | 2 | 523.1 | 52.2 | 87.9 | 41.2 |
| 0 2 −4 | 3.8372 | 23.16 | 2 | 313.4 | 18.1 | 25.1 | 3.3 |
| 2 0 −1 | 3.8185 | 23.28 | 2 | 354.7 | 23.0 | 6.1 | 0.2 |
| 2 0 1 | 3.7831 | 23.50 | 2 | 336.8 | 20.3 | 5.3 | 0.1 |
| −1 1 3 | 3.7322 | 23.82 | 2 | 686.0 | 81.8 | 84.4 | 34.9 |
| 1 1 3 | 3.6661 | 24.26 | 2 | 772.9 | 100.0 | 85.2 | 34.3 |
| −2 1 1 | 3.5914 | 24.77 | 2 | 302.1 | 14.6 | 23.2 | 2.4 |
| 1 −3 3 | 3.5405 | 25.13 | 2 | 292.2 | 13.3 | 66.8 | 19.7 |
| 1 3 −3 | 3.5384 | 25.15 | 2 | 330.9 | 17.0 | 58.9 | 15.3 |
| 2 1 1 | 3.5318 | 25.20 | 2 | 320.2 | 15.8 | 31.4 | 4.3 |
| 0 4 −2 | 3.3798 | 26.35 | 2 | 295.8 | 12.3 | 38.2 | 5.9 |
| 2 −2 0 | 3.3741 | 26.39 | 2 | 472.3 | 31.3 | 63.9 | 16.4 |
| 2 2 0 | 3.3233 | 26.80 | 2 | 569.9 | 44.1 | 60.3 | 14.2 |
| 0 1 4 | 3.3016 | 26.98 | 2 | 512.3 | 35.1 | 114.9 | 50.9 |
| −1 2 3 | 3.1573 | 28.24 | 2 | 324.2 | 12.8 | 24.1 | 2.1 |
| −1 1 4 | 3.0672 | 29.09 | 2 | 752.4 | 64.5 | 135.0 | 60.9 |
| 2 2 −3 | 3.0458 | 29.30 | 2 | 656.6 | 48.4 | 111.9 | 41.3 |
| 2 −2 3 | 3.0294 | 29.46 | 2 | 604.1 | 40.5 | 110.8 | 40.1 |
| 1 1 4 | 3.0213 | 29.54 | 2 | 656.4 | 47.5 | 139.2 | 63.0 |
| 1 −4 3 | 2.9925 | 29.83 | 2 | 297.2 | 9.5 | 9.5 | 0.3 |
| 2 −3 1 | 2.9842 | 29.92 | 2 | 883.9 | 83.9 | 138.9 | 61.2 |
| 1 4 −3 | 2.9823 | 29.94 | 2 | 300.2 | 9.7 | 8.5 | 0.2 |
| 1 −4 0 | 2.9803 | 29.96 | 2 | 118.9 | 1.5 | 62.9 | 12.5 |
| 0 4 −4 | 2.9731 | 30.03 | 2 | 694.9 | 51.4 | 95.0 | 28.4 |
| 2 3 −1 | 2.9481 | 30.29 | 2 | 837.9 | 73.4 | 148.5 | 68.3 |
| 1 4 0 | 2.9452 | 30.32 | 2 | 184.3 | 3.5 | 60.2 | 11.2 |
| 1 1 −5 | 2.9449 | 30.33 | 2 | 437.2 | 19.9 | 38.1 | 4.5 |
| 1 2 −5 | 2.9309 | 30.47 | 2 | 622.3 | 40.0 | 111.2 | 37.9 |
| 2 −3 0 | 2.9147 | 30.65 | 2 | 875.0 | 78.0 | 155.9 | 73.7 |
| 1 −1 5 | 2.9129 | 30.67 | 2 | 427.7 | 18.6 | 37.3 | 4.2 |
| 1 −2 5 | 2.9077 | 30.72 | 2 | 641.6 | 41.7 | 102.1 | 31.4 |
| −2 2 2 | 2.9050 | 30.75 | 2 | 357.8 | 13.0 | 37.4 | 4.2 |
| 2 3 0 | 2.8658 | 31.18 | 2 | 831.5 | 67.9 | 165.7 | 80.5 |
| 0 2 4 | 2.8385 | 31.49 | 2 | 406.5 | 15.9 | 38.1 | 4.2 |
| 2 1 −4 | 2.8117 | 31.80 | 2 | 507.1 | 24.2 | 89.1 | 22.5 |
| 2 −3 3 | 2.7918 | 32.03 | 2 | 571.7 | 30.3 | 107.3 | 32.1 |
| 2 3 −3 | 2.7898 | 32.06 | 2 | 603.0 | 33.6 | 100.8 | 28.3 |
| 1 −4 4 | 2.7815 | 32.16 | 2 | 251.8 | 5.8 | 62.1 | 10.7 |
| 2 −1 4 | 2.7703 | 32.29 | 2 | 433.6 | 17.1 | 74.2 | 15.1 |
| −1 4 1 | 2.7652 | 32.35 | 2 | 685.1 | 42.6 | 111.3 | 34.0 |
| 1 −3 5 | 2.7637 | 32.37 | 2 | 185.9 | 3.1 | 61.9 | 10.5 |
| 2 2 −4 | 2.7582 | 32.43 | 2 | 791.2 | 56.5 | 169.1 | 77.9 |
| 2 0 −4 | 2.7343 | 32.73 | 2 | 200.5 | 3.6 | 62.9 | 10.6 |
| 2 −2 4 | 2.7328 | 32.74 | 2 | 828.0 | 60.6 | 193.2 | 100.0 |
| 1 4 1 | 2.7305 | 32.77 | 2 | 694.6 | 42.6 | 114.4 | 35.0 |
| −1 2 4 | 2.6886 | 33.30 | 2 | 374.4 | 11.9 | 89.9 | 21.0 |
| 2 0 4 | 2.6831 | 33.37 | 2 | 269.7 | 6.2 | 65.4 | 11.1 |
| −1 3 3 | 2.6625 | 33.63 | 2 | 153.7 | 2.0 | 75.5 | 14.5 |
| 1 2 4 | 2.6513 | 33.78 | 2 | 387.6 | 12.4 | 84.5 | 18.1 |
| 0 2 −6 | 2.6413 | 33.91 | 2 | 364.4 | 10.9 | 78.3 | 15.4 |
| 0 4 2 | 2.6376 | 33.96 | 2 | 466.0 | 17.7 | 110.2 | 30.4 |
| 0 5 0 | 2.5588 | 35.04 | 2 | 656.4 | 32.9 | 129.0 | 39.3 |
| 2 4 −2 | 2.5506 | 35.16 | 2 | 162.6 | 2.0 | 76.2 | 13.6 |
| 0 5 −4 | 2.5477 | 35.20 | 2 | 991.4 | 74.2 | 191.8 | 86.2 |
| −1 4 2 | 2.5163 | 35.65 | 2 | 429.1 | 13.5 | 64.7 | 9.6 |
| 1 2 −6 | 2.5136 | 35.69 | 2 | 408.3 | 12.2 | 66.9 | 10.2 |
| 0 0 6 | 2.4918 | 36.01 | 2 | 511.9 | 18.8 | 52.4 | 6.2 |
| 3 0 −2 | 2.4871 | 36.08 | 2 | 380.2 | 10.3 | 62.8 | 8.8 |
| 1 4 2 | 2.4851 | 36.11 | 2 | 396.2 | 11.2 | 50.3 | 5.7 |
| −3 1 2 | 2.3988 | 37.46 | 2 | 727.1 | 34.8 | 133.8 | 37.5 |
| 3 1 2 | 2.3592 | 38.11 | 2 | 647.7 | 26.6 | 126.1 | 32.2 |
| 0 1 6 | 2.3049 | 39.05 | 2 | 535.1 | 17.2 | 106.2 | 21.9 |
| 1 2 5 | 2.2949 | 39.22 | 2 | 407.5 | 9.9 | 37.7 | 2.7 |
| −1 4 3 | 2.2702 | 39.67 | 2 | 689.1 | 27.6 | 102.7 | 19.9 |
| 1 4 3 | 2.2436 | 40.16 | 2 | 699.1 | 27.6 | 98.0 | 17.7 |
| −2 4 2 | 2.2113 | 40.77 | 2 | 209.1 | 2.4 | 75.9 | 10.3 |
| 2 2 −6 | 2.2055 | 40.88 | 2 | 437.4 | 10.4 | 116.8 | 24.4 |
| 0 5 2 | 2.2046 | 40.90 | 2 | 426.3 | 9.8 | 75.3 | 10.1 |
| 3 1 3 | 2.2005 | 40.98 | 2 | 294.9 | 4.7 | 78.9 | 11.1 |
| 0 6 −4 | 2.1968 | 41.05 | 2 | 804.3 | 34.8 | 167.2 | 49.6 |
| 1 2 −7 | 2.1870 | 41.25 | 2 | 505.3 | 13.6 | 85.5 | 12.9 |
| 3 −3 3 | 2.1864 | 41.26 | 2 | 312.0 | 5.2 | 82.5 | 12.0 |
| 3 3 −3 | 2.1849 | 41.29 | 2 | 286.5 | 4.4 | 79.7 | 11.1 |
| 2 −2 6 | 2.1790 | 41.40 | 2 | 437.4 | 10.1 | 105.8 | 19.6 |
| −3 3 1 | 2.1735 | 41.51 | 2 | 253.9 | 3.4 | 74.3 | 9.6 |
| 3 2 −4 | 2.1730 | 41.52 | 2 | 579.9 | 17.6 | 80.8 | 11.3 |
| 1 −2 7 | 2.1706 | 41.57 | 2 | 539.9 | 15.2 | 82.6 | 11.8 |
| 1 1 −7 | 2.1566 | 41.85 | 2 | 452.0 | 10.5 | 105.0 | 18.9 |
| 3 −2 4 | 2.1544 | 41.90 | 2 | 581.0 | 17.3 | 82.3 | 11.6 |
| 1 −6 1 | 2.1427 | 42.14 | 2 | 492.9 | 12.3 | 35.9 | 2.2 |
| 1 −1 7 | 2.1377 | 42.24 | 2 | 471.9 | 11.2 | 103.5 | 18.1 |
| 3 3 1 | 2.1335 | 42.33 | 2 | 288.2 | 4.2 | 83.5 | 11.7 |
| 0 6 0 | 2.1324 | 42.35 | 2 | 399.2 | 8.0 | 106.4 | 19.0 |
| 1 6 −1 | 2.1261 | 42.48 | 2 | 469.9 | 11.0 | 39.7 | 2.6 |
| 0 2 6 | 2.0960 | 43.13 | 2 | 471.9 | 10.7 | 97.9 | 15.6 |
| −3 1 4 | 2.0737 | 43.61 | 2 | 601.8 | 17.0 | 77.7 | 9.6 |
| 3 1 4 | 2.0315 | 44.57 | 2 | 565.2 | 14.3 | 76.8 | 9.1 |
| 0 2 −8 | 1.9820 | 45.74 | 2 | 367.5 | 5.7 | 109.5 | 17.6 |
| 3 3 −5 | 1.9686 | 46.07 | 2 | 270.0 | 3.0 | 93.8 | 12.7 |
| 3 −3 5 | 1.9550 | 46.41 | 2 | 270.4 | 3.0 | 94.5 | 12.8 |
| 1 5 −7 | 1.9439 | 46.69 | 2 | 595.4 | 14.3 | 96.7 | 13.2 |
| 4 0 1 | 1.9434 | 46.70 | 2 | 511.9 | 10.5 | 71.4 | 7.2 |
| 1 −5 7 | 1.9398 | 46.80 | 2 | 687.2 | 18.9 | 105.6 | 15.7 |
| 2 −6 4 | 1.9227 | 47.23 | 2 | 457.5 | 8.2 | 91.3 | 11.6 |
| 2 6 −4 | 1.9123 | 47.51 | 2 | 423.5 | 6.9 | 97.6 | 13.1 |
| 4 0 −2 | 1.9092 | 47.59 | 2 | 545.4 | 11.5 | 145.7 | 29.1 |
| 4 0 2 | 1.8915 | 48.06 | 2 | 541.9 | 11.1 | 148.7 | 29.8 |
| 0 6 2 | 1.8899 | 48.11 | 2 | 195.9 | 1.4 | 84.9 | 9.7 |
| −2 4 4 | 1.8732 | 48.56 | 2 | 234.4 | 2.0 | 84.8 | 9.5 |
| −4 1 2 | 1.8695 | 48.67 | 2 | 357.1 | 4.7 | 89.1 | 10.5 |
| 1 4 −8 | 1.8678 | 48.71 | 2 | 496.8 | 9.0 | 97.4 | 12.5 |
| −2 2 6 | 1.8661 | 48.76 | 2 | 482.3 | 8.5 | 133.0 | 23.3 |
| 1 −4 8 | 1.8599 | 48.93 | 2 | 409.9 | 6.1 | 98.9 | 12.8 |
| 4 1 2 | 1.8444 | 49.37 | 2 | 384.4 | 5.2 | 96.6 | 12.0 |
| 2 2 6 | 1.8331 | 49.70 | 2 | 485.5 | 8.2 | 134.9 | 23.2 |
| 1 −7 0 | 1.7869 | 51.07 | 2 | 473.9 | 7.4 | 103.7 | 13.1 |
| 1 7 0 | 1.7736 | 51.48 | 2 | 428.0 | 5.9 | 95.0 | 10.8 |
| 2 −7 4 | 1.7273 | 52.97 | 2 | 561.7 | 9.5 | 131.7 | 19.9 |
| 3 −6 2 | 1.7220 | 53.14 | 2 | 550.8 | 9.1 | 104.1 | 12.4 |
| 2 7 −4 | 1.7163 | 53.34 | 2 | 682.1 | 13.8 | 132.4 | 19.9 |
| 3 6 −2 | 1.7012 | 53.85 | 2 | 492.5 | 7.1 | 94.0 | 9.9 |
| 3 −6 0 | 1.6677 | 55.02 | 2 | 440.4 | 5.4 | 96.2 | 10.0 |
| −3 2 6 | 1.6541 | 55.51 | 2 | 421.2 | 4.8 | 108.5 | 12.5 |
| 0 7 2 | 1.6520 | 55.59 | 2 | 540.0 | 7.9 | 110.5 | 13.0 |
| 3 6 0 | 1.6402 | 56.02 | 2 | 456.1 | 5.5 | 104.2 | 11.4 |
| 3 2 6 | 1.6197 | 56.79 | 2 | 476.1 | 5.8 | 104.8 | 11.3 |
| 2 1 −9 | 1.5881 | 58.03 | 2 | 531.1 | 6.9 | 106.9 | 11.3 |
| 0 4 −10 | 1.5721 | 58.68 | 2 | 639.6 | 9.8 | 146.7 | 21.0 |
| −2 5 5 | 1.5607 | 59.15 | 2 | 519.1 | 6.3 | 100.7 | 9.8 |
| 0 5 6 | 1.5446 | 59.83 | 2 | 611.6 | 8.6 | 113.7 | 12.2 |
| 0 3 8 | 1.5329 | 60.33 | 2 | 683.0 | 10.5 | 150.8 | 21.3 |
| 4 −6 2 | 1.4921 | 62.16 | 2 | 387.3 | 3.2 | 116.0 | 12.0 |
| 4 6 −2 | 1.4741 | 63.01 | 2 | 433.2 | 3.8 | 117.4 | 12.1 |
| 4 5 −6 | 1.4642 | 63.48 | 2 | 436.5 | 3.8 | 102.8 | 9.2 |
| −5 3 1 | 1.4617 | 63.60 | 2 | 428.8 | 3.7 | 105.8 | 9.7 |
| 3 −6 8 | 1.4359 | 64.89 | 2 | 407.4 | 3.2 | 106.7 | 9.6 |
| −5 4 2 | 1.3627 | 68.84 | 2 | 407.2 | 2.8 | 109.0 | 9.2 |

### Ordering F3-1

DFT's static cell, in P-1, has a = 7.659, b = 13.589 and c = 15.704 Å, with α = 69.0°, β = 89.1° and γ = 89.7°. The thermal strain comes from the learned potential's phonons in twelve strained cells. To first order it is the elastic compliance times Σ E·γ/V, where E is a mode's energy with its zero-point part, γ its Grüneisen tensor and V the volume. At 300 K that gives 1.68%, 0.43% and 0.85% along a, b and c. The cell then has a = 7.788, b = 13.647 and c = 15.836 Å, with α = 69.4°, β = 89.1° and γ = 90.2°, which is 3.2% larger in volume. The fractional coordinates are left as DFT's.

#### Thermal motion

An atom of mass m has U = Σ E·e·e*/(m·ω²), averaged over the mesh's wave vectors and summed over the branches, where E is a mode's energy with its zero-point part and e the atom's part of its eigenvector. These come from the learned potential's harmonic phonons, on a mesh of 10×6×6. A finite mesh misses a little of the longest waves' motion. At 300 K the distinct sites have the following, in Å², with B = 8π²U for the mean.

| Element and Wyckoff letter | x | y | z | Least U | Middle | Greatest | Mean U | B |
| --- | --- | --- | --- | --- | --- | --- | --- | --- |
| Cl i | 0.3729 | 0.6090 | 0.3506 | 0.0223 | 0.0264 | 0.0281 | 0.0256 | 2.02 |
| Cl i | 0.0281 | 0.8095 | 0.5851 | 0.0200 | 0.0303 | 0.0555 | 0.0353 | 2.79 |
| Sc b | 0.0000 | 0.0000 | 0.5000 | 0.0167 | 0.0215 | 0.0295 | 0.0226 | 1.78 |
| Sc h | 0.5000 | 0.5000 | 0.5000 | 0.0175 | 0.0186 | 0.0233 | 0.0198 | 1.56 |
| Fe d | 0.5000 | 0.0000 | 0.0000 | 0.0179 | 0.0235 | 0.0249 | 0.0221 | 1.75 |
| Fe c | 0.0000 | 0.5000 | 0.0000 | 0.0178 | 0.0218 | 0.0255 | 0.0217 | 1.71 |
| Br i | 0.6253 | 0.6912 | 0.7515 | 0.0266 | 0.0336 | 0.0388 | 0.0330 | 2.61 |
| Br i | 0.2770 | 0.3469 | 0.5091 | 0.0170 | 0.0295 | 0.0459 | 0.0308 | 2.43 |
| Br i | 0.1323 | 0.6088 | 0.8429 | 0.0228 | 0.0242 | 0.0263 | 0.0245 | 1.93 |
| Br i | 0.7891 | 0.9679 | 0.3798 | 0.0179 | 0.0474 | 0.0592 | 0.0415 | 3.28 |
| Br i | 0.7814 | 0.6474 | 0.9901 | 0.0194 | 0.0276 | 0.0402 | 0.0291 | 2.30 |
| Br i | 0.7600 | 0.0005 | 0.1042 | 0.0214 | 0.0266 | 0.0367 | 0.0282 | 2.23 |
| Br i | 0.2722 | 0.9963 | 0.3904 | 0.0212 | 0.0314 | 0.0363 | 0.0297 | 2.34 |
| Br i | 0.1226 | 0.3078 | 0.7491 | 0.0264 | 0.0329 | 0.0371 | 0.0321 | 2.54 |
| Br i | 0.5445 | 0.1946 | 0.9100 | 0.0173 | 0.0240 | 0.0482 | 0.0299 | 2.36 |
| Br i | 0.2946 | 0.0385 | 0.1139 | 0.0194 | 0.0379 | 0.0440 | 0.0338 | 2.67 |
| Br i | 0.2116 | 0.5844 | 0.0747 | 0.0171 | 0.0296 | 0.0365 | 0.0278 | 2.19 |
| Br i | 0.7200 | 0.4117 | 0.4174 | 0.0186 | 0.0319 | 0.0391 | 0.0299 | 2.36 |
| Tl i | 0.4383 | 0.1661 | 0.7209 | 0.0270 | 0.0326 | 0.0461 | 0.0352 | 2.78 |
| Tl i | 0.9343 | 0.8343 | 0.7764 | 0.0292 | 0.0364 | 0.0527 | 0.0394 | 3.11 |
| Tl i | 0.4928 | 0.8188 | 0.5598 | 0.0325 | 0.0483 | 0.0759 | 0.0522 | 4.12 |
| Tl i | 0.4212 | 0.7629 | 0.8968 | 0.0278 | 0.0344 | 0.0455 | 0.0359 | 2.84 |
| Tl i | 0.9034 | 0.5401 | 0.6973 | 0.0263 | 0.0334 | 0.0469 | 0.0355 | 2.80 |
| Tl i | 0.4143 | 0.4523 | 0.8033 | 0.0279 | 0.0346 | 0.0385 | 0.0336 | 2.66 |
| Tl i | 0.9179 | 0.2390 | 0.6023 | 0.0293 | 0.0319 | 0.0485 | 0.0366 | 2.89 |
| Tl i | 0.0020 | 0.1832 | 0.9460 | 0.0301 | 0.0467 | 0.0567 | 0.0445 | 3.51 |

| T (K) | Mean U of Cl | Mean U of Sc | Mean U of Fe | Mean U of Br | Mean U of Tl |
| --- | --- | --- | --- | --- | --- |
| 0 | 0.0042 | 0.0025 | 0.0025 | 0.0031 | 0.0025 |
| 100 | 0.0111 | 0.0077 | 0.0079 | 0.0107 | 0.0132 |
| 200 | 0.0206 | 0.0143 | 0.0148 | 0.0207 | 0.0261 |
| 300 | 0.0304 | 0.0212 | 0.0219 | 0.0308 | 0.0391 |
| 400 | 0.0404 | 0.0281 | 0.0291 | 0.0410 | 0.0521 |
| 600 | 0.0603 | 0.0419 | 0.0434 | 0.0614 | 0.0782 |
| 900 | 0.0903 | 0.0627 | 0.0651 | 0.0921 | 0.1172 |

#### The strongest X-ray line, worked through

For 1 1 −3, d = 3.6320 Å, so 2θ = 24.49° and sin θ/λ = 0.1377 per Å. Each element's sum is over its atoms in the calculated cell of 48, and holds their phases and thermal factors.

| Element | f (electrons) | Sum, real part | Imaginary part |
| --- | --- | --- | --- |
| Cl | 14.01 | 3.403 | 0.000 |
| Sc | 17.05 | −1.933 | 0.000 |
| Fe | 22.28 | −1.928 | 0.000 |
| Br | 30.69 | 4.600 | 0.000 |
| Tl | 73.91 | −11.778 | 0.000 |

Adding f times each sum gives |F| = 757.6 electrons. The line's strength is |F|² times the number of equivalent reflections, 2, times the Lorentz and polarisation factor (1 + cos²2θ)/(sin²θ·cos θ) = 41.6. Neutrons have the same form without the factor 1 + cos²2θ.

#### Lines

From 2θ = 3.1° to 70°, 733 distinct reflections reach 1% of the strongest for X-rays or for neutrons. These are the 150 strongest. Reflections that overlap are listed apart.

| h k l | d (Å) | 2θ (°) | Equivalents | X-ray F (electrons) | X-ray strength (strongest = 100) | Neutron F (fm) | Neutron strength (strongest = 100) |
| --- | --- | --- | --- | --- | --- | --- | --- |
| 0 0 1 | 14.8238 | 5.96 | 2 | 62.9 | 12.2 | 13.5 | 14.2 |
| 0 0 2 | 7.4119 | 11.93 | 2 | 5.8 | 0.0 | 46.1 | 41.4 |
| 1 1 0 | 6.6211 | 13.36 | 2 | 129.1 | 10.1 | 0.1 | 0.0 |
| 1 1 1 | 6.5444 | 13.52 | 2 | 19.1 | 0.2 | 61.1 | 56.9 |
| −1 1 1 | 6.5137 | 13.58 | 2 | 8.9 | 0.0 | 61.0 | 56.3 |
| 0 2 0 | 6.3881 | 13.85 | 2 | 191.2 | 20.6 | 16.0 | 3.7 |
| 0 2 2 | 5.9912 | 14.77 | 2 | 199.6 | 19.7 | 33.9 | 14.7 |
| 1 −1 1 | 5.7361 | 15.44 | 2 | 31.3 | 0.4 | 30.8 | 11.1 |
| 1 1 −1 | 5.6456 | 15.68 | 2 | 64.7 | 1.8 | 42.6 | 20.6 |
| 0 1 −2 | 5.6118 | 15.78 | 2 | 290.6 | 36.5 | 31.4 | 11.1 |
| −1 1 2 | 5.4384 | 16.29 | 2 | 175.8 | 12.5 | 1.4 | 0.0 |
| 1 −1 2 | 4.5905 | 19.32 | 2 | 208.1 | 12.4 | 31.8 | 7.6 |
| 1 1 −2 | 4.5157 | 19.64 | 2 | 265.5 | 19.4 | 28.8 | 6.1 |
| 0 3 2 | 4.4252 | 20.05 | 2 | 458.8 | 55.6 | 21.0 | 3.1 |
| 1 1 3 | 4.3968 | 20.18 | 2 | 296.4 | 22.9 | 9.0 | 0.6 |
| −1 1 3 | 4.3375 | 20.46 | 2 | 332.8 | 28.1 | 18.6 | 2.3 |
| 0 3 0 | 4.2587 | 20.84 | 2 | 413.1 | 41.6 | 13.0 | 1.1 |
| 1 0 3 | 4.2052 | 21.11 | 2 | 292.8 | 20.4 | 23.4 | 3.5 |
| 1 0 −3 | 4.1397 | 21.45 | 2 | 282.9 | 18.4 | 25.7 | 4.1 |
| 1 2 3 | 4.1113 | 21.60 | 2 | 431.8 | 42.2 | 34.5 | 7.2 |
| −1 2 3 | 4.0755 | 21.79 | 2 | 384.5 | 32.9 | 44.6 | 11.9 |
| −1 3 1 | 3.9291 | 22.61 | 2 | 593.0 | 72.4 | 81.6 | 37.0 |
| 1 3 1 | 3.9128 | 22.71 | 2 | 535.3 | 58.5 | 88.8 | 43.5 |
| 2 0 0 | 3.8932 | 22.82 | 2 | 451.1 | 41.1 | 59.8 | 19.6 |
| 0 2 4 | 3.8456 | 23.11 | 2 | 303.1 | 18.1 | 28.6 | 4.4 |
| 2 0 1 | 3.7817 | 23.51 | 2 | 315.3 | 18.9 | 15.2 | 1.2 |
| 2 0 −1 | 3.7495 | 23.71 | 2 | 393.4 | 28.9 | 4.6 | 0.1 |
| 1 −1 3 | 3.6855 | 24.13 | 2 | 744.6 | 99.7 | 83.7 | 34.4 |
| 1 1 −3 | 3.6320 | 24.49 | 2 | 757.6 | 100.0 | 81.5 | 31.7 |
| 1 3 3 | 3.5613 | 24.98 | 2 | 333.9 | 18.6 | 59.4 | 16.2 |
| 2 −1 1 | 3.5492 | 25.07 | 2 | 273.0 | 12.4 | 23.3 | 2.5 |
| −1 3 3 | 3.5464 | 25.09 | 2 | 301.0 | 15.0 | 64.0 | 18.7 |
| 2 1 −1 | 3.5061 | 25.38 | 2 | 321.3 | 16.7 | 28.2 | 3.6 |
| 2 1 2 | 3.4909 | 25.50 | 2 | 161.8 | 4.2 | 53.6 | 12.7 |
| 0 4 2 | 3.3996 | 26.19 | 2 | 308.2 | 14.4 | 37.7 | 5.9 |
| 2 −2 0 | 3.3385 | 26.68 | 2 | 443.5 | 28.6 | 68.0 | 18.7 |
| 1 0 −4 | 3.3239 | 26.80 | 2 | 209.5 | 6.3 | 50.9 | 10.4 |
| 2 2 0 | 3.3105 | 26.91 | 2 | 576.2 | 47.4 | 63.1 | 15.8 |
| 0 1 −4 | 3.2653 | 27.29 | 2 | 509.7 | 36.0 | 109.8 | 46.7 |
| −2 2 2 | 3.2568 | 27.36 | 2 | 31.0 | 0.1 | 51.7 | 10.3 |
| 1 −2 3 | 3.1167 | 28.62 | 2 | 296.8 | 11.0 | 29.8 | 3.1 |
| 1 2 −3 | 3.0786 | 28.98 | 2 | 291.4 | 10.4 | 39.1 | 5.3 |
| 2 2 3 | 3.0412 | 29.34 | 2 | 630.8 | 47.3 | 93.6 | 29.6 |
| 1 −1 4 | 3.0305 | 29.45 | 2 | 737.6 | 64.1 | 132.9 | 59.3 |
| −2 2 3 | 3.0123 | 29.63 | 2 | 655.2 | 49.9 | 125.9 | 52.6 |
| 1 4 3 | 3.0044 | 29.71 | 2 | 304.0 | 10.7 | 11.6 | 0.4 |
| −1 4 3 | 3.0006 | 29.75 | 2 | 338.9 | 13.2 | 16.9 | 0.9 |
| 0 4 4 | 2.9956 | 29.80 | 2 | 718.8 | 59.4 | 99.8 | 32.7 |
| 1 1 −4 | 2.9924 | 29.83 | 2 | 676.3 | 52.4 | 134.7 | 59.4 |
| 1 −4 0 | 2.9650 | 30.12 | 2 | 158.0 | 2.8 | 67.8 | 14.8 |
| −2 3 1 | 2.9619 | 30.15 | 2 | 859.1 | 82.7 | 134.9 | 58.4 |
| 2 3 1 | 2.9480 | 30.29 | 2 | 856.2 | 81.3 | 153.9 | 75.4 |
| 1 4 0 | 2.9453 | 30.32 | 2 | 178.1 | 3.5 | 59.9 | 11.4 |
| 1 1 5 | 2.9296 | 30.49 | 2 | 462.1 | 23.4 | 40.6 | 5.2 |
| 1 2 5 | 2.9295 | 30.49 | 2 | 647.0 | 45.8 | 121.0 | 46.1 |
| −1 2 5 | 2.9017 | 30.79 | 2 | 601.6 | 38.8 | 114.8 | 40.7 |
| −1 1 5 | 2.8971 | 30.84 | 2 | 384.1 | 15.8 | 33.1 | 3.4 |
| 2 −3 0 | 2.8871 | 30.95 | 2 | 914.7 | 88.7 | 153.1 | 71.7 |
| 2 −2 2 | 2.8681 | 31.16 | 2 | 315.2 | 10.4 | 37.5 | 4.3 |
| 2 3 0 | 2.8600 | 31.25 | 2 | 810.6 | 68.2 | 156.2 | 73.2 |
| 0 2 −4 | 2.8059 | 31.87 | 2 | 440.7 | 19.3 | 43.0 | 5.3 |
| 2 3 3 | 2.7951 | 31.99 | 2 | 613.7 | 37.2 | 104.5 | 31.4 |
| 2 1 4 | 2.7947 | 32.00 | 2 | 527.1 | 27.4 | 96.8 | 26.9 |
| −1 4 4 | 2.7910 | 32.04 | 2 | 222.5 | 4.9 | 64.1 | 11.8 |
| −2 3 3 | 2.7807 | 32.16 | 2 | 556.6 | 30.2 | 104.4 | 31.0 |
| −1 3 5 | 2.7666 | 32.33 | 2 | 166.3 | 2.7 | 59.1 | 9.8 |
| 2 2 4 | 2.7529 | 32.50 | 2 | 774.6 | 57.2 | 173.3 | 83.8 |
| −2 1 4 | 2.7514 | 32.52 | 2 | 441.0 | 18.5 | 83.8 | 19.6 |
| 1 −4 1 | 2.7436 | 32.61 | 2 | 714.8 | 48.4 | 123.1 | 42.0 |
| 1 4 −1 | 2.7219 | 32.88 | 2 | 679.7 | 43.0 | 124.9 | 42.6 |
| −2 2 4 | 2.7192 | 32.91 | 2 | 809.7 | 60.8 | 191.6 | 100.0 |
| 2 0 4 | 2.7078 | 33.05 | 2 | 228.5 | 4.8 | 67.4 | 12.3 |
| 2 0 −4 | 2.6613 | 33.65 | 2 | 242.7 | 5.2 | 65.4 | 11.2 |
| 1 −2 4 | 2.6544 | 33.74 | 2 | 371.6 | 12.1 | 85.9 | 19.2 |
| 0 2 6 | 2.6372 | 33.97 | 2 | 360.7 | 11.3 | 81.0 | 16.9 |
| 1 −3 3 | 2.6305 | 34.06 | 2 | 114.3 | 1.1 | 71.1 | 12.9 |
| 1 2 −4 | 2.6253 | 34.13 | 2 | 410.0 | 14.4 | 82.8 | 17.5 |
| 0 4 −2 | 2.6178 | 34.23 | 2 | 429.0 | 15.7 | 111.8 | 31.7 |
| 0 5 4 | 2.5673 | 34.92 | 2 | 946.8 | 73.1 | 181.8 | 80.7 |
| 0 3 6 | 2.5637 | 34.97 | 2 | 273.3 | 6.1 | 69.7 | 11.8 |
| 2 4 2 | 2.5580 | 35.05 | 2 | 179.5 | 2.6 | 70.0 | 11.9 |
| 0 5 0 | 2.5552 | 35.09 | 2 | 650.6 | 34.2 | 139.3 | 46.9 |
| 1 2 6 | 2.5090 | 35.76 | 2 | 359.9 | 10.0 | 56.0 | 7.3 |
| 1 −4 2 | 2.4918 | 36.01 | 2 | 377.0 | 10.8 | 57.9 | 7.7 |
| 1 4 −2 | 2.4710 | 36.33 | 2 | 467.5 | 16.3 | 54.5 | 6.8 |
| 0 0 6 | 2.4706 | 36.33 | 2 | 466.0 | 16.2 | 53.5 | 6.5 |
| 3 0 2 | 2.4630 | 36.45 | 2 | 383.4 | 10.9 | 59.9 | 8.1 |
| 0 4 6 | 2.4059 | 37.35 | 2 | 379.8 | 10.2 | 45.3 | 4.4 |
| 3 −1 2 | 2.3714 | 37.91 | 2 | 740.9 | 37.4 | 126.3 | 33.6 |
| 3 1 −2 | 2.3403 | 38.43 | 2 | 692.8 | 31.7 | 137.5 | 38.8 |
| 0 1 −6 | 2.2808 | 39.48 | 2 | 529.4 | 17.5 | 97.6 | 18.6 |
| 1 −4 3 | 2.2453 | 40.13 | 2 | 699.9 | 29.4 | 95.2 | 17.2 |
| 1 4 −3 | 2.2267 | 40.48 | 2 | 727.3 | 31.2 | 90.3 | 15.2 |
| 0 6 4 | 2.2126 | 40.75 | 2 | 847.0 | 41.6 | 174.3 | 56.1 |
| 2 2 6 | 2.1984 | 41.02 | 2 | 425.3 | 10.3 | 118.8 | 25.7 |
| 0 5 −2 | 2.1901 | 41.18 | 2 | 373.1 | 7.9 | 76.1 | 10.5 |
| 2 −4 2 | 2.1865 | 41.26 | 2 | 196.4 | 2.2 | 76.2 | 10.5 |
| 3 3 3 | 2.1815 | 41.36 | 2 | 322.0 | 5.8 | 80.5 | 11.7 |
| 1 2 7 | 2.1807 | 41.37 | 2 | 519.2 | 15.1 | 83.3 | 12.5 |
| −3 3 3 | 2.1712 | 41.56 | 2 | 282.4 | 4.4 | 74.5 | 9.9 |
| −2 2 6 | 2.1687 | 41.61 | 2 | 406.1 | 9.1 | 102.9 | 18.8 |
| 3 2 4 | 2.1637 | 41.71 | 2 | 605.5 | 20.2 | 77.1 | 10.5 |
| −1 2 7 | 2.1630 | 41.72 | 2 | 565.6 | 17.6 | 74.7 | 9.9 |
| 3 −3 1 | 2.1484 | 42.02 | 2 | 290.4 | 4.6 | 81.2 | 11.5 |
| 1 1 7 | 2.1432 | 42.13 | 2 | 451.8 | 11.0 | 99.4 | 17.2 |
| −1 6 1 | 2.1394 | 42.21 | 2 | 519.1 | 14.5 | 34.9 | 2.1 |
| −3 2 4 | 2.1391 | 42.21 | 2 | 522.5 | 14.6 | 70.6 | 8.6 |
| 1 6 1 | 2.1312 | 42.38 | 2 | 455.5 | 11.0 | 20.9 | 0.7 |
| 0 6 0 | 2.1294 | 42.42 | 2 | 391.0 | 8.1 | 102.6 | 18.1 |
| −1 1 7 | 2.1246 | 42.52 | 2 | 506.3 | 13.5 | 105.4 | 19.0 |
| 3 3 −1 | 2.1229 | 42.55 | 2 | 298.7 | 4.7 | 77.2 | 10.2 |
| 0 2 −6 | 2.0722 | 43.64 | 2 | 494.6 | 12.2 | 110.3 | 19.9 |
| 3 −1 4 | 2.0496 | 44.15 | 2 | 580.1 | 16.3 | 82.4 | 10.9 |
| 3 1 −4 | 2.0145 | 44.96 | 2 | 568.2 | 15.0 | 79.9 | 9.9 |
| 0 2 8 | 1.9750 | 45.91 | 2 | 368.6 | 6.0 | 108.8 | 17.7 |
| 3 3 5 | 1.9654 | 46.15 | 2 | 280.9 | 3.5 | 96.2 | 13.7 |
| 1 5 7 | 1.9553 | 46.40 | 2 | 657.3 | 18.7 | 100.8 | 14.9 |
| −1 5 7 | 1.9467 | 46.62 | 2 | 663.2 | 18.9 | 97.4 | 13.8 |
| −3 3 5 | 1.9445 | 46.67 | 2 | 242.8 | 2.5 | 91.0 | 12.1 |
| 4 0 −1 | 1.9257 | 47.16 | 2 | 512.7 | 11.0 | 61.0 | 5.3 |
| 2 6 4 | 1.9241 | 47.20 | 2 | 474.0 | 9.4 | 107.1 | 16.4 |
| −2 6 4 | 1.9232 | 47.22 | 2 | 473.4 | 9.3 | 102.4 | 15.0 |
| 4 0 2 | 1.8908 | 48.08 | 2 | 557.1 | 12.4 | 145.2 | 29.2 |
| 4 0 −2 | 1.8748 | 48.52 | 2 | 486.1 | 9.3 | 138.3 | 26.1 |
| 1 4 8 | 1.8721 | 48.59 | 2 | 501.9 | 9.8 | 96.2 | 12.6 |
| −1 4 8 | 1.8614 | 48.89 | 2 | 366.5 | 5.2 | 91.4 | 11.2 |
| 2 −2 6 | 1.8428 | 49.42 | 2 | 494.8 | 9.2 | 131.9 | 23.0 |
| 4 1 −2 | 1.8293 | 49.81 | 2 | 434.8 | 7.0 | 93.5 | 11.4 |
| 2 2 −6 | 1.8160 | 50.20 | 2 | 472.7 | 8.1 | 135.6 | 23.7 |
| 1 −7 0 | 1.7808 | 51.26 | 2 | 435.5 | 6.6 | 100.2 | 12.5 |
| 1 7 0 | 1.7733 | 51.49 | 2 | 474.4 | 7.7 | 98.8 | 12.1 |
| −2 7 4 | 1.7283 | 52.94 | 2 | 568.9 | 10.4 | 138.9 | 22.8 |
| 2 7 4 | 1.7270 | 52.98 | 2 | 634.4 | 12.9 | 130.5 | 20.1 |
| −3 6 2 | 1.7124 | 53.47 | 2 | 536.8 | 9.0 | 107.0 | 13.3 |
| 0 7 −2 | 1.6432 | 55.91 | 2 | 546.7 | 8.5 | 108.1 | 12.6 |
| 3 6 0 | 1.6386 | 56.08 | 2 | 458.9 | 5.9 | 105.3 | 11.9 |
| 3 −2 6 | 1.6335 | 56.27 | 2 | 381.0 | 4.1 | 100.7 | 10.8 |
| 3 2 −6 | 1.6056 | 57.34 | 2 | 535.4 | 7.7 | 108.4 | 12.2 |
| 2 1 9 | 1.5767 | 58.49 | 2 | 523.9 | 7.0 | 102.3 | 10.5 |
| 0 4 10 | 1.5721 | 58.68 | 2 | 644.2 | 10.6 | 155.4 | 24.2 |
| −2 1 9 | 1.5573 | 59.29 | 2 | 469.8 | 5.5 | 103.4 | 10.5 |
| 2 −5 5 | 1.5416 | 59.96 | 2 | 541.2 | 7.1 | 102.6 | 10.2 |
| 2 8 5 | 1.5369 | 60.16 | 2 | 407.5 | 4.0 | 103.7 | 10.4 |
| 0 5 −6 | 1.5279 | 60.55 | 2 | 610.8 | 8.8 | 111.3 | 11.8 |
| 2 5 −5 | 1.5239 | 60.73 | 2 | 499.7 | 5.9 | 103.4 | 10.2 |
| 0 3 −8 | 1.5154 | 61.10 | 2 | 704.8 | 11.5 | 158.0 | 23.5 |
| −4 6 2 | 1.4810 | 62.68 | 2 | 336.5 | 2.5 | 104.3 | 9.9 |
| 4 6 2 | 1.4740 | 63.01 | 2 | 436.4 | 4.1 | 123.2 | 13.7 |
| −2 8 7 | 1.4520 | 64.08 | 2 | 439.2 | 4.0 | 111.6 | 10.9 |
| 5 3 −1 | 1.4322 | 65.08 | 2 | 446.0 | 4.0 | 107.1 | 9.9 |

### Ordering F3-642

DFT's static cell, in P1, has a = 7.657, b = 13.612 and c = 15.769 Å, with α = 111.3°, β = 90.2° and γ = 90.1°. The thermal strain comes from the learned potential's phonons in twelve strained cells. To first order it is the elastic compliance times Σ E·γ/V, where E is a mode's energy with its zero-point part, γ its Grüneisen tensor and V the volume. At 300 K that gives 0.93%, 0.86% and 0.94% along a, b and c. The cell then has a = 7.729, b = 13.729 and c = 15.917 Å, with α = 111.0°, β = 90.4° and γ = 90.2°, which is 3.0% larger in volume. The fractional coordinates are left as DFT's.

#### Thermal motion

An atom of mass m has U = Σ E·e·e*/(m·ω²), averaged over the mesh's wave vectors and summed over the branches, where E is a mode's energy with its zero-point part and e the atom's part of its eigenvector. These come from the learned potential's harmonic phonons, on a mesh of 10×6×6. A finite mesh misses a little of the longest waves' motion. At 300 K the distinct sites have the following, in Å², with B = 8π²U for the mean.

| Element and Wyckoff letter | x | y | z | Least U | Middle | Greatest | Mean U | B |
| --- | --- | --- | --- | --- | --- | --- | --- | --- |
| Cl a | 0.9757 | 0.8158 | 0.4180 | 0.0206 | 0.0277 | 0.0637 | 0.0373 | 2.95 |
| Cl a | 0.7204 | 0.3564 | 0.4920 | 0.0198 | 0.0361 | 0.0513 | 0.0357 | 2.82 |
| Cl a | 0.1234 | 0.3867 | 0.8476 | 0.0232 | 0.0266 | 0.0282 | 0.0260 | 2.05 |
| Cl a | 0.7571 | 0.9956 | 0.5974 | 0.0241 | 0.0329 | 0.0414 | 0.0328 | 2.59 |
| Sc a | 0.5104 | 0.4976 | 0.5005 | 0.0178 | 0.0203 | 0.0232 | 0.0204 | 1.61 |
| Sc a | 0.9987 | 0.4970 | 0.9969 | 0.0170 | 0.0181 | 0.0237 | 0.0196 | 1.55 |
| Fe a | 0.9987 | 0.9967 | 0.5015 | 0.0188 | 0.0242 | 0.0287 | 0.0239 | 1.89 |
| Fe a | 0.4957 | 0.9990 | 0.9987 | 0.0179 | 0.0234 | 0.0265 | 0.0226 | 1.78 |
| Br a | 0.6413 | 0.6145 | 0.6621 | 0.0212 | 0.0249 | 0.0276 | 0.0246 | 1.94 |
| Br a | 0.0297 | 0.1938 | 0.5888 | 0.0178 | 0.0259 | 0.0837 | 0.0424 | 3.35 |
| Br a | 0.3656 | 0.3831 | 0.3416 | 0.0214 | 0.0254 | 0.0305 | 0.0258 | 2.04 |
| Br a | 0.3764 | 0.6974 | 0.2519 | 0.0267 | 0.0336 | 0.0411 | 0.0338 | 2.67 |
| Br a | 0.6184 | 0.3046 | 0.7516 | 0.0260 | 0.0343 | 0.0414 | 0.0339 | 2.68 |
| Br a | 0.8644 | 0.6160 | 0.1585 | 0.0229 | 0.0247 | 0.0267 | 0.0248 | 1.96 |
| Br a | 0.2126 | 0.9688 | 0.6164 | 0.0196 | 0.0464 | 0.0541 | 0.0401 | 3.16 |
| Br a | 0.2232 | 0.6499 | 0.0085 | 0.0167 | 0.0313 | 0.0476 | 0.0319 | 2.52 |
| Br a | 0.7935 | 0.0298 | 0.3837 | 0.0194 | 0.0436 | 0.0600 | 0.0410 | 3.24 |
| Br a | 0.7707 | 0.3474 | 0.9905 | 0.0168 | 0.0296 | 0.0463 | 0.0309 | 2.44 |
| Br a | 0.2305 | 0.0014 | 0.8959 | 0.0220 | 0.0280 | 0.0345 | 0.0281 | 2.22 |
| Br a | 0.7628 | 0.9965 | 0.1021 | 0.0218 | 0.0285 | 0.0352 | 0.0285 | 2.25 |
| Br a | 0.2632 | 0.0073 | 0.3989 | 0.0231 | 0.0317 | 0.0376 | 0.0308 | 2.43 |
| Br a | 0.8708 | 0.3091 | 0.2531 | 0.0261 | 0.0348 | 0.0416 | 0.0342 | 2.70 |
| Br a | 0.1259 | 0.6906 | 0.7466 | 0.0266 | 0.0335 | 0.0377 | 0.0326 | 2.58 |
| Br a | 0.4601 | 0.1921 | 0.0889 | 0.0176 | 0.0246 | 0.0465 | 0.0296 | 2.34 |
| Br a | 0.5336 | 0.8062 | 0.9103 | 0.0174 | 0.0246 | 0.0464 | 0.0295 | 2.33 |
| Br a | 0.6980 | 0.0367 | 0.8841 | 0.0182 | 0.0417 | 0.0466 | 0.0355 | 2.80 |
| Br a | 0.2842 | 0.6522 | 0.5099 | 0.0199 | 0.0279 | 0.0438 | 0.0305 | 2.41 |
| Br a | 0.2933 | 0.9628 | 0.1141 | 0.0185 | 0.0411 | 0.0445 | 0.0347 | 2.74 |
| Br a | 0.7800 | 0.5851 | 0.9170 | 0.0174 | 0.0297 | 0.0388 | 0.0286 | 2.26 |
| Br a | 0.2885 | 0.4102 | 0.5796 | 0.0181 | 0.0315 | 0.0428 | 0.0308 | 2.43 |
| Br a | 0.2151 | 0.4126 | 0.0807 | 0.0172 | 0.0317 | 0.0413 | 0.0301 | 2.37 |
| Br a | 0.7240 | 0.5905 | 0.4213 | 0.0183 | 0.0319 | 0.0423 | 0.0308 | 2.43 |
| Tl a | 0.5669 | 0.1582 | 0.2754 | 0.0276 | 0.0368 | 0.0703 | 0.0449 | 3.55 |
| Tl a | 0.0675 | 0.8416 | 0.2279 | 0.0290 | 0.0345 | 0.0565 | 0.0400 | 3.16 |
| Tl a | 0.4320 | 0.8374 | 0.7225 | 0.0274 | 0.0360 | 0.0561 | 0.0398 | 3.15 |
| Tl a | 0.9285 | 0.1617 | 0.7751 | 0.0272 | 0.0380 | 0.0542 | 0.0398 | 3.14 |
| Tl a | 0.5077 | 0.8240 | 0.4457 | 0.0319 | 0.0519 | 0.0734 | 0.0524 | 4.14 |
| Tl a | 0.5768 | 0.7663 | 0.1042 | 0.0272 | 0.0325 | 0.0483 | 0.0360 | 2.84 |
| Tl a | 0.5193 | 0.1824 | 0.5524 | 0.0302 | 0.0606 | 0.0946 | 0.0618 | 4.88 |
| Tl a | 0.4108 | 0.2348 | 0.8964 | 0.0284 | 0.0337 | 0.0457 | 0.0359 | 2.84 |
| Tl a | 0.0943 | 0.5483 | 0.3051 | 0.0277 | 0.0341 | 0.0518 | 0.0379 | 2.99 |
| Tl a | 0.5906 | 0.4569 | 0.1978 | 0.0259 | 0.0337 | 0.0433 | 0.0343 | 2.71 |
| Tl a | 0.9116 | 0.4519 | 0.6979 | 0.0276 | 0.0352 | 0.0389 | 0.0339 | 2.67 |
| Tl a | 0.4013 | 0.5388 | 0.8026 | 0.0266 | 0.0331 | 0.0421 | 0.0339 | 2.68 |
| Tl a | 0.0668 | 0.2382 | 0.4000 | 0.0280 | 0.0348 | 0.0477 | 0.0368 | 2.91 |
| Tl a | 0.9959 | 0.1823 | 0.0583 | 0.0329 | 0.0457 | 0.0673 | 0.0486 | 3.84 |
| Tl a | 0.9276 | 0.7676 | 0.6022 | 0.0294 | 0.0345 | 0.0445 | 0.0361 | 2.85 |
| Tl a | 0.9980 | 0.8154 | 0.9411 | 0.0322 | 0.0449 | 0.0684 | 0.0485 | 3.83 |

| T (K) | Mean U of Cl | Mean U of Sc | Mean U of Fe | Mean U of Br | Mean U of Tl |
| --- | --- | --- | --- | --- | --- |
| 0 | 0.0044 | 0.0025 | 0.0026 | 0.0031 | 0.0025 |
| 100 | 0.0119 | 0.0073 | 0.0083 | 0.0110 | 0.0139 |
| 200 | 0.0223 | 0.0136 | 0.0157 | 0.0213 | 0.0276 |
| 300 | 0.0330 | 0.0200 | 0.0232 | 0.0318 | 0.0413 |
| 400 | 0.0437 | 0.0265 | 0.0308 | 0.0423 | 0.0550 |
| 600 | 0.0654 | 0.0396 | 0.0461 | 0.0634 | 0.0825 |
| 900 | 0.0979 | 0.0592 | 0.0691 | 0.0950 | 0.1237 |

#### The strongest X-ray line, worked through

For −1 1 3, d = 3.6707 Å, so 2θ = 24.23° and sin θ/λ = 0.1362 per Å. Each element's sum is over its atoms in the calculated cell of 48, and holds their phases and thermal factors.

| Element | f (electrons) | Sum, real part | Imaginary part |
| --- | --- | --- | --- |
| Cl | 14.06 | 2.792 | 0.429 |
| Sc | 17.09 | −1.934 | 0.135 |
| Fe | 22.33 | −1.923 | −0.012 |
| Br | 30.76 | 5.097 | −0.207 |
| Tl | 74.03 | −11.776 | −0.189 |

Adding f times each sum gives |F| = 751.8 electrons. The line's strength is |F|² times the number of equivalent reflections, 2, times the Lorentz and polarisation factor (1 + cos²2θ)/(sin²θ·cos θ) = 42.5. Neutrons have the same form without the factor 1 + cos²2θ.

#### Lines

From 2θ = 3.1° to 70°, 727 distinct reflections reach 1% of the strongest for X-rays or for neutrons. These are the 150 strongest. Reflections that overlap are listed apart.

| h k l | d (Å) | 2θ (°) | Equivalents | X-ray F (electrons) | X-ray strength (strongest = 100) | Neutron F (fm) | Neutron strength (strongest = 100) |
| --- | --- | --- | --- | --- | --- | --- | --- |
| 0 1 −2 | 7.7422 | 11.42 | 2 | 116.3 | 11.2 | 13.8 | 4.3 |
| 0 0 2 | 7.4317 | 11.90 | 2 | 25.6 | 0.5 | 49.8 | 51.9 |
| 1 1 −1 | 6.5151 | 13.58 | 2 | 49.4 | 1.4 | 58.8 | 55.7 |
| 1 −1 1 | 6.5037 | 13.60 | 2 | 29.5 | 0.5 | 57.0 | 52.1 |
| 0 2 0 | 6.4103 | 13.80 | 2 | 203.5 | 23.4 | 22.8 | 8.1 |
| 0 2 −2 | 6.0382 | 14.66 | 2 | 201.3 | 20.2 | 31.9 | 14.1 |
| −1 1 1 | 5.6958 | 15.54 | 2 | 35.7 | 0.6 | 32.9 | 13.3 |
| 1 1 1 | 5.6442 | 15.69 | 2 | 67.3 | 2.0 | 45.8 | 25.4 |
| 0 1 2 | 5.6169 | 15.76 | 2 | 307.8 | 40.8 | 27.4 | 9.0 |
| −1 1 2 | 4.5646 | 19.43 | 2 | 251.1 | 17.7 | 21.9 | 3.8 |
| 1 1 2 | 4.5228 | 19.61 | 2 | 274.6 | 20.7 | 21.8 | 3.7 |
| 0 3 −2 | 4.4570 | 19.90 | 2 | 419.5 | 46.9 | 25.3 | 4.9 |
| 1 1 −3 | 4.3879 | 20.22 | 2 | 318.9 | 26.2 | 6.9 | 0.4 |
| 1 −1 3 | 4.3572 | 20.37 | 2 | 324.9 | 26.8 | 14.3 | 1.5 |
| 0 3 0 | 4.2736 | 20.77 | 2 | 439.8 | 47.2 | 11.4 | 0.9 |
| 1 0 −3 | 4.1887 | 21.19 | 2 | 273.9 | 17.5 | 35.7 | 8.6 |
| 1 0 3 | 4.1534 | 21.38 | 2 | 292.3 | 19.6 | 33.1 | 7.2 |
| 1 2 −3 | 4.1151 | 21.58 | 2 | 373.8 | 31.5 | 50.8 | 16.7 |
| 1 −2 3 | 4.0982 | 21.67 | 2 | 407.6 | 37.1 | 43.1 | 12.0 |
| 1 −3 1 | 3.9356 | 22.57 | 2 | 583.1 | 69.7 | 87.3 | 45.4 |
| 1 3 −1 | 3.9234 | 22.65 | 2 | 547.2 | 61.0 | 87.9 | 45.7 |
| 0 2 −4 | 3.8711 | 22.96 | 2 | 310.9 | 19.1 | 24.6 | 3.5 |
| 2 0 0 | 3.8641 | 23.00 | 2 | 476.0 | 44.7 | 49.6 | 14.1 |
| 2 0 −1 | 3.7483 | 23.72 | 2 | 314.4 | 18.3 | 11.1 | 0.7 |
| 2 0 1 | 3.7313 | 23.83 | 2 | 373.0 | 25.5 | 8.5 | 0.4 |
| −1 1 3 | 3.6707 | 24.23 | 2 | 751.8 | 100.0 | 83.9 | 36.6 |
| 1 1 3 | 3.6410 | 24.43 | 2 | 675.9 | 79.4 | 88.2 | 39.7 |
| 1 3 −3 | 3.5730 | 24.90 | 2 | 343.4 | 19.7 | 60.5 | 18.0 |
| 1 −3 3 | 3.5673 | 24.94 | 2 | 276.8 | 12.8 | 58.8 | 17.0 |
| −2 1 1 | 3.5186 | 25.29 | 2 | 290.1 | 13.6 | 25.6 | 3.1 |
| 2 1 1 | 3.4942 | 25.47 | 2 | 258.4 | 10.6 | 27.8 | 3.6 |
| 0 4 −2 | 3.4215 | 26.02 | 2 | 271.9 | 11.3 | 37.5 | 6.4 |
| 1 3 1 | 3.3746 | 26.39 | 2 | 272.4 | 11.0 | 21.0 | 1.9 |
| 2 2 −1 | 3.3617 | 26.49 | 2 | 234.1 | 8.0 | 48.4 | 10.3 |
| 2 −2 0 | 3.3182 | 26.85 | 2 | 476.1 | 32.3 | 67.1 | 19.2 |
| 2 2 0 | 3.3006 | 26.99 | 2 | 520.8 | 38.2 | 61.9 | 16.2 |
| 0 1 4 | 3.2700 | 27.25 | 2 | 465.4 | 29.9 | 114.3 | 54.2 |
| −1 2 3 | 3.1067 | 28.71 | 2 | 309.3 | 11.8 | 24.7 | 2.3 |
| 1 2 3 | 3.0851 | 28.92 | 2 | 318.3 | 12.3 | 33.8 | 4.2 |
| 2 2 −3 | 3.0284 | 29.47 | 2 | 616.9 | 44.5 | 109.4 | 42.7 |
| −1 1 4 | 3.0221 | 29.53 | 2 | 693.8 | 56.0 | 140.9 | 70.6 |
| 0 4 −4 | 3.0191 | 29.56 | 2 | 666.1 | 51.5 | 97.3 | 33.6 |
| 1 4 −3 | 3.0181 | 29.57 | 2 | 309.5 | 11.1 | 10.6 | 0.4 |
| 2 −2 3 | 3.0149 | 29.61 | 2 | 659.2 | 50.3 | 105.6 | 39.5 |
| 1 1 4 | 3.0010 | 29.75 | 2 | 748.6 | 64.2 | 140.4 | 69.2 |
| 1 −4 0 | 2.9669 | 30.10 | 2 | 143.6 | 2.3 | 58.9 | 11.9 |
| 1 4 0 | 2.9544 | 30.23 | 2 | 146.0 | 2.4 | 53.7 | 9.8 |
| 2 −3 1 | 2.9541 | 30.23 | 2 | 814.4 | 73.4 | 144.7 | 71.3 |
| 2 3 −1 | 2.9438 | 30.34 | 2 | 927.9 | 94.5 | 136.3 | 62.8 |
| 1 2 −5 | 2.9344 | 30.44 | 2 | 676.9 | 50.0 | 103.4 | 35.9 |
| 1 1 −5 | 2.9294 | 30.49 | 2 | 474.7 | 24.5 | 37.0 | 4.6 |
| 1 −2 5 | 2.9201 | 30.59 | 2 | 621.2 | 41.6 | 106.9 | 38.0 |
| 1 −1 5 | 2.9122 | 30.68 | 2 | 381.9 | 15.6 | 32.9 | 3.6 |
| 2 −3 0 | 2.8748 | 31.08 | 2 | 839.8 | 73.5 | 158.7 | 81.3 |
| 2 3 0 | 2.8577 | 31.28 | 2 | 827.7 | 70.5 | 167.7 | 89.8 |
| −2 2 2 | 2.8479 | 31.39 | 2 | 336.4 | 11.6 | 41.5 | 5.5 |
| 1 4 −4 | 2.8140 | 31.77 | 2 | 253.0 | 6.4 | 56.6 | 9.9 |
| 1 −4 4 | 2.8103 | 31.82 | 2 | 274.5 | 7.5 | 56.5 | 9.9 |
| 0 2 4 | 2.8084 | 31.84 | 2 | 380.1 | 14.3 | 38.9 | 4.7 |
| 1 3 −5 | 2.7961 | 31.98 | 2 | 202.1 | 4.0 | 58.7 | 10.5 |
| 2 3 −3 | 2.7903 | 32.05 | 2 | 553.3 | 29.9 | 98.6 | 29.7 |
| 2 −3 3 | 2.7849 | 32.11 | 2 | 635.4 | 39.2 | 104.7 | 33.3 |
| 1 0 −5 | 2.7832 | 32.13 | 2 | 235.8 | 5.4 | 57.9 | 10.2 |
| 2 1 −4 | 2.7798 | 32.18 | 2 | 426.6 | 17.6 | 78.7 | 18.7 |
| 2 −1 4 | 2.7574 | 32.44 | 2 | 443.2 | 18.7 | 82.2 | 20.1 |
| 2 2 −4 | 2.7432 | 32.62 | 2 | 784.0 | 57.7 | 179.3 | 95.0 |
| −1 4 1 | 2.7423 | 32.63 | 2 | 754.0 | 53.4 | 113.6 | 38.1 |
| 1 4 1 | 2.7290 | 32.79 | 2 | 613.9 | 35.0 | 105.7 | 32.7 |
| 2 −2 4 | 2.7265 | 32.82 | 2 | 799.2 | 59.2 | 185.1 | 100.0 |
| 2 0 −4 | 2.6909 | 33.27 | 2 | 196.1 | 3.5 | 63.8 | 11.6 |
| 2 0 4 | 2.6660 | 33.59 | 2 | 242.3 | 5.2 | 67.4 | 12.7 |
| 0 2 −6 | 2.6514 | 33.78 | 2 | 380.5 | 12.6 | 78.9 | 17.2 |
| −1 2 4 | 2.6478 | 33.83 | 2 | 359.7 | 11.2 | 76.6 | 16.2 |
| 1 2 4 | 2.6314 | 34.04 | 2 | 372.6 | 11.9 | 79.1 | 17.1 |
| −1 3 3 | 2.6246 | 34.13 | 2 | 206.8 | 3.6 | 69.4 | 13.1 |
| 0 4 2 | 2.6218 | 34.17 | 2 | 488.3 | 20.2 | 116.7 | 36.9 |
| 1 3 3 | 2.6094 | 34.34 | 2 | 180.4 | 2.7 | 73.2 | 14.4 |
| 0 5 −4 | 2.5867 | 34.65 | 2 | 1019.8 | 85.7 | 194.5 | 99.9 |
| 2 −4 2 | 2.5643 | 34.96 | 2 | 149.4 | 1.8 | 63.8 | 10.6 |
| 0 5 0 | 2.5641 | 34.96 | 2 | 653.2 | 34.5 | 128.6 | 42.9 |
| 2 4 −2 | 2.5590 | 35.04 | 2 | 177.7 | 2.5 | 69.8 | 12.6 |
| 1 −2 6 | 2.5022 | 35.86 | 2 | 366.0 | 10.2 | 55.3 | 7.6 |
| 0 0 6 | 2.4772 | 36.23 | 2 | 499.8 | 18.7 | 58.1 | 8.2 |
| 1 4 2 | 2.4767 | 36.24 | 2 | 410.3 | 12.6 | 67.7 | 11.1 |
| 3 0 −2 | 2.4410 | 36.79 | 2 | 371.2 | 10.0 | 46.1 | 5.0 |
| 3 0 2 | 2.4270 | 37.01 | 2 | 378.7 | 10.2 | 59.1 | 8.2 |
| 0 4 −6 | 2.4238 | 37.06 | 2 | 396.1 | 11.2 | 51.9 | 6.3 |
| −3 1 2 | 2.3502 | 38.27 | 2 | 706.5 | 33.1 | 126.7 | 35.3 |
| 3 1 2 | 2.3330 | 38.56 | 2 | 623.6 | 25.3 | 128.9 | 36.1 |
| 0 1 6 | 2.2848 | 39.41 | 2 | 566.2 | 19.9 | 110.1 | 25.3 |
| −1 4 3 | 2.2423 | 40.18 | 2 | 677.9 | 27.3 | 104.9 | 22.2 |
| 1 4 3 | 2.2314 | 40.39 | 2 | 715.3 | 30.1 | 93.7 | 17.6 |
| 0 6 −4 | 2.2285 | 40.44 | 2 | 802.8 | 37.8 | 158.6 | 50.1 |
| −3 1 3 | 2.1982 | 41.03 | 2 | 243.2 | 3.4 | 74.4 | 10.8 |
| 0 5 2 | 2.1940 | 41.11 | 2 | 410.8 | 9.5 | 76.5 | 11.3 |
| 2 2 −6 | 2.1939 | 41.11 | 2 | 435.8 | 10.7 | 123.1 | 29.3 |
| 1 2 −7 | 2.1851 | 41.28 | 2 | 522.7 | 15.3 | 85.8 | 14.1 |
| 2 −2 6 | 2.1786 | 41.41 | 2 | 456.6 | 11.6 | 110.9 | 23.5 |
| −2 4 2 | 2.1779 | 41.43 | 2 | 229.3 | 2.9 | 71.9 | 9.9 |
| 1 −2 7 | 2.1759 | 41.47 | 2 | 543.1 | 16.3 | 83.0 | 13.1 |
| 3 3 −3 | 2.1717 | 41.55 | 2 | 309.2 | 5.3 | 83.2 | 13.2 |
| 3 −3 3 | 2.1679 | 41.63 | 2 | 289.2 | 4.6 | 83.5 | 13.2 |
| 3 2 −4 | 2.1507 | 41.98 | 2 | 599.1 | 19.4 | 96.9 | 17.5 |
| 1 −6 1 | 2.1457 | 42.08 | 2 | 511.5 | 14.0 | 45.9 | 3.9 |
| 1 1 −7 | 2.1450 | 42.09 | 2 | 434.5 | 10.1 | 104.6 | 20.3 |
| 1 6 −1 | 2.1401 | 42.19 | 2 | 472.2 | 11.9 | 37.6 | 2.6 |
| 3 −2 4 | 2.1386 | 42.22 | 2 | 557.2 | 16.5 | 77.1 | 11.0 |
| 0 6 0 | 2.1368 | 42.26 | 2 | 386.5 | 7.9 | 112.2 | 23.2 |
| 1 −1 7 | 2.1351 | 42.30 | 2 | 475.5 | 12.0 | 96.7 | 17.2 |
| −3 3 1 | 2.1337 | 42.33 | 2 | 245.6 | 3.2 | 73.4 | 9.9 |
| 3 3 1 | 2.1185 | 42.64 | 2 | 278.7 | 4.0 | 74.0 | 9.9 |
| 0 2 6 | 2.0747 | 43.59 | 2 | 480.0 | 11.4 | 90.1 | 14.2 |
| −3 1 4 | 2.0332 | 44.53 | 2 | 590.3 | 16.5 | 75.9 | 9.7 |
| 3 1 4 | 2.0140 | 44.97 | 2 | 604.1 | 16.8 | 69.5 | 8.0 |
| 0 2 −8 | 1.9843 | 45.69 | 2 | 364.8 | 5.9 | 105.5 | 17.9 |
| 1 5 −7 | 1.9659 | 46.14 | 2 | 616.0 | 16.5 | 98.5 | 15.3 |
| 1 −5 7 | 1.9619 | 46.24 | 2 | 642.6 | 17.9 | 104.0 | 17.1 |
| 3 3 −5 | 1.9575 | 46.35 | 2 | 321.5 | 4.5 | 96.4 | 14.6 |
| 3 −3 5 | 1.9475 | 46.60 | 2 | 228.6 | 2.2 | 91.9 | 13.1 |
| 2 −6 4 | 1.9310 | 47.02 | 2 | 451.9 | 8.5 | 98.7 | 14.9 |
| 2 6 −4 | 1.9299 | 47.05 | 2 | 382.7 | 6.1 | 92.3 | 13.0 |
| 4 0 −1 | 1.9182 | 47.35 | 2 | 500.2 | 10.3 | 58.6 | 5.2 |
| 0 6 2 | 1.8826 | 48.31 | 2 | 222.5 | 1.9 | 87.1 | 11.1 |
| 1 4 −8 | 1.8803 | 48.37 | 2 | 445.8 | 7.8 | 102.7 | 15.4 |
| 1 −4 8 | 1.8749 | 48.52 | 2 | 462.9 | 8.3 | 96.8 | 13.6 |
| 4 0 −2 | 1.8741 | 48.54 | 2 | 528.4 | 10.8 | 148.4 | 32.0 |
| 4 0 2 | 1.8657 | 48.77 | 2 | 572.6 | 12.6 | 149.8 | 32.3 |
| −2 2 6 | 1.8353 | 49.63 | 2 | 518.4 | 9.9 | 137.7 | 26.5 |
| 4 1 2 | 1.8216 | 50.03 | 2 | 377.2 | 5.2 | 89.1 | 11.0 |
| 2 2 6 | 1.8205 | 50.06 | 2 | 423.1 | 6.5 | 134.9 | 25.1 |
| 1 −7 0 | 1.7846 | 51.14 | 2 | 419.0 | 6.1 | 89.6 | 10.7 |
| 1 7 0 | 1.7798 | 51.29 | 2 | 465.5 | 7.4 | 97.0 | 12.4 |
| 2 −7 4 | 1.7355 | 52.70 | 2 | 573.8 | 10.6 | 131.6 | 21.9 |
| 2 7 −4 | 1.7334 | 52.77 | 2 | 665.7 | 14.2 | 139.8 | 24.7 |
| 3 −6 2 | 1.7110 | 53.51 | 2 | 543.0 | 9.2 | 95.2 | 11.2 |
| 3 6 −2 | 1.7050 | 53.72 | 2 | 485.3 | 7.3 | 100.2 | 12.3 |
| 3 −6 0 | 1.6495 | 55.68 | 2 | 436.1 | 5.4 | 97.0 | 10.9 |
| 0 7 2 | 1.6467 | 55.78 | 2 | 566.7 | 9.1 | 106.7 | 13.1 |
| 3 6 0 | 1.6398 | 56.04 | 2 | 518.4 | 7.5 | 103.2 | 12.2 |
| 3 2 6 | 1.6082 | 57.24 | 2 | 430.0 | 4.9 | 100.8 | 11.3 |
| 0 4 −10 | 1.5814 | 58.30 | 2 | 658.9 | 11.1 | 150.0 | 24.3 |
| 2 −1 9 | 1.5644 | 59.00 | 2 | 542.5 | 7.3 | 99.9 | 10.6 |
| 0 5 6 | 1.5292 | 60.50 | 2 | 581.4 | 8.0 | 116.4 | 13.8 |
| 2 5 5 | 1.5269 | 60.59 | 2 | 509.5 | 6.1 | 98.5 | 9.9 |
| 0 3 8 | 1.5170 | 61.03 | 2 | 635.4 | 9.3 | 138.1 | 19.2 |
| 4 −6 2 | 1.4770 | 62.87 | 2 | 381.8 | 3.2 | 105.5 | 10.7 |
| 4 6 −2 | 1.4719 | 63.11 | 2 | 432.2 | 4.0 | 125.1 | 15.0 |
| 4 5 −6 | 1.4604 | 63.67 | 2 | 396.8 | 3.3 | 107.0 | 10.8 |
| 3 6 −8 | 1.4471 | 64.32 | 2 | 421.0 | 3.7 | 105.8 | 10.4 |
| 5 3 1 | 1.4260 | 65.39 | 2 | 421.9 | 3.5 | 103.9 | 9.8 |

### Limits

As a test, six supercells were drawn from the harmonic phonons' own distribution of displacements, with zero-point motion. This is the rms force that the harmonic constants miss in them, as a share of the whole, at the first of 100, 300 and 600 K where it passes 40%. A large share need not shift an element's mean frequency much.

| T (K) | All atoms of ordering F3-166 | Cl | Br | Fe | Sc | Tl |
| --- | --- | --- | --- | --- | --- | --- |
| 300 | 41% | 39% | 40% | 38% | 27% | 50% |

| T (K) | All atoms of ordering F3-1 | Cl | Sc | Fe | Br | Tl |
| --- | --- | --- | --- | --- | --- | --- |
| 300 | 40% | 35% | 32% | 39% | 39% | 49% |

| T (K) | All atoms of ordering F3-642 | Cl | Sc | Fe | Br | Tl |
| --- | --- | --- | --- | --- | --- | --- |
| 300 | 39% | 36% | 27% | 35% | 39% | 49% |
| 600 | 63% | 59% | 37% | 51% | 61% | 74% |

Texture, absorption, anomalous scattering and diffuse scattering are left out. Each ordering is periodic, so lines that come only from its order would be weaker, broader or absent in a disordered sample. The neutron pattern is the nuclei's alone, with no magnetic lines. With the force constants interpolated between the supercell's own wave vectors, ordering F3-166 has imaginary modes down to 0.15i THz, which are left out of any sum that meets them. At q = (−1/8, −1/8, 3/8) in the conventional cell's reciprocal axes, interpolation gives 0.15i THz, and a supercell that holds that wave vector gives 0.27 THz. So that mode is an artefact of the interpolation. With the force constants interpolated between the supercell's own wave vectors, ordering F3-1 has imaginary modes down to 0.16i THz, which are left out of any sum that meets them. At q = (1/6, 1/6, 1/3) in the conventional cell's reciprocal axes, interpolation gives 0.16i THz, and a supercell that holds that wave vector gives 0.28 THz. So that mode is an artefact of the interpolation. With the force constants interpolated between the supercell's own wave vectors, ordering F3-642 has imaginary modes down to 0.15i THz, which are left out of any sum that meets them. At q = (−1/7, −1/7, 2/7) in the conventional cell's reciprocal axes, interpolation gives 0.15i THz, and a supercell that holds that wave vector gives 0.23 THz. So that mode is an artefact of the interpolation. In ordering F3-166 41% of the rms force at 300 K isn't harmonic, so its values at that temperature and above are rough. In ordering F3-1 40% of the rms force at 300 K isn't harmonic, so its values at that temperature and above are rough. In ordering F3-642 63% of the rms force at 600 K isn't harmonic, so its values at that temperature and above are rough. For Tl in ordering F3-642 49% of the rms force isn't harmonic at 300 K, so that element's motion is rough from there. No separate long-range electric term is added to the phonons, so the splitting of longitudinal from transverse optical modes is missing at Γ and rough near it. Fluorescence from Fe would raise the background at this wavelength (copper Kα₁).

## Local structure and the atoms' vibrations of polymorph F3

The phonons here are calculated in the learned interatomic potential that was used for the structure search.

Total scattering and X-ray absorption fine structure see distances between atoms, blurred by vibration. Neighbours tend to move together, so the blur is less than their separate motions would give. For two atoms joined by the unit vector d, the mean square relative displacement is σ² = d·U₁·d + d·U₂·d − 2⟨(d·u₁)(d·u₂)⟩, where U is an atom's own mean square displacement and the last term is summed over all the phonons with their phases.

Polymorph F3 is an ensemble of orderings. This covers ordering F3-166 (P1, 48 atoms), ordering F3-1 (P-1, 48 atoms) and ordering F3-642 (P1, 48 atoms), which stand for 71%, 16% and 11% of its weight at 300 K, each for itself and for any uncalculated orderings that are assigned to it.

### Ordering F3-166

The phonons are the learned potential's, from a supercell of 240 atoms and a mesh of 10×6×6 wave vectors. Distances are those of its static structure, with no thermal expansion.

#### Near contacts

Each row is a set of contacts that symmetry makes equal, in the first shell of its two elements. Two elements are listed if their shortest distance is within 1.25 times the larger of their nearest-neighbour distances. A shell ends at the widest gap in their distances that begins within 1.35 times the shortest. σ² is in Å². The last column is the share of the two atoms' separate motion at 300 K that their moving together removes.

| Pair | Length (Å) | In the primitive cell | σ² at 20 K | σ² at 100 K | σ² at 200 K | σ² at 300 K | σ² at 450 K | σ² at 600 K | Correlation |
| --- | --- | --- | --- | --- | --- | --- | --- | --- | --- |
| Sc–Cl | 2.465 | 1 | 0.0031 | 0.0033 | 0.0044 | 0.0058 | 0.0081 | 0.0106 | 84% |
| Sc–Cl | 2.489 | 1 | 0.0032 | 0.0035 | 0.0046 | 0.0061 | 0.0086 | 0.0112 | 86% |
| Sc–Cl | 2.489 | 1 | 0.0032 | 0.0034 | 0.0046 | 0.0061 | 0.0085 | 0.0111 | 86% |
| Fe–Cl | 2.339 | 1 | 0.0030 | 0.0034 | 0.0046 | 0.0061 | 0.0087 | 0.0113 | 87% |
| Tl–Cl | 3.142 | 1 | 0.0055 | 0.0113 | 0.0208 | 0.0307 | 0.0457 | 0.0607 | 46% |
| Tl–Cl | 3.159 | 1 | 0.0052 | 0.0117 | 0.0216 | 0.0319 | 0.0475 | 0.0631 | 51% |
| Tl–Cl | 3.180 | 1 | 0.0054 | 0.0108 | 0.0197 | 0.0290 | 0.0432 | 0.0574 | 56% |
| Tl–Cl | 3.181 | 1 | 0.0052 | 0.0097 | 0.0176 | 0.0258 | 0.0383 | 0.0509 | 51% |
| Tl–Cl | 3.193 | 1 | 0.0054 | 0.0106 | 0.0193 | 0.0285 | 0.0423 | 0.0563 | 53% |
| Tl–Cl | 3.199 | 1 | 0.0055 | 0.0113 | 0.0207 | 0.0305 | 0.0453 | 0.0603 | 46% |
| Tl–Cl | 3.217 | 1 | 0.0055 | 0.0108 | 0.0198 | 0.0292 | 0.0434 | 0.0577 | 51% |
| Tl–Cl | 3.223 | 1 | 0.0055 | 0.0107 | 0.0194 | 0.0286 | 0.0425 | 0.0565 | 49% |
| Tl–Cl | 3.242 | 1 | 0.0069 | 0.0159 | 0.0299 | 0.0443 | 0.0661 | 0.0879 | 59% |
| Tl–Cl | 3.250 | 1 | 0.0057 | 0.0113 | 0.0208 | 0.0307 | 0.0456 | 0.0606 | 44% |
| Tl–Cl | 3.308 | 1 | 0.0062 | 0.0132 | 0.0246 | 0.0363 | 0.0541 | 0.0719 | 39% |
| Tl–Cl | 3.316 | 1 | 0.0072 | 0.0165 | 0.0310 | 0.0460 | 0.0686 | 0.0913 | 38% |
| Tl–Cl | 3.332 | 1 | 0.0064 | 0.0143 | 0.0267 | 0.0394 | 0.0588 | 0.0782 | 38% |
| Tl–Cl | 3.641 | 1 | 0.0115 | 0.0367 | 0.0715 | 0.1067 | 0.1596 | 0.2127 | 9% |
| Tl–Cl | 3.645 | 1 | 0.0074 | 0.0222 | 0.0427 | 0.0635 | 0.0950 | 0.1264 | 13% |
| Tl–Cl | 3.691 | 1 | 0.0116 | 0.0373 | 0.0726 | 0.1083 | 0.1621 | 0.2160 | 0% |
| Tl–Cl | 4.076 | 1 | 0.0122 | 0.0398 | 0.0777 | 0.1159 | 0.1735 | 0.2312 | −2% |
| Sc–Br | 2.613 | 1 | 0.0026 | 0.0030 | 0.0043 | 0.0059 | 0.0085 | 0.0111 | 83% |
| Sc–Br | 2.614 | 1 | 0.0026 | 0.0030 | 0.0043 | 0.0059 | 0.0085 | 0.0111 | 83% |
| Sc–Br | 2.630 | 1 | 0.0027 | 0.0032 | 0.0047 | 0.0064 | 0.0093 | 0.0122 | 83% |
| Sc–Br | 2.633 | 1 | 0.0027 | 0.0032 | 0.0046 | 0.0064 | 0.0091 | 0.0120 | 83% |
| Sc–Br | 2.634 | 1 | 0.0027 | 0.0032 | 0.0047 | 0.0065 | 0.0094 | 0.0123 | 83% |
| Sc–Br | 2.641 | 1 | 0.0027 | 0.0032 | 0.0047 | 0.0065 | 0.0094 | 0.0124 | 83% |
| Sc–Br | 2.658 | 1 | 0.0029 | 0.0034 | 0.0050 | 0.0069 | 0.0100 | 0.0132 | 85% |
| Sc–Br | 2.660 | 1 | 0.0029 | 0.0034 | 0.0051 | 0.0071 | 0.0102 | 0.0134 | 85% |
| Sc–Br | 2.673 | 1 | 0.0029 | 0.0035 | 0.0053 | 0.0074 | 0.0108 | 0.0142 | 79% |
| Fe–Br | 2.510 | 1 | 0.0027 | 0.0034 | 0.0053 | 0.0075 | 0.0109 | 0.0143 | 82% |
| Fe–Br | 2.515 | 1 | 0.0027 | 0.0035 | 0.0054 | 0.0076 | 0.0111 | 0.0146 | 81% |
| Fe–Br | 2.525 | 1 | 0.0028 | 0.0036 | 0.0056 | 0.0079 | 0.0115 | 0.0152 | 83% |
| Fe–Br | 2.540 | 1 | 0.0030 | 0.0039 | 0.0062 | 0.0088 | 0.0129 | 0.0171 | 78% |
| Fe–Br | 2.545 | 1 | 0.0030 | 0.0041 | 0.0065 | 0.0093 | 0.0135 | 0.0179 | 77% |
| Fe–Br | 2.547 | 1 | 0.0031 | 0.0041 | 0.0065 | 0.0092 | 0.0135 | 0.0179 | 78% |
| Fe–Br | 2.564 | 1 | 0.0032 | 0.0043 | 0.0069 | 0.0099 | 0.0145 | 0.0192 | 77% |
| Fe–Br | 2.596 | 1 | 0.0035 | 0.0050 | 0.0083 | 0.0119 | 0.0176 | 0.0233 | 75% |
| Fe–Br | 2.600 | 1 | 0.0035 | 0.0050 | 0.0083 | 0.0120 | 0.0176 | 0.0233 | 76% |
| Fe–Br | 2.601 | 1 | 0.0035 | 0.0050 | 0.0083 | 0.0120 | 0.0176 | 0.0233 | 75% |
| Fe–Br | 2.607 | 1 | 0.0036 | 0.0052 | 0.0086 | 0.0125 | 0.0184 | 0.0243 | 74% |
| Tl–Br | 3.059 | 1 | 0.0032 | 0.0058 | 0.0105 | 0.0155 | 0.0231 | 0.0307 | 76% |
| Tl–Br | 3.059 | 1 | 0.0032 | 0.0058 | 0.0105 | 0.0155 | 0.0231 | 0.0307 | 75% |
| Tl–Br | 3.065 | 1 | 0.0032 | 0.0058 | 0.0107 | 0.0157 | 0.0234 | 0.0311 | 74% |
| Tl–Br | 3.070 | 1 | 0.0033 | 0.0059 | 0.0109 | 0.0160 | 0.0238 | 0.0317 | 73% |
| Tl–Br | 3.158 | 1 | 0.0047 | 0.0113 | 0.0215 | 0.0320 | 0.0479 | 0.0637 | 65% |
| Tl–Br | 3.165 | 1 | 0.0040 | 0.0088 | 0.0165 | 0.0245 | 0.0366 | 0.0487 | 59% |
| Tl–Br | 3.166 | 1 | 0.0048 | 0.0118 | 0.0226 | 0.0336 | 0.0502 | 0.0669 | 65% |
| Tl–Br | 3.168 | 1 | 0.0040 | 0.0090 | 0.0170 | 0.0251 | 0.0375 | 0.0499 | 57% |
| Tl–Br | 3.171 | 1 | 0.0040 | 0.0089 | 0.0168 | 0.0250 | 0.0372 | 0.0496 | 58% |
| Tl–Br | 3.173 | 1 | 0.0053 | 0.0142 | 0.0273 | 0.0407 | 0.0609 | 0.0811 | 65% |
| Tl–Br | 3.184 | 1 | 0.0050 | 0.0128 | 0.0246 | 0.0366 | 0.0547 | 0.0728 | 60% |
| Tl–Br | 3.186 | 1 | 0.0040 | 0.0091 | 0.0172 | 0.0255 | 0.0381 | 0.0507 | 55% |
| Tl–Br | 3.188 | 1 | 0.0039 | 0.0087 | 0.0164 | 0.0243 | 0.0362 | 0.0482 | 54% |
| Tl–Br | 3.191 | 1 | 0.0036 | 0.0079 | 0.0148 | 0.0220 | 0.0328 | 0.0436 | 63% |
| Tl–Br | 3.194 | 1 | 0.0040 | 0.0092 | 0.0174 | 0.0258 | 0.0385 | 0.0512 | 62% |
| Tl–Br | 3.196 | 1 | 0.0042 | 0.0095 | 0.0179 | 0.0266 | 0.0396 | 0.0528 | 55% |
| Tl–Br | 3.197 | 1 | 0.0039 | 0.0087 | 0.0163 | 0.0242 | 0.0361 | 0.0480 | 64% |
| Tl–Br | 3.199 | 1 | 0.0037 | 0.0084 | 0.0157 | 0.0233 | 0.0347 | 0.0462 | 60% |
| Tl–Br | 3.201 | 1 | 0.0036 | 0.0081 | 0.0153 | 0.0226 | 0.0338 | 0.0449 | 62% |
| Tl–Br | 3.211 | 1 | 0.0040 | 0.0093 | 0.0175 | 0.0260 | 0.0388 | 0.0516 | 52% |
| Tl–Br | 3.212 | 1 | 0.0039 | 0.0088 | 0.0166 | 0.0246 | 0.0368 | 0.0489 | 64% |
| Tl–Br | 3.230 | 1 | 0.0038 | 0.0085 | 0.0160 | 0.0238 | 0.0355 | 0.0472 | 57% |
| Tl–Br | 3.230 | 1 | 0.0041 | 0.0096 | 0.0181 | 0.0269 | 0.0401 | 0.0534 | 58% |
| Tl–Br | 3.235 | 1 | 0.0037 | 0.0079 | 0.0148 | 0.0220 | 0.0327 | 0.0436 | 61% |
| Tl–Br | 3.238 | 1 | 0.0045 | 0.0108 | 0.0205 | 0.0305 | 0.0456 | 0.0606 | 57% |
| Tl–Br | 3.242 | 1 | 0.0038 | 0.0081 | 0.0152 | 0.0224 | 0.0335 | 0.0445 | 59% |
| Tl–Br | 3.250 | 1 | 0.0047 | 0.0114 | 0.0217 | 0.0323 | 0.0483 | 0.0643 | 51% |
| Tl–Br | 3.256 | 1 | 0.0039 | 0.0087 | 0.0163 | 0.0242 | 0.0360 | 0.0480 | 60% |
| Tl–Br | 3.256 | 1 | 0.0039 | 0.0087 | 0.0163 | 0.0242 | 0.0362 | 0.0481 | 61% |
| Tl–Br | 3.257 | 1 | 0.0047 | 0.0114 | 0.0217 | 0.0323 | 0.0483 | 0.0643 | 52% |
| Tl–Br | 3.258 | 1 | 0.0047 | 0.0115 | 0.0219 | 0.0326 | 0.0487 | 0.0648 | 50% |
| Tl–Br | 3.284 | 1 | 0.0047 | 0.0116 | 0.0223 | 0.0331 | 0.0494 | 0.0658 | 69% |
| Tl–Br | 3.291 | 1 | 0.0041 | 0.0097 | 0.0184 | 0.0273 | 0.0407 | 0.0542 | 51% |
| Tl–Br | 3.292 | 1 | 0.0046 | 0.0115 | 0.0220 | 0.0327 | 0.0489 | 0.0651 | 68% |
| Tl–Br | 3.298 | 1 | 0.0042 | 0.0099 | 0.0187 | 0.0277 | 0.0414 | 0.0551 | 51% |
| Tl–Br | 3.300 | 1 | 0.0047 | 0.0118 | 0.0226 | 0.0336 | 0.0503 | 0.0669 | 67% |
| Tl–Br | 3.300 | 1 | 0.0039 | 0.0092 | 0.0174 | 0.0258 | 0.0385 | 0.0513 | 44% |
| Tl–Br | 3.301 | 1 | 0.0041 | 0.0093 | 0.0176 | 0.0260 | 0.0389 | 0.0517 | 50% |
| Tl–Br | 3.307 | 1 | 0.0041 | 0.0094 | 0.0178 | 0.0264 | 0.0394 | 0.0524 | 50% |
| Tl–Br | 3.309 | 1 | 0.0039 | 0.0093 | 0.0175 | 0.0260 | 0.0387 | 0.0516 | 52% |
| Tl–Br | 3.320 | 1 | 0.0041 | 0.0101 | 0.0192 | 0.0285 | 0.0425 | 0.0566 | 42% |
| Tl–Br | 3.323 | 1 | 0.0040 | 0.0098 | 0.0187 | 0.0277 | 0.0414 | 0.0551 | 43% |
| Tl–Br | 3.328 | 1 | 0.0041 | 0.0103 | 0.0196 | 0.0291 | 0.0435 | 0.0579 | 42% |
| Tl–Br | 3.341 | 1 | 0.0048 | 0.0120 | 0.0229 | 0.0341 | 0.0510 | 0.0679 | 50% |
| Tl–Br | 3.341 | 1 | 0.0043 | 0.0101 | 0.0192 | 0.0285 | 0.0426 | 0.0567 | 48% |
| Tl–Br | 3.346 | 1 | 0.0043 | 0.0102 | 0.0193 | 0.0287 | 0.0428 | 0.0570 | 47% |
| Tl–Br | 3.351 | 1 | 0.0040 | 0.0093 | 0.0176 | 0.0261 | 0.0389 | 0.0518 | 56% |
| Tl–Br | 3.352 | 1 | 0.0041 | 0.0094 | 0.0178 | 0.0264 | 0.0393 | 0.0524 | 55% |
| Tl–Br | 3.352 | 1 | 0.0050 | 0.0129 | 0.0248 | 0.0369 | 0.0552 | 0.0735 | 50% |
| Tl–Br | 3.353 | 1 | 0.0040 | 0.0098 | 0.0186 | 0.0277 | 0.0413 | 0.0550 | 47% |
| Tl–Br | 3.354 | 1 | 0.0041 | 0.0096 | 0.0181 | 0.0269 | 0.0401 | 0.0534 | 58% |
| Tl–Br | 3.358 | 1 | 0.0041 | 0.0099 | 0.0188 | 0.0280 | 0.0418 | 0.0556 | 47% |
| Tl–Br | 3.361 | 1 | 0.0042 | 0.0106 | 0.0201 | 0.0299 | 0.0446 | 0.0594 | 46% |
| Tl–Br | 3.372 | 1 | 0.0052 | 0.0141 | 0.0272 | 0.0405 | 0.0605 | 0.0806 | 45% |
| Tl–Br | 3.378 | 1 | 0.0051 | 0.0133 | 0.0255 | 0.0380 | 0.0568 | 0.0757 | 43% |
| Tl–Br | 3.378 | 1 | 0.0053 | 0.0145 | 0.0280 | 0.0417 | 0.0624 | 0.0831 | 45% |
| Tl–Br | 3.380 | 1 | 0.0054 | 0.0148 | 0.0285 | 0.0424 | 0.0635 | 0.0845 | 49% |
| Tl–Br | 3.389 | 1 | 0.0052 | 0.0138 | 0.0266 | 0.0396 | 0.0593 | 0.0789 | 39% |
| Tl–Br | 3.391 | 1 | 0.0043 | 0.0106 | 0.0202 | 0.0300 | 0.0447 | 0.0596 | 56% |
| Tl–Br | 3.391 | 1 | 0.0054 | 0.0147 | 0.0284 | 0.0423 | 0.0633 | 0.0843 | 45% |
| Tl–Br | 3.392 | 1 | 0.0055 | 0.0148 | 0.0286 | 0.0427 | 0.0638 | 0.0850 | 41% |
| Tl–Br | 3.396 | 1 | 0.0055 | 0.0152 | 0.0295 | 0.0439 | 0.0657 | 0.0875 | 45% |
| Tl–Br | 3.398 | 1 | 0.0055 | 0.0153 | 0.0296 | 0.0442 | 0.0661 | 0.0880 | 47% |
| Tl–Br | 3.399 | 1 | 0.0055 | 0.0152 | 0.0294 | 0.0439 | 0.0656 | 0.0874 | 47% |
| Tl–Br | 3.404 | 1 | 0.0047 | 0.0116 | 0.0221 | 0.0328 | 0.0491 | 0.0653 | 51% |
| Tl–Br | 3.407 | 1 | 0.0047 | 0.0117 | 0.0223 | 0.0332 | 0.0496 | 0.0661 | 50% |
| Tl–Br | 3.407 | 1 | 0.0059 | 0.0167 | 0.0324 | 0.0482 | 0.0722 | 0.0961 | 40% |
| Tl–Br | 3.409 | 1 | 0.0048 | 0.0121 | 0.0231 | 0.0343 | 0.0513 | 0.0683 | 48% |
| Tl–Br | 3.412 | 1 | 0.0054 | 0.0147 | 0.0283 | 0.0422 | 0.0631 | 0.0840 | 35% |
| Tl–Br | 3.415 | 1 | 0.0059 | 0.0167 | 0.0324 | 0.0484 | 0.0723 | 0.0964 | 41% |
| Tl–Br | 3.428 | 1 | 0.0062 | 0.0179 | 0.0348 | 0.0519 | 0.0777 | 0.1035 | 31% |
| Tl–Br | 3.429 | 1 | 0.0060 | 0.0171 | 0.0331 | 0.0493 | 0.0738 | 0.0983 | 34% |
| Tl–Br | 3.430 | 1 | 0.0062 | 0.0178 | 0.0345 | 0.0515 | 0.0771 | 0.1027 | 43% |
| Tl–Br | 3.432 | 1 | 0.0065 | 0.0195 | 0.0380 | 0.0568 | 0.0850 | 0.1132 | 31% |
| Tl–Br | 3.432 | 1 | 0.0062 | 0.0180 | 0.0349 | 0.0520 | 0.0778 | 0.1037 | 30% |
| Tl–Br | 3.442 | 1 | 0.0056 | 0.0155 | 0.0300 | 0.0448 | 0.0670 | 0.0892 | 37% |
| Tl–Br | 3.446 | 1 | 0.0045 | 0.0120 | 0.0230 | 0.0342 | 0.0512 | 0.0681 | 39% |
| Tl–Br | 3.447 | 1 | 0.0070 | 0.0220 | 0.0429 | 0.0640 | 0.0959 | 0.1277 | 28% |
| Tl–Br | 3.449 | 1 | 0.0051 | 0.0137 | 0.0263 | 0.0391 | 0.0585 | 0.0779 | 46% |
| Tl–Br | 3.451 | 1 | 0.0062 | 0.0181 | 0.0351 | 0.0524 | 0.0784 | 0.1045 | 33% |
| Tl–Br | 3.455 | 1 | 0.0063 | 0.0185 | 0.0360 | 0.0537 | 0.0804 | 0.1071 | 37% |
| Tl–Br | 3.460 | 1 | 0.0046 | 0.0125 | 0.0240 | 0.0357 | 0.0534 | 0.0711 | 37% |
| Tl–Br | 3.468 | 1 | 0.0060 | 0.0172 | 0.0333 | 0.0496 | 0.0742 | 0.0989 | 31% |
| Tl–Br | 3.477 | 1 | 0.0059 | 0.0170 | 0.0330 | 0.0492 | 0.0736 | 0.0981 | 53% |
| Tl–Br | 3.483 | 1 | 0.0067 | 0.0206 | 0.0401 | 0.0599 | 0.0897 | 0.1195 | 30% |
| Tl–Br | 3.495 | 1 | 0.0069 | 0.0213 | 0.0416 | 0.0621 | 0.0930 | 0.1239 | 28% |
| Tl–Br | 3.496 | 1 | 0.0050 | 0.0142 | 0.0275 | 0.0409 | 0.0612 | 0.0814 | 33% |
| Tl–Br | 3.511 | 1 | 0.0064 | 0.0193 | 0.0376 | 0.0560 | 0.0839 | 0.1117 | 42% |
| Tl–Br | 3.525 | 1 | 0.0068 | 0.0207 | 0.0403 | 0.0602 | 0.0901 | 0.1200 | 42% |
| Tl–Br | 3.533 | 1 | 0.0070 | 0.0220 | 0.0430 | 0.0642 | 0.0961 | 0.1281 | 38% |
| Tl–Br | 3.545 | 1 | 0.0072 | 0.0229 | 0.0449 | 0.0670 | 0.1003 | 0.1336 | 39% |
| Tl–Br | 3.576 | 1 | 0.0072 | 0.0231 | 0.0453 | 0.0676 | 0.1012 | 0.1348 | 30% |
| Tl–Br | 3.578 | 1 | 0.0073 | 0.0237 | 0.0463 | 0.0691 | 0.1035 | 0.1379 | 30% |
| Tl–Br | 3.591 | 1 | 0.0070 | 0.0219 | 0.0428 | 0.0640 | 0.0957 | 0.1276 | 20% |
| Tl–Br | 3.594 | 1 | 0.0077 | 0.0254 | 0.0498 | 0.0745 | 0.1115 | 0.1486 | 24% |
| Tl–Br | 3.658 | 1 | 0.0077 | 0.0254 | 0.0497 | 0.0742 | 0.1112 | 0.1481 | 10% |
| Tl–Br | 3.683 | 1 | 0.0112 | 0.0426 | 0.0842 | 0.1260 | 0.1889 | 0.2517 | 0% |
| Tl–Br | 3.706 | 1 | 0.0096 | 0.0344 | 0.0678 | 0.1014 | 0.1519 | 0.2025 | −9% |
| Tl–Br | 3.739 | 1 | 0.0100 | 0.0367 | 0.0724 | 0.1083 | 0.1622 | 0.2162 | 13% |
| Tl–Br | 3.748 | 1 | 0.0079 | 0.0266 | 0.0521 | 0.0779 | 0.1166 | 0.1554 | 17% |

Where a shell is narrow, a measurement sees its thermal σ² and the static variance of its lengths added together. By kind, and split at any gap of over 0.2 Å, these are:

| Pair | Contacts in the primitive cell | Mean length (Å) | Static variance (Å²) | Thermal σ² at 20 K (Å²) | At 300 K | Range of lengths (Å) | Range of σ² at 300 K |
| --- | --- | --- | --- | --- | --- | --- | --- |
| Sc–Cl | 3 | 2.481 | 0.0001 | 0.0032 | 0.0060 | 2.465 to 2.489 | 0.0058 to 0.0061 |
| Fe–Cl | 1 | 2.339 | 0.0000 | 0.0030 | 0.0061 | 2.339 to 2.339 | 0.0061 to 0.0061 |
| Tl–Cl from 3.14 Å | 13 | 3.226 | 0.0034 | 0.0058 | 0.0331 | 3.142 to 3.332 | 0.0258 to 0.0460 |
| Tl–Cl from 3.64 Å | 3 | 3.659 | 0.0005 | 0.0102 | 0.0928 | 3.641 to 3.691 | 0.0635 to 0.1083 |
| Tl–Cl from 4.08 Å | 1 | 4.076 | 0.0000 | 0.0122 | 0.1159 | 4.076 to 4.076 | 0.1159 to 0.1159 |
| Sc–Br | 9 | 2.640 | 0.0004 | 0.0027 | 0.0066 | 2.613 to 2.673 | 0.0059 to 0.0074 |
| Fe–Br | 11 | 2.559 | 0.0012 | 0.0031 | 0.0099 | 2.510 to 2.607 | 0.0075 to 0.0125 |
| Tl–Br | 100 | 3.355 | 0.0215 | 0.0051 | 0.0398 | 3.059 to 3.748 | 0.0155 to 0.1260 |

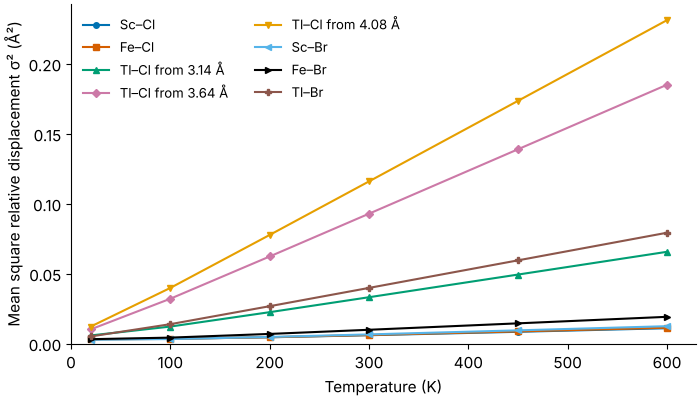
The mean σ² of each kind of near contact in ordering F3-166. A stiff bond has a small value that rises slowly.

#### Pair distribution

Every pair within 13.5 Å adds a Gaussian of variance σ² at its distance. With ρᵢⱼ(r) the pairs of two elements per Å and per atom, each counted from both of its atoms, ρ the atoms per Å³ and w an element's weight, G(r) = Σ wᵢ·wⱼ·ρᵢⱼ(r)/(⟨w⟩²·r) − 4πr·ρ. Here ρ = 1/31.611. For X-rays w is taken as the atomic number, and for neutrons it is the natural element's scattering length in pymatgen's table. At 300 K, in 1/Å²:

| r (Å) | X-rays | neutrons |
| --- | --- | --- |
| 1.20 | −0.48 | −0.48 |
| 1.30 | −0.52 | −0.52 |
| 1.40 | −0.56 | −0.56 |
| 1.50 | −0.60 | −0.60 |
| 1.60 | −0.64 | −0.64 |
| 1.70 | −0.68 | −0.68 |
| 1.80 | −0.72 | −0.72 |
| 1.90 | −0.76 | −0.76 |
| 2.00 | −0.80 | −0.80 |
| 2.10 | −0.83 | −0.83 |
| 2.20 | −0.87 | −0.84 |
| 2.30 | −0.88 | −0.74 |
| 2.40 | −0.82 | −0.33 |
| 2.50 | −0.65 | 0.32 |
| 2.60 | −0.58 | 0.52 |
| 2.70 | −0.78 | −0.14 |
| 2.80 | −0.92 | −0.80 |
| 2.90 | −0.68 | −0.71 |
| 3.00 | −0.05 | −0.17 |
| 3.10 | 0.78 | 0.54 |
| 3.20 | 1.46 | 1.11 |
| 3.30 | 1.68 | 1.33 |
| 3.40 | 1.47 | 1.31 |
| 3.50 | 1.08 | 1.23 |
| 3.60 | 0.65 | 1.02 |
| 3.70 | 0.21 | 0.58 |
| 3.80 | −0.14 | 0.11 |
| 3.90 | −0.28 | −0.15 |
| 4.00 | −0.21 | −0.19 |
| 4.10 | −0.07 | −0.18 |
| 4.20 | 0.03 | −0.21 |
| 4.30 | 0.08 | −0.25 |
| 4.40 | 0.08 | −0.26 |
| 4.50 | 0.06 | −0.22 |
| 4.60 | 0.02 | −0.20 |
| 4.70 | −0.05 | −0.29 |
| 4.80 | −0.14 | −0.43 |
| 4.90 | −0.22 | −0.55 |
| 5.00 | −0.24 | −0.59 |
| 5.10 | −0.23 | −0.55 |
| 5.20 | −0.21 | −0.47 |
| 5.30 | −0.26 | −0.43 |
| 5.40 | −0.35 | −0.41 |
| 5.50 | −0.41 | −0.37 |
| 5.60 | −0.40 | −0.30 |
| 5.70 | −0.32 | −0.19 |
| 5.80 | −0.16 | −0.03 |
| 5.90 | 0.05 | 0.20 |
| 6.00 | 0.25 | 0.45 |
| 6.10 | 0.43 | 0.67 |
| 6.20 | 0.57 | 0.83 |
| 6.30 | 0.66 | 0.88 |
| 6.40 | 0.72 | 0.83 |
| 6.50 | 0.73 | 0.72 |
| 6.60 | 0.68 | 0.55 |
| 6.70 | 0.51 | 0.30 |
| 6.80 | 0.22 | 0.00 |
| 6.90 | −0.13 | −0.28 |
| 7.00 | −0.43 | −0.48 |
| 7.10 | −0.61 | −0.58 |
| 7.20 | −0.65 | −0.58 |
| 7.30 | −0.59 | −0.53 |
| 7.40 | −0.48 | −0.42 |
| 7.50 | −0.37 | −0.25 |
| 7.60 | −0.30 | −0.05 |
| 7.70 | −0.27 | 0.08 |
| 7.80 | −0.28 | 0.06 |
| 7.90 | −0.29 | −0.06 |
| 8.00 | −0.26 | −0.18 |

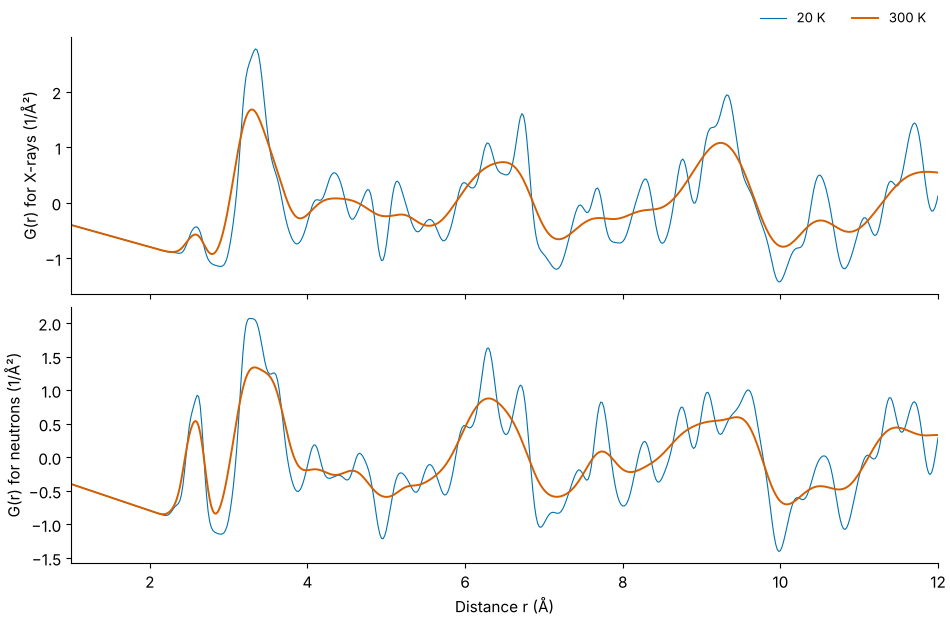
The reduced pair distribution function of ordering F3-166 at 20 and 300 K, weighted for X-rays and for neutrons. The peaks' widths come from harmonic vibration alone, with no instrument's blur.

#### Kinetic energies and isotopes

An atom's kinetic energy K is half of its share of every mode's energy, and its mean force constant is its mass times its mean square angular frequency. K exceeds the classical 3kT/2 by an amount that, when hot, goes as the force constant over the mass, so among one element's sites the stiffest draws the heavy isotopes most. Modes too soft to count elsewhere are given their classical energy here. For a nominal isotope one unit heavier than the element's mean mass m, whether or not it has one, ln β = (K/kT − 3/2)/(m + 1), to first order in the mass. For the first site below at 300 K that is (40.717/25.852 − 1.5)/(35.45 + 1) = 2.06×10⁻³. Between two phases at equilibrium the difference of their 1000 ln β is the vibrational part of the fractionation, per thousand. In the heaviest elements the nucleus's size matters more.

| Element | Atoms | Nearest neighbour (Å) | K at 20 K (meV) | K at 300 K | K at 600 K | Force constant (N/m) | 1000 ln β at 300 K | At 600 K |
| --- | --- | --- | --- | --- | --- | --- | --- | --- |
| Cl | 1 | 2.489 | 14.091 | 40.717 | 78.538 | 55 | 2.06 | 0.52 |
| Cl | 1 | 2.339 | 14.271 | 40.849 | 78.606 | 59 | 2.20 | 0.56 |
| Cl | 1 | 2.489 | 14.140 | 40.731 | 78.545 | 56 | 2.07 | 0.52 |
| Cl | 1 | 2.465 | 13.406 | 40.658 | 78.509 | 54 | 1.99 | 0.51 |
| Sc | 1 | 2.465 | 20.704 | 42.848 | 79.632 | 149 | 3.43 | 0.87 |
| Sc | 1 | 2.613 | 20.272 | 42.566 | 79.483 | 138 | 3.19 | 0.81 |
| Fe | 1 | 2.339 | 15.684 | 41.150 | 78.757 | 107 | 1.61 | 0.41 |
| Fe | 1 | 2.510 | 15.476 | 41.033 | 78.696 | 101 | 1.53 | 0.39 |
| Br | 1 | 2.525 | 9.305 | 39.659 | 77.999 | 56 | 0.42 | 0.11 |
| Br | 1 | 3.059 | 7.449 | 39.281 | 77.808 | 32 | 0.24 | 0.06 |
| Br | 1 | 3.059 | 7.451 | 39.281 | 77.808 | 32 | 0.24 | 0.06 |
| Br | 1 | 2.673 | 8.880 | 39.573 | 77.956 | 51 | 0.38 | 0.10 |
| Br | 1 | 2.658 | 9.375 | 39.631 | 77.985 | 54 | 0.41 | 0.10 |
| Br | 1 | 2.660 | 9.308 | 39.617 | 77.978 | 54 | 0.40 | 0.10 |
| Br | 1 | 2.564 | 8.202 | 39.470 | 77.904 | 44 | 0.33 | 0.08 |
| Br | 1 | 2.634 | 8.973 | 39.605 | 77.972 | 53 | 0.40 | 0.10 |
| Br | 1 | 2.547 | 8.212 | 39.481 | 77.910 | 45 | 0.34 | 0.08 |
| Br | 1 | 2.630 | 8.934 | 39.606 | 77.973 | 53 | 0.40 | 0.10 |
| Br | 1 | 2.607 | 8.877 | 39.523 | 77.930 | 47 | 0.36 | 0.09 |
| Br | 1 | 2.601 | 8.791 | 39.518 | 77.928 | 47 | 0.35 | 0.09 |
| Br | 1 | 2.596 | 8.868 | 39.524 | 77.931 | 48 | 0.36 | 0.09 |
| Br | 1 | 2.600 | 8.863 | 39.528 | 77.933 | 48 | 0.36 | 0.09 |
| Br | 1 | 3.065 | 7.354 | 39.268 | 77.802 | 31 | 0.23 | 0.06 |
| Br | 1 | 3.070 | 7.330 | 39.266 | 77.801 | 31 | 0.23 | 0.06 |
| Br | 1 | 2.510 | 9.385 | 39.673 | 78.006 | 57 | 0.43 | 0.11 |
| Br | 1 | 2.515 | 9.377 | 39.669 | 78.004 | 57 | 0.43 | 0.11 |
| Br | 1 | 2.545 | 8.237 | 39.479 | 77.909 | 45 | 0.34 | 0.08 |
| Br | 1 | 2.540 | 8.361 | 39.499 | 77.919 | 46 | 0.34 | 0.09 |
| Br | 1 | 2.614 | 8.864 | 39.613 | 77.977 | 53 | 0.40 | 0.10 |
| Br | 1 | 2.641 | 8.748 | 39.576 | 77.958 | 51 | 0.38 | 0.10 |
| Br | 1 | 2.613 | 8.848 | 39.612 | 77.976 | 53 | 0.40 | 0.10 |
| Br | 1 | 2.633 | 8.813 | 39.598 | 77.969 | 52 | 0.39 | 0.10 |
| Tl | 1 | 3.158 | 4.308 | 38.927 | 77.630 | 24 | 0.03 | 0.01 |
| Tl | 1 | 3.184 | 4.368 | 38.933 | 77.634 | 25 | 0.03 | 0.01 |
| Tl | 1 | 3.173 | 4.241 | 38.923 | 77.628 | 23 | 0.03 | 0.01 |
| Tl | 1 | 3.142 | 4.350 | 38.932 | 77.633 | 25 | 0.03 | 0.01 |
| Tl | 1 | 3.059 | 4.174 | 38.919 | 77.627 | 23 | 0.03 | 0.01 |
| Tl | 1 | 3.168 | 4.464 | 38.939 | 77.637 | 26 | 0.03 | 0.01 |
| Tl | 1 | 3.059 | 4.216 | 38.924 | 77.629 | 24 | 0.03 | 0.01 |
| Tl | 1 | 3.171 | 4.479 | 38.941 | 77.638 | 26 | 0.03 | 0.01 |
| Tl | 1 | 3.181 | 4.364 | 38.929 | 77.631 | 24 | 0.03 | 0.01 |
| Tl | 1 | 3.242 | 4.463 | 38.938 | 77.636 | 26 | 0.03 | 0.01 |
| Tl | 1 | 3.217 | 4.375 | 38.930 | 77.632 | 25 | 0.03 | 0.01 |
| Tl | 1 | 3.223 | 4.471 | 38.939 | 77.637 | 26 | 0.03 | 0.01 |
| Tl | 1 | 3.196 | 4.396 | 38.933 | 77.634 | 25 | 0.03 | 0.01 |
| Tl | 1 | 3.065 | 4.245 | 38.925 | 77.630 | 24 | 0.03 | 0.01 |
| Tl | 1 | 3.159 | 4.305 | 38.925 | 77.630 | 24 | 0.03 | 0.01 |
| Tl | 1 | 3.070 | 4.232 | 38.923 | 77.629 | 24 | 0.03 | 0.01 |

### Ordering F3-1

The phonons are the learned potential's, from a supercell of 240 atoms and a mesh of 10×6×6 wave vectors. Distances are those of its static structure, with no thermal expansion.

#### Near contacts

Each row is a set of contacts that symmetry makes equal, in the first shell of its two elements. Two elements are listed if their shortest distance is within 1.25 times the larger of their nearest-neighbour distances. A shell ends at the widest gap in their distances that begins within 1.35 times the shortest. σ² is in Å². The last column is the share of the two atoms' separate motion at 300 K that their moving together removes.

| Pair | Length (Å) | In the primitive cell | σ² at 20 K | σ² at 100 K | σ² at 200 K | σ² at 300 K | σ² at 450 K | σ² at 600 K | Correlation |
| --- | --- | --- | --- | --- | --- | --- | --- | --- | --- |
| Sc–Cl | 2.450 | 2 | 0.0029 | 0.0031 | 0.0041 | 0.0053 | 0.0075 | 0.0097 | 90% |
| Sc–Cl | 2.484 | 2 | 0.0032 | 0.0034 | 0.0045 | 0.0060 | 0.0084 | 0.0109 | 87% |
| Tl–Cl | 3.185 | 2 | 0.0059 | 0.0122 | 0.0225 | 0.0332 | 0.0495 | 0.0658 | 45% |
| Tl–Cl | 3.199 | 2 | 0.0053 | 0.0101 | 0.0184 | 0.0270 | 0.0402 | 0.0534 | 54% |
| Tl–Cl | 3.214 | 2 | 0.0054 | 0.0104 | 0.0190 | 0.0279 | 0.0415 | 0.0551 | 49% |
| Tl–Cl | 3.241 | 2 | 0.0056 | 0.0111 | 0.0203 | 0.0299 | 0.0444 | 0.0590 | 47% |
| Tl–Cl | 3.248 | 2 | 0.0060 | 0.0129 | 0.0239 | 0.0353 | 0.0525 | 0.0698 | 42% |
| Tl–Cl | 3.277 | 2 | 0.0060 | 0.0129 | 0.0239 | 0.0353 | 0.0526 | 0.0700 | 43% |
| Tl–Cl | 3.532 | 2 | 0.0068 | 0.0196 | 0.0374 | 0.0556 | 0.0830 | 0.1106 | 21% |
| Tl–Cl | 3.626 | 2 | 0.0115 | 0.0360 | 0.0701 | 0.1046 | 0.1566 | 0.2086 | 12% |
| Tl–Cl | 4.087 | 2 | 0.0127 | 0.0417 | 0.0814 | 0.1216 | 0.1820 | 0.2425 | −6% |
| Sc–Br | 2.634 | 2 | 0.0027 | 0.0032 | 0.0047 | 0.0064 | 0.0093 | 0.0122 | 83% |
| Sc–Br | 2.642 | 2 | 0.0028 | 0.0033 | 0.0049 | 0.0068 | 0.0098 | 0.0129 | 83% |
| Sc–Br | 2.644 | 2 | 0.0028 | 0.0033 | 0.0049 | 0.0067 | 0.0097 | 0.0128 | 81% |
| Sc–Br | 2.683 | 2 | 0.0030 | 0.0037 | 0.0056 | 0.0079 | 0.0114 | 0.0151 | 82% |
| Fe–Br | 2.520 | 2 | 0.0028 | 0.0035 | 0.0055 | 0.0077 | 0.0112 | 0.0148 | 78% |
| Fe–Br | 2.527 | 2 | 0.0028 | 0.0036 | 0.0057 | 0.0080 | 0.0116 | 0.0154 | 81% |
| Fe–Br | 2.540 | 2 | 0.0030 | 0.0039 | 0.0062 | 0.0087 | 0.0128 | 0.0169 | 79% |
| Fe–Br | 2.551 | 2 | 0.0031 | 0.0041 | 0.0065 | 0.0092 | 0.0135 | 0.0179 | 78% |
| Fe–Br | 2.572 | 2 | 0.0032 | 0.0042 | 0.0068 | 0.0097 | 0.0142 | 0.0188 | 80% |
| Fe–Br | 2.588 | 2 | 0.0034 | 0.0047 | 0.0078 | 0.0112 | 0.0165 | 0.0219 | 75% |
| Tl–Br | 3.053 | 2 | 0.0032 | 0.0056 | 0.0102 | 0.0151 | 0.0224 | 0.0298 | 76% |
| Tl–Br | 3.060 | 2 | 0.0032 | 0.0057 | 0.0104 | 0.0153 | 0.0228 | 0.0303 | 75% |
| Tl–Br | 3.159 | 2 | 0.0039 | 0.0084 | 0.0158 | 0.0235 | 0.0350 | 0.0466 | 60% |
| Tl–Br | 3.160 | 2 | 0.0046 | 0.0108 | 0.0207 | 0.0307 | 0.0459 | 0.0611 | 65% |
| Tl–Br | 3.176 | 2 | 0.0035 | 0.0075 | 0.0141 | 0.0208 | 0.0310 | 0.0413 | 62% |
| Tl–Br | 3.187 | 2 | 0.0047 | 0.0114 | 0.0218 | 0.0324 | 0.0484 | 0.0645 | 60% |
| Tl–Br | 3.191 | 2 | 0.0042 | 0.0097 | 0.0183 | 0.0272 | 0.0405 | 0.0540 | 55% |
| Tl–Br | 3.205 | 2 | 0.0039 | 0.0086 | 0.0163 | 0.0241 | 0.0360 | 0.0478 | 60% |
| Tl–Br | 3.205 | 2 | 0.0039 | 0.0086 | 0.0162 | 0.0241 | 0.0359 | 0.0478 | 53% |
| Tl–Br | 3.219 | 2 | 0.0037 | 0.0078 | 0.0145 | 0.0215 | 0.0321 | 0.0427 | 60% |
| Tl–Br | 3.219 | 2 | 0.0039 | 0.0085 | 0.0159 | 0.0236 | 0.0352 | 0.0469 | 65% |
| Tl–Br | 3.223 | 2 | 0.0039 | 0.0095 | 0.0180 | 0.0266 | 0.0398 | 0.0529 | 56% |
| Tl–Br | 3.224 | 2 | 0.0037 | 0.0081 | 0.0152 | 0.0224 | 0.0335 | 0.0445 | 63% |
| Tl–Br | 3.240 | 2 | 0.0044 | 0.0104 | 0.0198 | 0.0295 | 0.0440 | 0.0586 | 57% |
| Tl–Br | 3.266 | 2 | 0.0049 | 0.0122 | 0.0233 | 0.0347 | 0.0518 | 0.0690 | 48% |
| Tl–Br | 3.269 | 2 | 0.0040 | 0.0090 | 0.0170 | 0.0253 | 0.0377 | 0.0502 | 54% |
| Tl–Br | 3.278 | 2 | 0.0044 | 0.0108 | 0.0206 | 0.0306 | 0.0457 | 0.0608 | 66% |
| Tl–Br | 3.286 | 2 | 0.0040 | 0.0091 | 0.0171 | 0.0254 | 0.0379 | 0.0504 | 50% |
| Tl–Br | 3.293 | 2 | 0.0047 | 0.0118 | 0.0226 | 0.0337 | 0.0503 | 0.0670 | 68% |
| Tl–Br | 3.313 | 2 | 0.0039 | 0.0095 | 0.0180 | 0.0267 | 0.0399 | 0.0531 | 46% |
| Tl–Br | 3.316 | 2 | 0.0039 | 0.0093 | 0.0177 | 0.0262 | 0.0391 | 0.0521 | 44% |
| Tl–Br | 3.318 | 2 | 0.0040 | 0.0094 | 0.0178 | 0.0264 | 0.0394 | 0.0524 | 52% |
| Tl–Br | 3.354 | 2 | 0.0050 | 0.0134 | 0.0257 | 0.0383 | 0.0573 | 0.0763 | 48% |
| Tl–Br | 3.356 | 2 | 0.0044 | 0.0107 | 0.0204 | 0.0303 | 0.0452 | 0.0602 | 45% |
| Tl–Br | 3.358 | 2 | 0.0041 | 0.0094 | 0.0178 | 0.0264 | 0.0394 | 0.0524 | 59% |
| Tl–Br | 3.362 | 2 | 0.0040 | 0.0093 | 0.0176 | 0.0261 | 0.0390 | 0.0519 | 55% |
| Tl–Br | 3.368 | 2 | 0.0054 | 0.0146 | 0.0282 | 0.0420 | 0.0628 | 0.0837 | 49% |
| Tl–Br | 3.376 | 2 | 0.0056 | 0.0152 | 0.0293 | 0.0437 | 0.0654 | 0.0871 | 46% |
| Tl–Br | 3.377 | 2 | 0.0052 | 0.0136 | 0.0262 | 0.0390 | 0.0583 | 0.0777 | 41% |
| Tl–Br | 3.378 | 2 | 0.0050 | 0.0129 | 0.0247 | 0.0367 | 0.0549 | 0.0731 | 47% |
| Tl–Br | 3.391 | 2 | 0.0044 | 0.0113 | 0.0217 | 0.0322 | 0.0481 | 0.0641 | 40% |
| Tl–Br | 3.399 | 2 | 0.0054 | 0.0149 | 0.0287 | 0.0428 | 0.0640 | 0.0853 | 48% |
| Tl–Br | 3.414 | 2 | 0.0044 | 0.0116 | 0.0221 | 0.0329 | 0.0491 | 0.0654 | 43% |
| Tl–Br | 3.417 | 2 | 0.0057 | 0.0162 | 0.0314 | 0.0468 | 0.0700 | 0.0932 | 45% |
| Tl–Br | 3.419 | 2 | 0.0060 | 0.0170 | 0.0331 | 0.0493 | 0.0738 | 0.0982 | 36% |
| Tl–Br | 3.431 | 2 | 0.0063 | 0.0183 | 0.0357 | 0.0532 | 0.0796 | 0.1061 | 32% |
| Tl–Br | 3.433 | 2 | 0.0061 | 0.0179 | 0.0348 | 0.0520 | 0.0778 | 0.1036 | 40% |
| Tl–Br | 3.438 | 2 | 0.0049 | 0.0124 | 0.0237 | 0.0353 | 0.0527 | 0.0702 | 48% |
| Tl–Br | 3.451 | 2 | 0.0050 | 0.0131 | 0.0251 | 0.0374 | 0.0559 | 0.0745 | 47% |
| Tl–Br | 3.451 | 2 | 0.0061 | 0.0180 | 0.0350 | 0.0522 | 0.0781 | 0.1041 | 35% |
| Tl–Br | 3.455 | 2 | 0.0056 | 0.0159 | 0.0309 | 0.0460 | 0.0688 | 0.0916 | 34% |
| Tl–Br | 3.460 | 2 | 0.0060 | 0.0172 | 0.0333 | 0.0497 | 0.0744 | 0.0991 | 30% |
| Tl–Br | 3.506 | 2 | 0.0060 | 0.0175 | 0.0340 | 0.0507 | 0.0758 | 0.1010 | 42% |
| Tl–Br | 3.538 | 2 | 0.0084 | 0.0283 | 0.0556 | 0.0831 | 0.1245 | 0.1659 | 14% |
| Tl–Br | 3.557 | 2 | 0.0067 | 0.0206 | 0.0403 | 0.0601 | 0.0900 | 0.1198 | 35% |
| Tl–Br | 3.597 | 2 | 0.0068 | 0.0208 | 0.0405 | 0.0605 | 0.0905 | 0.1206 | 37% |
| Tl–Br | 3.601 | 2 | 0.0079 | 0.0261 | 0.0512 | 0.0765 | 0.1146 | 0.1527 | 32% |
| Tl–Br | 3.601 | 2 | 0.0070 | 0.0225 | 0.0440 | 0.0657 | 0.0984 | 0.1311 | 17% |
| Tl–Br | 3.614 | 2 | 0.0067 | 0.0204 | 0.0397 | 0.0593 | 0.0887 | 0.1182 | 21% |
| Tl–Br | 3.670 | 2 | 0.0062 | 0.0184 | 0.0357 | 0.0533 | 0.0797 | 0.1062 | 34% |

Where a shell is narrow, a measurement sees its thermal σ² and the static variance of its lengths added together. By kind, and split at any gap of over 0.2 Å, these are:

| Pair | Contacts in the primitive cell | Mean length (Å) | Static variance (Å²) | Thermal σ² at 20 K (Å²) | At 300 K | Range of lengths (Å) | Range of σ² at 300 K |
| --- | --- | --- | --- | --- | --- | --- | --- |
| Sc–Cl | 4 | 2.467 | 0.0003 | 0.0030 | 0.0057 | 2.450 to 2.484 | 0.0053 to 0.0060 |
| Tl–Cl from 3.19 Å | 12 | 3.227 | 0.0010 | 0.0057 | 0.0314 | 3.185 to 3.277 | 0.0270 to 0.0353 |
| Tl–Cl from 3.53 Å | 4 | 3.579 | 0.0022 | 0.0092 | 0.0801 | 3.532 to 3.626 | 0.0556 to 0.1046 |
| Tl–Cl from 4.09 Å | 2 | 4.087 | 0.0000 | 0.0127 | 0.1216 | 4.087 to 4.087 | 0.1216 to 0.1216 |
| Sc–Br | 8 | 2.651 | 0.0004 | 0.0028 | 0.0070 | 2.634 to 2.683 | 0.0064 to 0.0079 |
| Fe–Br | 12 | 2.550 | 0.0006 | 0.0031 | 0.0091 | 2.520 to 2.588 | 0.0077 to 0.0112 |
| Tl–Br | 100 | 3.353 | 0.0205 | 0.0050 | 0.0377 | 3.053 to 3.670 | 0.0151 to 0.0831 |

#### Pair distribution

Every pair within 13.5 Å adds a Gaussian of variance σ² at its distance. With ρᵢⱼ(r) the pairs of two elements per Å and per atom, each counted from both of its atoms, ρ the atoms per Å³ and w an element's weight, G(r) = Σ wᵢ·wⱼ·ρᵢⱼ(r)/(⟨w⟩²·r) − 4πr·ρ. Here ρ = 1/31.511. For X-rays w is taken as the atomic number, and for neutrons it is the natural element's scattering length in pymatgen's table. At 300 K, in 1/Å²:

| r (Å) | X-rays | neutrons |
| --- | --- | --- |
| 1.20 | −0.48 | −0.48 |
| 1.30 | −0.52 | −0.52 |
| 1.40 | −0.56 | −0.56 |
| 1.50 | −0.60 | −0.60 |
| 1.60 | −0.64 | −0.64 |
| 1.70 | −0.68 | −0.68 |
| 1.80 | −0.72 | −0.72 |
| 1.90 | −0.76 | −0.76 |
| 2.00 | −0.80 | −0.80 |
| 2.10 | −0.84 | −0.84 |
| 2.20 | −0.88 | −0.87 |
| 2.30 | −0.90 | −0.82 |
| 2.40 | −0.81 | −0.23 |
| 2.50 | −0.62 | 0.47 |
| 2.60 | −0.59 | 0.43 |
| 2.70 | −0.81 | −0.19 |
| 2.80 | −0.94 | −0.81 |
| 2.90 | −0.70 | −0.73 |
| 3.00 | −0.06 | −0.20 |
| 3.10 | 0.78 | 0.53 |
| 3.20 | 1.45 | 1.10 |
| 3.30 | 1.67 | 1.30 |
| 3.40 | 1.45 | 1.26 |
| 3.50 | 1.10 | 1.25 |
| 3.60 | 0.70 | 1.14 |
| 3.70 | 0.22 | 0.66 |
| 3.80 | −0.19 | 0.10 |
| 3.90 | −0.33 | −0.17 |
| 4.00 | −0.24 | −0.18 |
| 4.10 | −0.07 | −0.12 |
| 4.20 | 0.04 | −0.15 |
| 4.30 | 0.08 | −0.23 |
| 4.40 | 0.09 | −0.26 |
| 4.50 | 0.09 | −0.23 |
| 4.60 | 0.06 | −0.23 |
| 4.70 | −0.03 | −0.34 |
| 4.80 | −0.14 | −0.50 |
| 4.90 | −0.21 | −0.59 |
| 5.00 | −0.21 | −0.61 |
| 5.10 | −0.17 | −0.58 |
| 5.20 | −0.15 | −0.50 |
| 5.30 | −0.18 | −0.43 |
| 5.40 | −0.29 | −0.41 |
| 5.50 | −0.40 | −0.40 |
| 5.60 | −0.46 | −0.37 |
| 5.70 | −0.42 | −0.27 |
| 5.80 | −0.28 | −0.08 |
| 5.90 | −0.06 | 0.20 |
| 6.00 | 0.19 | 0.51 |
| 6.10 | 0.41 | 0.76 |
| 6.20 | 0.57 | 0.91 |
| 6.30 | 0.66 | 0.92 |
| 6.40 | 0.74 | 0.84 |
| 6.50 | 0.80 | 0.73 |
| 6.60 | 0.78 | 0.59 |
| 6.70 | 0.60 | 0.36 |
| 6.80 | 0.25 | 0.03 |
| 6.90 | −0.15 | −0.30 |
| 7.00 | −0.48 | −0.51 |
| 7.10 | −0.63 | −0.59 |
| 7.20 | −0.65 | −0.56 |
| 7.30 | −0.57 | −0.49 |
| 7.40 | −0.47 | −0.38 |
| 7.50 | −0.38 | −0.24 |
| 7.60 | −0.32 | −0.09 |
| 7.70 | −0.30 | −0.01 |
| 7.80 | −0.30 | −0.04 |
| 7.90 | −0.28 | −0.13 |
| 8.00 | −0.22 | −0.19 |

#### Kinetic energies and isotopes

An atom's kinetic energy K is half of its share of every mode's energy, and its mean force constant is its mass times its mean square angular frequency. K exceeds the classical 3kT/2 by an amount that, when hot, goes as the force constant over the mass, so among one element's sites the stiffest draws the heavy isotopes most. Modes too soft to count elsewhere are given their classical energy here. For a nominal isotope one unit heavier than the element's mean mass m, whether or not it has one, ln β = (K/kT − 3/2)/(m + 1), to first order in the mass. For the first site below at 300 K that is (40.741/25.852 − 1.5)/(35.45 + 1) = 2.08×10⁻³. Between two phases at equilibrium the difference of their 1000 ln β is the vibrational part of the fractionation, per thousand. In the heaviest elements the nucleus's size matters more.

| Element | Atoms | Nearest neighbour (Å) | K at 20 K (meV) | K at 300 K | K at 600 K | Force constant (N/m) | 1000 ln β at 300 K | At 600 K |
| --- | --- | --- | --- | --- | --- | --- | --- | --- |
| Cl | 2 | 2.484 | 14.195 | 40.741 | 78.550 | 56 | 2.08 | 0.53 |
| Cl | 2 | 2.450 | 13.912 | 40.824 | 78.595 | 59 | 2.17 | 0.55 |
| Sc | 1 | 2.450 | 20.694 | 42.859 | 79.639 | 150 | 3.43 | 0.88 |
| Sc | 1 | 2.484 | 20.538 | 42.744 | 79.578 | 145 | 3.34 | 0.85 |
| Fe | 1 | 2.527 | 15.448 | 41.012 | 78.685 | 100 | 1.52 | 0.38 |
| Fe | 1 | 2.520 | 15.440 | 41.001 | 78.679 | 100 | 1.51 | 0.38 |
| Br | 2 | 3.053 | 7.529 | 39.293 | 77.814 | 33 | 0.25 | 0.06 |
| Br | 2 | 2.644 | 8.965 | 39.603 | 77.971 | 53 | 0.39 | 0.10 |
| Br | 2 | 2.572 | 9.393 | 39.611 | 77.975 | 53 | 0.40 | 0.10 |
| Br | 2 | 2.642 | 8.024 | 39.492 | 77.916 | 46 | 0.34 | 0.09 |
| Br | 2 | 2.551 | 9.016 | 39.575 | 77.957 | 51 | 0.38 | 0.10 |
| Br | 2 | 2.588 | 8.896 | 39.533 | 77.935 | 48 | 0.36 | 0.09 |
| Br | 2 | 2.683 | 8.865 | 39.554 | 77.946 | 50 | 0.37 | 0.09 |
| Br | 2 | 3.060 | 7.343 | 39.267 | 77.801 | 31 | 0.23 | 0.06 |
| Br | 2 | 2.527 | 9.295 | 39.644 | 77.991 | 55 | 0.41 | 0.10 |
| Br | 2 | 2.540 | 8.463 | 39.510 | 77.924 | 47 | 0.35 | 0.09 |
| Br | 2 | 2.520 | 8.982 | 39.592 | 77.965 | 52 | 0.39 | 0.10 |
| Br | 2 | 2.634 | 8.750 | 39.584 | 77.962 | 52 | 0.39 | 0.10 |
| Tl | 2 | 3.187 | 4.448 | 38.939 | 77.637 | 26 | 0.03 | 0.01 |
| Tl | 2 | 3.160 | 4.415 | 38.937 | 77.636 | 26 | 0.03 | 0.01 |
| Tl | 2 | 3.053 | 4.213 | 38.924 | 77.629 | 24 | 0.03 | 0.01 |
| Tl | 2 | 3.159 | 4.407 | 38.934 | 77.634 | 25 | 0.03 | 0.01 |
| Tl | 2 | 3.214 | 4.395 | 38.932 | 77.633 | 25 | 0.03 | 0.01 |
| Tl | 2 | 3.219 | 4.390 | 38.930 | 77.632 | 25 | 0.03 | 0.01 |
| Tl | 2 | 3.176 | 4.392 | 38.934 | 77.634 | 25 | 0.03 | 0.01 |
| Tl | 2 | 3.060 | 4.302 | 38.930 | 77.632 | 25 | 0.03 | 0.01 |

### Ordering F3-642

The phonons are the learned potential's, from a supercell of 240 atoms and a mesh of 10×6×6 wave vectors. Distances are those of its static structure, with no thermal expansion.

#### Near contacts

Each row is a set of contacts that symmetry makes equal, in the first shell of its two elements. Two elements are listed if their shortest distance is within 1.25 times the larger of their nearest-neighbour distances. A shell ends at the widest gap in their distances that begins within 1.35 times the shortest. σ² is in Å². The last column is the share of the two atoms' separate motion at 300 K that their moving together removes.

| Pair | Length (Å) | In the primitive cell | σ² at 20 K | σ² at 100 K | σ² at 200 K | σ² at 300 K | σ² at 450 K | σ² at 600 K | Correlation |
| --- | --- | --- | --- | --- | --- | --- | --- | --- | --- |
| Sc–Cl | 2.458 | 1 | 0.0031 | 0.0033 | 0.0043 | 0.0057 | 0.0079 | 0.0103 | 86% |
| Sc–Cl | 2.476 | 1 | 0.0032 | 0.0034 | 0.0044 | 0.0059 | 0.0083 | 0.0108 | 87% |
| Fe–Cl | 2.343 | 1 | 0.0030 | 0.0034 | 0.0047 | 0.0063 | 0.0090 | 0.0118 | 87% |
| Fe–Cl | 2.399 | 1 | 0.0036 | 0.0042 | 0.0061 | 0.0084 | 0.0121 | 0.0159 | 84% |
| Tl–Cl | 3.145 | 1 | 0.0049 | 0.0103 | 0.0189 | 0.0278 | 0.0413 | 0.0549 | 56% |
| Tl–Cl | 3.168 | 1 | 0.0058 | 0.0121 | 0.0223 | 0.0330 | 0.0491 | 0.0653 | 42% |
| Tl–Cl | 3.169 | 1 | 0.0058 | 0.0122 | 0.0226 | 0.0334 | 0.0497 | 0.0661 | 53% |
| Tl–Cl | 3.195 | 1 | 0.0056 | 0.0114 | 0.0208 | 0.0307 | 0.0457 | 0.0608 | 47% |
| Tl–Cl | 3.211 | 1 | 0.0056 | 0.0111 | 0.0204 | 0.0301 | 0.0448 | 0.0595 | 53% |
| Tl–Cl | 3.229 | 1 | 0.0056 | 0.0109 | 0.0200 | 0.0294 | 0.0438 | 0.0582 | 47% |
| Tl–Cl | 3.232 | 1 | 0.0069 | 0.0162 | 0.0305 | 0.0452 | 0.0674 | 0.0897 | 62% |
| Tl–Cl | 3.242 | 1 | 0.0057 | 0.0113 | 0.0207 | 0.0305 | 0.0454 | 0.0604 | 46% |
| Tl–Cl | 3.288 | 1 | 0.0056 | 0.0116 | 0.0213 | 0.0314 | 0.0467 | 0.0621 | 53% |
| Tl–Cl | 3.289 | 1 | 0.0060 | 0.0126 | 0.0233 | 0.0344 | 0.0512 | 0.0681 | 42% |
| Tl–Cl | 3.330 | 1 | 0.0068 | 0.0154 | 0.0290 | 0.0429 | 0.0640 | 0.0851 | 44% |
| Tl–Cl | 3.378 | 1 | 0.0082 | 0.0205 | 0.0391 | 0.0581 | 0.0867 | 0.1154 | 24% |
| Tl–Cl | 3.387 | 1 | 0.0088 | 0.0249 | 0.0478 | 0.0712 | 0.1064 | 0.1417 | 33% |
| Tl–Cl | 3.493 | 1 | 0.0075 | 0.0228 | 0.0440 | 0.0654 | 0.0977 | 0.1301 | 15% |
| Tl–Cl | 3.687 | 1 | 0.0132 | 0.0445 | 0.0870 | 0.1299 | 0.1945 | 0.2592 | −2% |
| Tl–Cl | 3.738 | 1 | 0.0116 | 0.0367 | 0.0715 | 0.1066 | 0.1596 | 0.2126 | −6% |
| Tl–Cl | 4.057 | 1 | 0.0133 | 0.0450 | 0.0881 | 0.1316 | 0.1971 | 0.2626 | −6% |
| Tl–Cl | 4.174 | 1 | 0.0079 | 0.0238 | 0.0458 | 0.0682 | 0.1020 | 0.1358 | 3% |
| Sc–Br | 2.619 | 1 | 0.0026 | 0.0030 | 0.0044 | 0.0060 | 0.0087 | 0.0114 | 83% |
| Sc–Br | 2.623 | 1 | 0.0026 | 0.0031 | 0.0044 | 0.0061 | 0.0088 | 0.0115 | 83% |
| Sc–Br | 2.625 | 1 | 0.0027 | 0.0031 | 0.0045 | 0.0063 | 0.0090 | 0.0118 | 83% |
| Sc–Br | 2.632 | 1 | 0.0027 | 0.0032 | 0.0046 | 0.0064 | 0.0092 | 0.0121 | 82% |
| Sc–Br | 2.633 | 1 | 0.0027 | 0.0032 | 0.0046 | 0.0064 | 0.0093 | 0.0122 | 82% |
| Sc–Br | 2.634 | 1 | 0.0027 | 0.0032 | 0.0047 | 0.0065 | 0.0093 | 0.0123 | 83% |
| Sc–Br | 2.653 | 1 | 0.0028 | 0.0033 | 0.0049 | 0.0068 | 0.0098 | 0.0128 | 85% |
| Sc–Br | 2.655 | 1 | 0.0028 | 0.0033 | 0.0049 | 0.0068 | 0.0098 | 0.0129 | 85% |
| Sc–Br | 2.666 | 1 | 0.0029 | 0.0035 | 0.0053 | 0.0073 | 0.0106 | 0.0140 | 82% |
| Sc–Br | 2.677 | 1 | 0.0029 | 0.0035 | 0.0053 | 0.0074 | 0.0107 | 0.0142 | 84% |
| Fe–Br | 2.502 | 1 | 0.0027 | 0.0033 | 0.0051 | 0.0072 | 0.0104 | 0.0138 | 83% |
| Fe–Br | 2.508 | 1 | 0.0027 | 0.0034 | 0.0052 | 0.0073 | 0.0106 | 0.0140 | 83% |
| Fe–Br | 2.531 | 1 | 0.0028 | 0.0037 | 0.0057 | 0.0081 | 0.0118 | 0.0156 | 82% |
| Fe–Br | 2.549 | 1 | 0.0031 | 0.0041 | 0.0066 | 0.0094 | 0.0138 | 0.0182 | 77% |
| Fe–Br | 2.550 | 1 | 0.0030 | 0.0040 | 0.0064 | 0.0091 | 0.0133 | 0.0176 | 79% |
| Fe–Br | 2.554 | 1 | 0.0031 | 0.0042 | 0.0068 | 0.0096 | 0.0141 | 0.0187 | 76% |
| Fe–Br | 2.569 | 1 | 0.0032 | 0.0043 | 0.0070 | 0.0099 | 0.0146 | 0.0193 | 76% |
| Fe–Br | 2.597 | 1 | 0.0035 | 0.0050 | 0.0083 | 0.0119 | 0.0175 | 0.0232 | 75% |
| Fe–Br | 2.608 | 1 | 0.0036 | 0.0052 | 0.0087 | 0.0126 | 0.0186 | 0.0246 | 73% |
| Fe–Br | 2.621 | 1 | 0.0036 | 0.0054 | 0.0091 | 0.0131 | 0.0193 | 0.0256 | 74% |
| Tl–Br | 3.054 | 1 | 0.0032 | 0.0057 | 0.0103 | 0.0152 | 0.0226 | 0.0301 | 74% |
| Tl–Br | 3.063 | 1 | 0.0033 | 0.0060 | 0.0110 | 0.0163 | 0.0242 | 0.0322 | 74% |
| Tl–Br | 3.067 | 1 | 0.0033 | 0.0059 | 0.0109 | 0.0160 | 0.0238 | 0.0316 | 76% |
| Tl–Br | 3.068 | 1 | 0.0032 | 0.0059 | 0.0107 | 0.0158 | 0.0235 | 0.0312 | 75% |
| Tl–Br | 3.153 | 1 | 0.0046 | 0.0110 | 0.0209 | 0.0310 | 0.0464 | 0.0617 | 66% |
| Tl–Br | 3.164 | 1 | 0.0047 | 0.0113 | 0.0215 | 0.0320 | 0.0478 | 0.0636 | 66% |
| Tl–Br | 3.166 | 1 | 0.0048 | 0.0118 | 0.0225 | 0.0335 | 0.0501 | 0.0666 | 63% |
| Tl–Br | 3.172 | 1 | 0.0040 | 0.0089 | 0.0169 | 0.0250 | 0.0373 | 0.0497 | 57% |
| Tl–Br | 3.179 | 1 | 0.0039 | 0.0088 | 0.0166 | 0.0246 | 0.0367 | 0.0488 | 53% |
| Tl–Br | 3.180 | 1 | 0.0038 | 0.0083 | 0.0157 | 0.0232 | 0.0346 | 0.0461 | 64% |
| Tl–Br | 3.183 | 1 | 0.0042 | 0.0093 | 0.0176 | 0.0261 | 0.0390 | 0.0519 | 56% |
| Tl–Br | 3.183 | 1 | 0.0038 | 0.0083 | 0.0156 | 0.0232 | 0.0346 | 0.0460 | 66% |
| Tl–Br | 3.186 | 1 | 0.0042 | 0.0093 | 0.0177 | 0.0262 | 0.0391 | 0.0521 | 57% |
| Tl–Br | 3.187 | 1 | 0.0052 | 0.0138 | 0.0266 | 0.0396 | 0.0592 | 0.0789 | 62% |
| Tl–Br | 3.188 | 1 | 0.0035 | 0.0077 | 0.0145 | 0.0214 | 0.0319 | 0.0425 | 62% |
| Tl–Br | 3.195 | 1 | 0.0040 | 0.0091 | 0.0171 | 0.0253 | 0.0378 | 0.0503 | 52% |
| Tl–Br | 3.196 | 1 | 0.0039 | 0.0088 | 0.0166 | 0.0246 | 0.0367 | 0.0488 | 53% |
| Tl–Br | 3.201 | 1 | 0.0043 | 0.0100 | 0.0189 | 0.0281 | 0.0419 | 0.0558 | 54% |
| Tl–Br | 3.205 | 1 | 0.0037 | 0.0085 | 0.0160 | 0.0237 | 0.0353 | 0.0470 | 59% |
| Tl–Br | 3.205 | 1 | 0.0037 | 0.0086 | 0.0161 | 0.0239 | 0.0356 | 0.0474 | 60% |
| Tl–Br | 3.215 | 1 | 0.0039 | 0.0088 | 0.0165 | 0.0245 | 0.0366 | 0.0487 | 62% |
| Tl–Br | 3.222 | 1 | 0.0037 | 0.0077 | 0.0143 | 0.0212 | 0.0316 | 0.0421 | 60% |
| Tl–Br | 3.230 | 1 | 0.0037 | 0.0077 | 0.0143 | 0.0212 | 0.0316 | 0.0421 | 60% |
| Tl–Br | 3.235 | 1 | 0.0038 | 0.0084 | 0.0159 | 0.0235 | 0.0351 | 0.0467 | 58% |
| Tl–Br | 3.243 | 1 | 0.0039 | 0.0086 | 0.0161 | 0.0239 | 0.0356 | 0.0474 | 64% |
| Tl–Br | 3.244 | 1 | 0.0046 | 0.0111 | 0.0211 | 0.0313 | 0.0468 | 0.0623 | 55% |
| Tl–Br | 3.249 | 1 | 0.0038 | 0.0083 | 0.0156 | 0.0231 | 0.0344 | 0.0458 | 61% |
| Tl–Br | 3.250 | 1 | 0.0047 | 0.0114 | 0.0219 | 0.0325 | 0.0486 | 0.0646 | 54% |
| Tl–Br | 3.251 | 1 | 0.0039 | 0.0085 | 0.0161 | 0.0238 | 0.0355 | 0.0473 | 60% |
| Tl–Br | 3.263 | 1 | 0.0047 | 0.0114 | 0.0219 | 0.0325 | 0.0486 | 0.0647 | 52% |
| Tl–Br | 3.268 | 1 | 0.0039 | 0.0087 | 0.0164 | 0.0244 | 0.0364 | 0.0484 | 62% |
| Tl–Br | 3.283 | 1 | 0.0039 | 0.0085 | 0.0160 | 0.0237 | 0.0354 | 0.0471 | 54% |
| Tl–Br | 3.283 | 1 | 0.0041 | 0.0094 | 0.0178 | 0.0265 | 0.0395 | 0.0526 | 52% |
| Tl–Br | 3.285 | 1 | 0.0041 | 0.0098 | 0.0185 | 0.0275 | 0.0410 | 0.0546 | 50% |
| Tl–Br | 3.288 | 1 | 0.0040 | 0.0088 | 0.0166 | 0.0247 | 0.0368 | 0.0490 | 53% |
| Tl–Br | 3.289 | 1 | 0.0051 | 0.0130 | 0.0250 | 0.0372 | 0.0556 | 0.0741 | 46% |
| Tl–Br | 3.289 | 1 | 0.0046 | 0.0113 | 0.0215 | 0.0320 | 0.0478 | 0.0637 | 69% |
| Tl–Br | 3.289 | 1 | 0.0046 | 0.0113 | 0.0216 | 0.0322 | 0.0481 | 0.0640 | 68% |
| Tl–Br | 3.307 | 1 | 0.0040 | 0.0096 | 0.0181 | 0.0269 | 0.0402 | 0.0535 | 45% |
| Tl–Br | 3.314 | 1 | 0.0050 | 0.0131 | 0.0252 | 0.0375 | 0.0560 | 0.0746 | 64% |
| Tl–Br | 3.316 | 1 | 0.0041 | 0.0094 | 0.0178 | 0.0265 | 0.0395 | 0.0526 | 52% |
| Tl–Br | 3.317 | 1 | 0.0042 | 0.0097 | 0.0184 | 0.0273 | 0.0407 | 0.0542 | 48% |
| Tl–Br | 3.321 | 1 | 0.0040 | 0.0099 | 0.0188 | 0.0279 | 0.0417 | 0.0555 | 41% |
| Tl–Br | 3.325 | 1 | 0.0041 | 0.0101 | 0.0192 | 0.0285 | 0.0426 | 0.0567 | 41% |
| Tl–Br | 3.325 | 1 | 0.0040 | 0.0097 | 0.0184 | 0.0274 | 0.0409 | 0.0544 | 51% |
| Tl–Br | 3.327 | 1 | 0.0041 | 0.0101 | 0.0192 | 0.0285 | 0.0425 | 0.0566 | 43% |
| Tl–Br | 3.345 | 1 | 0.0043 | 0.0103 | 0.0196 | 0.0291 | 0.0434 | 0.0578 | 49% |
| Tl–Br | 3.346 | 1 | 0.0049 | 0.0121 | 0.0231 | 0.0344 | 0.0514 | 0.0684 | 50% |
| Tl–Br | 3.347 | 1 | 0.0041 | 0.0099 | 0.0189 | 0.0280 | 0.0419 | 0.0557 | 48% |
| Tl–Br | 3.351 | 1 | 0.0041 | 0.0102 | 0.0193 | 0.0287 | 0.0428 | 0.0570 | 46% |
| Tl–Br | 3.352 | 1 | 0.0042 | 0.0102 | 0.0193 | 0.0287 | 0.0428 | 0.0570 | 58% |
| Tl–Br | 3.355 | 1 | 0.0051 | 0.0135 | 0.0260 | 0.0387 | 0.0579 | 0.0771 | 48% |
| Tl–Br | 3.360 | 1 | 0.0041 | 0.0096 | 0.0181 | 0.0269 | 0.0401 | 0.0534 | 57% |
| Tl–Br | 3.362 | 1 | 0.0049 | 0.0125 | 0.0240 | 0.0357 | 0.0533 | 0.0710 | 46% |
| Tl–Br | 3.371 | 1 | 0.0042 | 0.0099 | 0.0187 | 0.0278 | 0.0416 | 0.0553 | 56% |
| Tl–Br | 3.372 | 1 | 0.0045 | 0.0110 | 0.0209 | 0.0311 | 0.0465 | 0.0619 | 46% |
| Tl–Br | 3.374 | 1 | 0.0052 | 0.0139 | 0.0267 | 0.0398 | 0.0595 | 0.0793 | 49% |
| Tl–Br | 3.377 | 1 | 0.0051 | 0.0133 | 0.0257 | 0.0382 | 0.0571 | 0.0760 | 45% |
| Tl–Br | 3.382 | 1 | 0.0052 | 0.0141 | 0.0273 | 0.0406 | 0.0607 | 0.0808 | 48% |
| Tl–Br | 3.382 | 1 | 0.0054 | 0.0149 | 0.0287 | 0.0427 | 0.0639 | 0.0851 | 46% |
| Tl–Br | 3.386 | 1 | 0.0053 | 0.0144 | 0.0279 | 0.0415 | 0.0621 | 0.0827 | 44% |
| Tl–Br | 3.390 | 1 | 0.0044 | 0.0114 | 0.0217 | 0.0323 | 0.0483 | 0.0643 | 41% |
| Tl–Br | 3.399 | 1 | 0.0044 | 0.0116 | 0.0222 | 0.0330 | 0.0493 | 0.0656 | 43% |
| Tl–Br | 3.402 | 1 | 0.0058 | 0.0164 | 0.0317 | 0.0472 | 0.0707 | 0.0941 | 42% |
| Tl–Br | 3.402 | 1 | 0.0046 | 0.0115 | 0.0220 | 0.0328 | 0.0489 | 0.0652 | 49% |
| Tl–Br | 3.405 | 1 | 0.0059 | 0.0167 | 0.0323 | 0.0481 | 0.0720 | 0.0959 | 37% |
| Tl–Br | 3.408 | 1 | 0.0047 | 0.0118 | 0.0226 | 0.0335 | 0.0501 | 0.0667 | 49% |
| Tl–Br | 3.409 | 1 | 0.0056 | 0.0155 | 0.0300 | 0.0446 | 0.0668 | 0.0889 | 35% |
| Tl–Br | 3.410 | 1 | 0.0061 | 0.0178 | 0.0345 | 0.0515 | 0.0771 | 0.1026 | 33% |
| Tl–Br | 3.412 | 1 | 0.0053 | 0.0142 | 0.0273 | 0.0407 | 0.0609 | 0.0811 | 38% |
| Tl–Br | 3.414 | 1 | 0.0059 | 0.0172 | 0.0334 | 0.0498 | 0.0745 | 0.0992 | 45% |
| Tl–Br | 3.422 | 1 | 0.0051 | 0.0133 | 0.0256 | 0.0381 | 0.0569 | 0.0758 | 48% |
| Tl–Br | 3.432 | 1 | 0.0064 | 0.0190 | 0.0370 | 0.0552 | 0.0825 | 0.1099 | 30% |
| Tl–Br | 3.438 | 1 | 0.0058 | 0.0164 | 0.0317 | 0.0472 | 0.0706 | 0.0941 | 61% |
| Tl–Br | 3.439 | 1 | 0.0068 | 0.0209 | 0.0407 | 0.0608 | 0.0910 | 0.1212 | 30% |
| Tl–Br | 3.443 | 1 | 0.0059 | 0.0171 | 0.0331 | 0.0494 | 0.0739 | 0.0985 | 38% |
| Tl–Br | 3.443 | 1 | 0.0061 | 0.0180 | 0.0349 | 0.0520 | 0.0778 | 0.1037 | 34% |
| Tl–Br | 3.450 | 1 | 0.0063 | 0.0189 | 0.0367 | 0.0547 | 0.0819 | 0.1091 | 34% |
| Tl–Br | 3.452 | 1 | 0.0062 | 0.0179 | 0.0349 | 0.0520 | 0.0778 | 0.1036 | 38% |
| Tl–Br | 3.456 | 1 | 0.0069 | 0.0213 | 0.0416 | 0.0621 | 0.0929 | 0.1238 | 30% |
| Tl–Br | 3.467 | 1 | 0.0067 | 0.0206 | 0.0401 | 0.0598 | 0.0896 | 0.1193 | 33% |
| Tl–Br | 3.468 | 1 | 0.0070 | 0.0220 | 0.0431 | 0.0643 | 0.0962 | 0.1282 | 40% |
| Tl–Br | 3.473 | 1 | 0.0059 | 0.0169 | 0.0327 | 0.0487 | 0.0729 | 0.0971 | 29% |
| Tl–Br | 3.476 | 1 | 0.0062 | 0.0180 | 0.0350 | 0.0523 | 0.0782 | 0.1042 | 30% |
| Tl–Br | 3.479 | 1 | 0.0066 | 0.0203 | 0.0395 | 0.0590 | 0.0883 | 0.1177 | 37% |
| Tl–Br | 3.480 | 1 | 0.0047 | 0.0132 | 0.0254 | 0.0378 | 0.0566 | 0.0753 | 36% |
| Tl–Br | 3.497 | 1 | 0.0049 | 0.0138 | 0.0266 | 0.0396 | 0.0592 | 0.0788 | 34% |
| Tl–Br | 3.526 | 1 | 0.0068 | 0.0211 | 0.0412 | 0.0615 | 0.0921 | 0.1226 | 45% |
| Tl–Br | 3.536 | 1 | 0.0069 | 0.0215 | 0.0420 | 0.0627 | 0.0939 | 0.1251 | 38% |
| Tl–Br | 3.549 | 1 | 0.0070 | 0.0218 | 0.0425 | 0.0635 | 0.0951 | 0.1267 | 38% |
| Tl–Br | 3.577 | 1 | 0.0075 | 0.0241 | 0.0472 | 0.0705 | 0.1056 | 0.1407 | 32% |
| Tl–Br | 3.597 | 1 | 0.0070 | 0.0222 | 0.0434 | 0.0648 | 0.0971 | 0.1293 | 16% |
| Tl–Br | 3.598 | 1 | 0.0076 | 0.0247 | 0.0484 | 0.0723 | 0.1083 | 0.1443 | 28% |
| Tl–Br | 3.608 | 1 | 0.0077 | 0.0252 | 0.0494 | 0.0738 | 0.1106 | 0.1473 | 27% |
| Tl–Br | 3.609 | 1 | 0.0083 | 0.0285 | 0.0559 | 0.0835 | 0.1251 | 0.1667 | 22% |
| Tl–Br | 3.617 | 1 | 0.0075 | 0.0243 | 0.0477 | 0.0712 | 0.1066 | 0.1420 | 24% |
| Tl–Br | 3.632 | 1 | 0.0072 | 0.0231 | 0.0451 | 0.0674 | 0.1009 | 0.1344 | 31% |
| Tl–Br | 3.665 | 1 | 0.0074 | 0.0238 | 0.0465 | 0.0694 | 0.1039 | 0.1385 | 14% |
| Tl–Br | 3.747 | 1 | 0.0078 | 0.0258 | 0.0507 | 0.0757 | 0.1133 | 0.1510 | 7% |

Where a shell is narrow, a measurement sees its thermal σ² and the static variance of its lengths added together. By kind, and split at any gap of over 0.2 Å, these are:

| Pair | Contacts in the primitive cell | Mean length (Å) | Static variance (Å²) | Thermal σ² at 20 K (Å²) | At 300 K | Range of lengths (Å) | Range of σ² at 300 K |
| --- | --- | --- | --- | --- | --- | --- | --- |
| Sc–Cl | 2 | 2.467 | 0.0001 | 0.0031 | 0.0058 | 2.458 to 2.476 | 0.0057 to 0.0059 |
| Fe–Cl | 2 | 2.371 | 0.0008 | 0.0033 | 0.0074 | 2.343 to 2.399 | 0.0063 to 0.0084 |
| Tl–Cl from 3.15 Å | 16 | 3.324 | 0.0297 | 0.0071 | 0.0500 | 3.145 to 3.738 | 0.0278 to 0.1299 |
| Tl–Cl from 4.06 Å | 2 | 4.116 | 0.0034 | 0.0106 | 0.0999 | 4.057 to 4.174 | 0.0682 to 0.1316 |
| Sc–Br | 10 | 2.642 | 0.0004 | 0.0028 | 0.0066 | 2.619 to 2.677 | 0.0060 to 0.0074 |
| Fe–Br | 10 | 2.559 | 0.0015 | 0.0031 | 0.0098 | 2.502 to 2.621 | 0.0072 to 0.0131 |
| Tl–Br | 99 | 3.349 | 0.0201 | 0.0050 | 0.0384 | 3.054 to 3.747 | 0.0152 to 0.0835 |

#### Pair distribution

Every pair within 13.5 Å adds a Gaussian of variance σ² at its distance. With ρᵢⱼ(r) the pairs of two elements per Å and per atom, each counted from both of its atoms, ρ the atoms per Å³ and w an element's weight, G(r) = Σ wᵢ·wⱼ·ρᵢⱼ(r)/(⟨w⟩²·r) − 4πr·ρ. Here ρ = 1/31.712. For X-rays w is taken as the atomic number, and for neutrons it is the natural element's scattering length in pymatgen's table. At 300 K, in 1/Å²:

| r (Å) | X-rays | neutrons |
| --- | --- | --- |
| 1.20 | −0.48 | −0.48 |
| 1.30 | −0.52 | −0.52 |
| 1.40 | −0.55 | −0.55 |
| 1.50 | −0.59 | −0.59 |
| 1.60 | −0.63 | −0.63 |
| 1.70 | −0.67 | −0.67 |
| 1.80 | −0.71 | −0.71 |
| 1.90 | −0.75 | −0.75 |
| 2.00 | −0.79 | −0.79 |
| 2.10 | −0.83 | −0.83 |
| 2.20 | −0.87 | −0.83 |
| 2.30 | −0.87 | −0.68 |
| 2.40 | −0.81 | −0.30 |
| 2.50 | −0.67 | 0.18 |
| 2.60 | −0.58 | 0.48 |
| 2.70 | −0.77 | −0.07 |
| 2.80 | −0.91 | −0.78 |
| 2.90 | −0.68 | −0.71 |
| 3.00 | −0.05 | −0.18 |
| 3.10 | 0.80 | 0.54 |
| 3.20 | 1.49 | 1.13 |
| 3.30 | 1.70 | 1.37 |
| 3.40 | 1.46 | 1.34 |
| 3.50 | 1.03 | 1.20 |
| 3.60 | 0.61 | 0.97 |
| 3.70 | 0.19 | 0.56 |
| 3.80 | −0.15 | 0.11 |
| 3.90 | −0.31 | −0.15 |
| 4.00 | −0.26 | −0.22 |
| 4.10 | −0.12 | −0.21 |
| 4.20 | −0.01 | −0.24 |
| 4.30 | 0.06 | −0.28 |
| 4.40 | 0.10 | −0.27 |
| 4.50 | 0.11 | −0.21 |
| 4.60 | 0.09 | −0.18 |
| 4.70 | 0.02 | −0.25 |
| 4.80 | −0.09 | −0.39 |
| 4.90 | −0.19 | −0.53 |
| 5.00 | −0.24 | −0.59 |
| 5.10 | −0.24 | −0.55 |
| 5.20 | −0.24 | −0.48 |
| 5.30 | −0.28 | −0.44 |
| 5.40 | −0.35 | −0.42 |
| 5.50 | −0.39 | −0.36 |
| 5.60 | −0.38 | −0.27 |
| 5.70 | −0.30 | −0.17 |
| 5.80 | −0.17 | −0.02 |
| 5.90 | 0.01 | 0.19 |
| 6.00 | 0.20 | 0.42 |
| 6.10 | 0.39 | 0.63 |
| 6.20 | 0.55 | 0.77 |
| 6.30 | 0.66 | 0.83 |
| 6.40 | 0.73 | 0.79 |
| 6.50 | 0.74 | 0.69 |
| 6.60 | 0.69 | 0.55 |
| 6.70 | 0.54 | 0.34 |
| 6.80 | 0.27 | 0.06 |
| 6.90 | −0.07 | −0.22 |
| 7.00 | −0.37 | −0.43 |
| 7.10 | −0.57 | −0.55 |
| 7.20 | −0.63 | −0.59 |
| 7.30 | −0.60 | −0.55 |
| 7.40 | −0.52 | −0.45 |
| 7.50 | −0.42 | −0.27 |
| 7.60 | −0.36 | −0.08 |
| 7.70 | −0.34 | 0.05 |
| 7.80 | −0.33 | 0.05 |
| 7.90 | −0.32 | −0.05 |
| 8.00 | −0.27 | −0.15 |

#### Kinetic energies and isotopes

An atom's kinetic energy K is half of its share of every mode's energy, and its mean force constant is its mass times its mean square angular frequency. K exceeds the classical 3kT/2 by an amount that, when hot, goes as the force constant over the mass, so among one element's sites the stiffest draws the heavy isotopes most. Modes too soft to count elsewhere are given their classical energy here. For a nominal isotope one unit heavier than the element's mean mass m, whether or not it has one, ln β = (K/kT − 3/2)/(m + 1), to first order in the mass. For the first site below at 300 K that is (40.811/25.852 − 1.5)/(35.45 + 1) = 2.16×10⁻³. Between two phases at equilibrium the difference of their 1000 ln β is the vibrational part of the fractionation, per thousand. In the heaviest elements the nucleus's size matters more.

| Element | Atoms | Nearest neighbour (Å) | K at 20 K (meV) | K at 300 K | K at 600 K | Force constant (N/m) | 1000 ln β at 300 K | At 600 K |
| --- | --- | --- | --- | --- | --- | --- | --- | --- |
| Cl | 1 | 2.343 | 14.080 | 40.811 | 78.586 | 58 | 2.16 | 0.55 |
| Cl | 1 | 2.458 | 13.361 | 40.659 | 78.510 | 54 | 2.00 | 0.51 |
| Cl | 1 | 2.476 | 14.126 | 40.735 | 78.547 | 56 | 2.08 | 0.53 |
| Cl | 1 | 2.399 | 13.779 | 40.611 | 78.482 | 52 | 1.95 | 0.49 |
| Sc | 1 | 2.458 | 20.322 | 42.627 | 79.516 | 141 | 3.24 | 0.82 |
| Sc | 1 | 2.476 | 20.477 | 42.686 | 79.546 | 143 | 3.29 | 0.84 |
| Fe | 1 | 2.343 | 15.985 | 41.258 | 78.813 | 112 | 1.69 | 0.43 |
| Fe | 1 | 2.502 | 15.457 | 41.032 | 78.696 | 101 | 1.53 | 0.39 |
| Br | 1 | 2.653 | 9.362 | 39.637 | 77.988 | 55 | 0.41 | 0.10 |
| Br | 1 | 2.531 | 9.204 | 39.653 | 77.996 | 56 | 0.42 | 0.11 |
| Br | 1 | 2.655 | 9.354 | 39.632 | 77.985 | 54 | 0.41 | 0.10 |
| Br | 1 | 3.063 | 7.331 | 39.264 | 77.800 | 31 | 0.23 | 0.06 |
| Br | 1 | 3.054 | 7.369 | 39.273 | 77.804 | 31 | 0.24 | 0.06 |
| Br | 1 | 2.677 | 9.311 | 39.611 | 77.975 | 53 | 0.40 | 0.10 |
| Br | 1 | 2.550 | 8.205 | 39.487 | 77.913 | 45 | 0.34 | 0.09 |
| Br | 1 | 2.632 | 9.021 | 39.620 | 77.980 | 54 | 0.40 | 0.10 |
| Br | 1 | 2.569 | 8.217 | 39.475 | 77.907 | 44 | 0.33 | 0.08 |
| Br | 1 | 2.633 | 9.015 | 39.615 | 77.978 | 54 | 0.40 | 0.10 |
| Br | 1 | 2.597 | 8.887 | 39.526 | 77.932 | 48 | 0.36 | 0.09 |
| Br | 1 | 2.608 | 8.890 | 39.523 | 77.930 | 47 | 0.36 | 0.09 |
| Br | 1 | 2.621 | 8.728 | 39.506 | 77.921 | 46 | 0.35 | 0.09 |
| Br | 1 | 3.067 | 7.346 | 39.267 | 77.801 | 31 | 0.23 | 0.06 |
| Br | 1 | 3.068 | 7.417 | 39.276 | 77.806 | 32 | 0.24 | 0.06 |
| Br | 1 | 2.508 | 9.434 | 39.682 | 78.011 | 58 | 0.43 | 0.11 |
| Br | 1 | 2.502 | 9.463 | 39.689 | 78.015 | 58 | 0.44 | 0.11 |
| Br | 1 | 2.549 | 8.215 | 39.472 | 77.905 | 44 | 0.33 | 0.08 |
| Br | 1 | 2.666 | 8.838 | 39.563 | 77.951 | 50 | 0.38 | 0.09 |
| Br | 1 | 2.554 | 8.268 | 39.475 | 77.906 | 44 | 0.33 | 0.08 |
| Br | 1 | 2.623 | 8.823 | 39.600 | 77.970 | 53 | 0.39 | 0.10 |
| Br | 1 | 2.625 | 8.776 | 39.593 | 77.967 | 52 | 0.39 | 0.10 |
| Br | 1 | 2.619 | 8.807 | 39.604 | 77.972 | 53 | 0.40 | 0.10 |
| Br | 1 | 2.634 | 8.663 | 39.563 | 77.951 | 50 | 0.38 | 0.09 |
| Tl | 1 | 3.183 | 4.345 | 38.932 | 77.633 | 25 | 0.03 | 0.01 |
| Tl | 1 | 3.164 | 4.376 | 38.934 | 77.634 | 25 | 0.03 | 0.01 |
| Tl | 1 | 3.166 | 4.399 | 38.936 | 77.635 | 26 | 0.03 | 0.01 |
| Tl | 1 | 3.153 | 4.289 | 38.925 | 77.630 | 24 | 0.03 | 0.01 |
| Tl | 1 | 3.063 | 4.137 | 38.916 | 77.625 | 22 | 0.03 | 0.01 |
| Tl | 1 | 3.186 | 4.465 | 38.940 | 77.637 | 26 | 0.03 | 0.01 |
| Tl | 1 | 3.054 | 4.108 | 38.915 | 77.625 | 22 | 0.03 | 0.01 |
| Tl | 1 | 3.183 | 4.389 | 38.932 | 77.633 | 25 | 0.03 | 0.01 |
| Tl | 1 | 3.250 | 4.347 | 38.928 | 77.631 | 24 | 0.03 | 0.01 |
| Tl | 1 | 3.230 | 4.459 | 38.938 | 77.636 | 26 | 0.03 | 0.01 |
| Tl | 1 | 3.222 | 4.379 | 38.930 | 77.632 | 25 | 0.03 | 0.01 |
| Tl | 1 | 3.229 | 4.408 | 38.932 | 77.633 | 25 | 0.03 | 0.01 |
| Tl | 1 | 3.145 | 4.420 | 38.936 | 77.635 | 26 | 0.03 | 0.01 |
| Tl | 1 | 3.067 | 4.227 | 38.923 | 77.629 | 24 | 0.03 | 0.01 |
| Tl | 1 | 3.195 | 4.378 | 38.932 | 77.633 | 25 | 0.03 | 0.01 |
| Tl | 1 | 3.068 | 4.243 | 38.925 | 77.630 | 24 | 0.03 | 0.01 |

### Limits

As a test, six supercells were drawn from the harmonic phonons' own distribution of displacements, with zero-point motion. This is the rms force that the harmonic constants miss in them, as a share of the whole, at the first of 100, 300 and 600 K where it passes 40%. A large share need not shift an element's mean frequency much.

| T (K) | All atoms of ordering F3-166 | Cl | Br | Fe | Sc | Tl |
| --- | --- | --- | --- | --- | --- | --- |
| 300 | 41% | 39% | 40% | 38% | 27% | 50% |

| T (K) | All atoms of ordering F3-1 | Cl | Sc | Fe | Br | Tl |
| --- | --- | --- | --- | --- | --- | --- |
| 300 | 40% | 35% | 32% | 39% | 39% | 49% |

| T (K) | All atoms of ordering F3-642 | Cl | Sc | Fe | Br | Tl |
| --- | --- | --- | --- | --- | --- | --- |
| 300 | 39% | 36% | 27% | 35% | 39% | 49% |
| 600 | 63% | 59% | 37% | 51% | 61% | 74% |

The motion is harmonic, so the peaks are symmetric. These values have no error bar of their own. With the force constants interpolated between the supercell's own wave vectors, ordering F3-166 has imaginary modes down to 0.15i THz, which are left out of any sum that meets them. At q = (−1/8, −1/8, 3/8) in the conventional cell's reciprocal axes, interpolation gives 0.15i THz, and a supercell that holds that wave vector gives 0.27 THz. So that mode is an artefact of the interpolation. The potential has no spins, so magnetic order, its heat capacity and its coupling to the lattice are left out. With the force constants interpolated between the supercell's own wave vectors, ordering F3-1 has imaginary modes down to 0.16i THz, which are left out of any sum that meets them. At q = (1/6, 1/6, 1/3) in the conventional cell's reciprocal axes, interpolation gives 0.16i THz, and a supercell that holds that wave vector gives 0.28 THz. So that mode is an artefact of the interpolation. With the force constants interpolated between the supercell's own wave vectors, ordering F3-642 has imaginary modes down to 0.15i THz, which are left out of any sum that meets them. At q = (−1/7, −1/7, 2/7) in the conventional cell's reciprocal axes, interpolation gives 0.15i THz, and a supercell that holds that wave vector gives 0.23 THz. So that mode is an artefact of the interpolation. In ordering F3-166 41% of the rms force at 300 K isn't harmonic, so its values at that temperature and above are rough. In ordering F3-1 40% of the rms force at 300 K isn't harmonic, so its values at that temperature and above are rough. In ordering F3-642 63% of the rms force at 600 K isn't harmonic, so its values at that temperature and above are rough. For Tl in ordering F3-642 49% of the rms force isn't harmonic at 300 K, so that element's motion is rough from there. No separate long-range electric term is added to the phonons, so the splitting of longitudinal from transverse optical modes is missing at Γ and rough near it. The Tl–Br shell has no clear end, as the next distance after 3.748 Å is 3.923 Å.

## Optical properties of ScTl8FeBr12Cl2 in polymorph F3

Values are weighted means over 2 orderings of this polymorph, ordering F3-166 (P1) (71%) and ordering F3-1 (P-1) (16%), which together stand for 88% of its weight at 300 K. Each one's share includes the orderings that it stands for, which have no DFT of their own. Their spin orders differ, so the means and the spread mix the effect of that with the effect of the atoms' order.

### Ordering F3-166 (P1)

#### Set-up

The cell has 48 atoms, and these vectors in Å, which fix the axes x, y and z and all fractional coordinates: a₁ = (7.6488, -0.0163, 0.0329); a₂ = (0.0176, 13.6340, 0.0049); a₃ = (0.1000, 5.6392, 14.6597). The ground state is that of r²SCAN+rVV10 in VASP, at 600 eV on a 2×2×1 mesh, with 490 valence electrons. A Hubbard U − J of 2.5 eV on the d shell of Fe is added, as calculated in VASP for this composition, chosen within the range tried to match HSE06's moment, and the structure is kept as it was relaxed, without a U and with the relaxation's own spins. The spins are parallel, as in the relaxation, which need not be the lowest order.

```
       N       E                     dE             d eps       ncg     rms          rms(c)
DAV:   1     0.885952369620E+04    0.88595E+04   -0.22785E+05  5265   0.204E+03
DAV:   2     0.781220415685E+03   -0.80783E+04   -0.78092E+04  6525   0.832E+02
DAV:   3    -0.103849886297E+04   -0.18197E+04   -0.16932E+04  9435   0.525E+02
DAV:   4    -0.140029976315E+04   -0.36180E+03   -0.34934E+03  9600   0.214E+02
DAV:   5    -0.143704744406E+04   -0.36748E+02   -0.36129E+02  9600   0.768E+01
DAV:   6    -0.144056409550E+04   -0.35167E+01   -0.34738E+01  9555   0.225E+01    0.292E+01
DAV:   7    -0.129455430248E+04    0.14601E+03   -0.90810E+01  7545   0.839E+01    0.148E+01
DAV:   8    -0.128856067086E+04    0.59936E+01   -0.21635E+01  9600   0.565E+01    0.116E+01
DAV:   9    -0.128819709055E+04    0.36358E+00   -0.72877E+00  8370   0.774E+00    0.107E+01
DAV:  10    -0.128892897831E+04   -0.73189E+00   -0.63317E+00  8415   0.338E+01    0.842E+00
DAV:  11    -0.128820710039E+04    0.72188E+00   -0.18346E+00  8070   0.161E+01    0.401E+00
DAV:  12    -0.128818931156E+04    0.17789E-01   -0.15046E+00  9390   0.146E+01    0.276E+00
DAV:  13    -0.128820679920E+04   -0.17488E-01   -0.25207E-01  9060   0.529E+00    0.170E+00
DAV:  14    -0.128822532360E+04   -0.18524E-01   -0.54349E-02  9135   0.287E+00    0.918E-01
DAV:  15    -0.128822260912E+04    0.27145E-02   -0.29269E-02  7920   0.248E+00    0.751E-01
DAV:  16    -0.128822430852E+04   -0.16994E-02   -0.13084E-02  9135   0.107E+00    0.171E-01
DAV:  17    -0.128822468874E+04   -0.38022E-03   -0.36615E-03  9030   0.400E-01    0.132E-01
DAV:  18    -0.128822467901E+04    0.97305E-05   -0.32741E-04  7995   0.916E-02    0.133E-01
DAV:  19    -0.128822469151E+04   -0.12501E-04   -0.33695E-04  6840   0.131E-01    0.577E-02
DAV:  20    -0.128822471209E+04   -0.20581E-04   -0.20852E-04  6840   0.173E-01    0.181E-02
DAV:  21    -0.128822472266E+04   -0.10568E-04   -0.56752E-05  4950   0.413E-02
   1 F= -.12882247E+04 E0= -.12882247E+04  d E =-.990768E-16  mag=    10.0000
```

Its density was then held while many empty bands were found on other meshes. ε₂ is the sum of the squared dipoles of all the vertical transitions at each energy, broadened by Gaussians of 0.1 eV, since tetrahedra need too much memory in so large a cell. This treats electrons and holes as independent, so it has no excitons, no local fields and no transitions that need a phonon. These are the optical run's main settings.

```
ENCUT = 600
NBANDS = 667
ISMEAR = 0
SIGMA = 0.1
ISPIN = 2
LDAU = True
LDAUL = -1 -1 2 -1 -1
LDAUU = 0.0 0.0 2.5 0.0 0.0
METAGGA = R2SCAN
LUSE_VDW = True
BPARAM = 11.95
CPARAM = 0.0093
ICHARG = 11
LOPTICS = True
OMEGAMAX = 120
NEDOS = 12001
CSHIFT = 1e-06
```

#### Convergence

On the 1×1×1 mesh VASP's real part begins with the static tensor:

```
  frequency dependent      REAL DIELECTRIC FUNCTION (independent particle, no local field effects) density-density
     E(ev)        X           Y           Z
    0.000000    5.124524    5.172280    5.058342
```

On the 2×2×1 mesh VASP's real part begins with the static tensor:

```
  frequency dependent      REAL DIELECTRIC FUNCTION (independent particle, no local field effects) density-density
     E(ev)        X           Y           Z
    0.000000    4.941538    5.090945    4.987032
```

| Mesh | Distinct points | Bands | Complete to (eV) | Least direct gap (eV) | ε₁(0) along x | Along y | Along z | Mean |
| --- | --- | --- | --- | --- | --- | --- | --- | --- |
| 1×1×1 | 1 | 720 | 25.63 | 1.519 | 5.124 | 5.171 | 5.058 | 5.118 |
| 2×2×1 | 4 | 720 | 25.51 | 1.519 | 4.941 | 5.090 | 4.986 | 5.006 |

A run is complete up to its top band's lowest level, measured from the valence top. VASP rounds the number of bands up to suit its processors, so two meshes can have unlike numbers. The finer mesh is the one used from here on. As a check, the static limit was also summed directly from the dipoles at the mesh's points, as ε = 1 + (8π e²/V) Σ w r²/ΔE, where r² is the squared dipole as a mean over x, y and z, with e² = 14.400 eV Å, V = 1528.51 Å³ and w each point's weight with its spins. That gives 5.006, against 5.007 from VASP. Up to 23 eV, where both runs are complete, this sum is 5.040 on the coarser mesh and 4.928 on the finer. The table shows how this sum and the oscillator strengths build up with the transitions' energy.

| Up to (eV) | ε₁(0) so far | Electrons' worth of strength |
| --- | --- | --- |
| 2 | 1.061 | 0.22 |
| 3 | 1.289 | 1.82 |
| 4 | 1.557 | 5.61 |
| 5 | 2.229 | 21.02 |
| 6 | 3.012 | 47.33 |
| 7 | 3.587 | 73.94 |
| 8 | 3.850 | 90.00 |
| 9 | 4.023 | 103.81 |
| 10 | 4.205 | 122.14 |
| 12 | 4.506 | 162.04 |
| 14 | 4.671 | 192.53 |
| 16 | 4.796 | 223.50 |
| 18 | 4.859 | 243.51 |
| 20 | 4.895 | 257.86 |
| 22 | 4.919 | 269.48 |
| 24 | 4.936 | 279.43 |
| 26 | 4.950 | 289.12 |
| 28 | 4.961 | 297.55 |
| 30 | 4.970 | 306.44 |
| all | 5.006 | 351.62 |

A complete set of bands would give about the cell's 490 electrons, so 138 are missing, all in transitions above 25.51 eV. One electron's strength at the energy ΔE adds (4π e² ħ²/mV)/ΔE² = 0.90 eV²/ΔE² to the static permittivity. So the permittivity here is too low, by at most 138 × 0.90/25.51² = 0.19, and by less as far as those transitions lie higher.

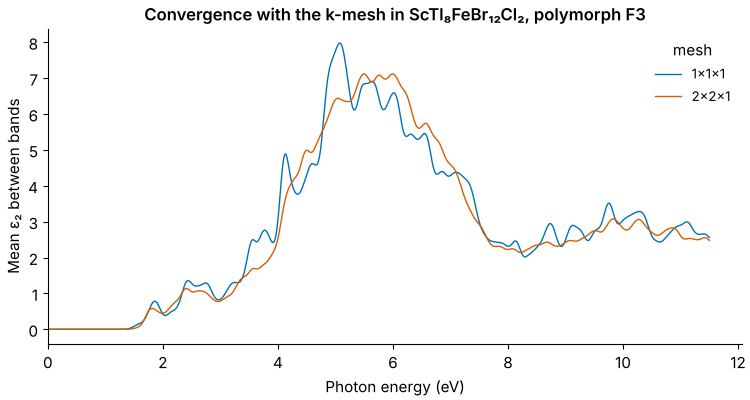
Ordering F3-166 (P1). The mean ε₂ of transitions between bands on each k-mesh, as calculated, with no shift and no further smoothing.

#### The gap

The band edges were sought on the finer mesh and in a further run at the held density, at Γ and at the points where the band edges lay without a U. These are VASP's levels in eV round the gap, where the edges and the least direct gap lie.

```
 spin component 2
 k-point     1 :       0.0000    0.0000    0.0000
  band No.  band energies     occupation
    239       0.0135      1.00000
    240       0.2523      1.00000
    241       1.7713      0.00000
    242       1.7774      0.00000
 spin component 2
 k-point     3 :       0.0000    0.5000    0.0000
  band No.  band energies     occupation
    239       0.0844      1.00000
    240       0.1236      1.00000
    241       1.7610      0.00000
    242       1.7774      0.00000
```

So r²SCAN+rVV10+U has the valence top at Γ, spin 2 and the conduction bottom at (0, 0.5, 0), spin 2, and its gap is 1.7610 − 0.2523 = 1.509 eV. The least direct gap is 1.519 eV, at Γ, spin 2.

A semilocal functional tends to make gaps too narrow, so the levels were calculated again in the hybrid HSE06, with no U. A gap needs fewer k-points than a spectrum does. It was run at 500 eV on a 2×1×1 mesh, with the points where the band edges lay without a U added at no weight where the mesh lacks them. r²SCAN+U was run first with the same settings and no rVV10, to give the starting orbitals and a gap to compare with.

```
 spin component 1
 k-point     1 :       0.0000    0.0000    0.0000
  band No.  band energies     occupation
    249       0.0567      1.00000
    250       0.2327      1.00000
    251       3.3725      0.00000
    252       3.4052      0.00000
 k-point     2 :       0.5000    0.0000    0.0000
  band No.  band energies     occupation
    249       0.0274      1.00000
    250       0.0467      1.00000
    251       3.3946      0.00000
    252       3.4588      0.00000
 spin component 2
 k-point     1 :       0.0000    0.0000    0.0000
  band No.  band energies     occupation
    239       0.0241      1.00000
    240       0.2611      1.00000
    241       1.7970      0.00000
    242       1.7987      0.00000
 k-point     2 :       0.5000    0.0000    0.0000
  band No.  band energies     occupation
    239       0.0426      1.00000
    240       0.0714      1.00000
    241       1.8297      0.00000
    242       1.8486      0.00000
```

Its gap is 1.7970 − 0.2611 = 1.536 eV, and its least direct gap among these few points 1.536 eV. The hybrid then took these settings and cycles.

```
ENCUT = 500
NBANDS = 270
ISPIN = 2
GGA = PE
LHFCALC = True
HFSCREEN = 0.20787
PRECFOCK = Fast
```

```
       N       E                     dE             d eps       ncg     rms          rms(c)
DAV:   1    -0.202553782676E+03   -0.20255E+03   -0.93018E+00  3195   0.131E+01    0.190E+00
DAV:   2    -0.202643100171E+03   -0.89317E-01   -0.66939E-01  4275   0.557E+00    0.188E+00
DAV:   3    -0.202634435615E+03    0.86646E-02   -0.44382E-02  3555   0.137E+00    0.148E+00
DAV:   4    -0.202629076759E+03    0.53589E-02   -0.12493E-02  2655   0.582E-01    0.114E+00
DAV:   5    -0.202627215213E+03    0.18615E-02   -0.60984E-03  2160   0.421E-01    0.871E-01
DAV:   6    -0.202626496227E+03    0.71899E-03   -0.29031E-03  1650   0.375E-01    0.653E-01
DAV:   7    -0.202626150176E+03    0.34605E-03   -0.18521E-03  1530   0.333E-01
   1 F= -.20262615E+03 E0= -.20262615E+03  d E =-.895454E-29  mag=    10.0000
```

These are its levels at every point that was run.

```
 spin component 1
 k-point     1 :       0.0000    0.0000    0.0000
  band No.  band energies     occupation
    249      -0.2226      1.00000
    250      -0.0235      1.00000
    251       3.8334      0.00000
    252       3.8385      0.00000
 k-point     2 :       0.5000    0.0000    0.0000
  band No.  band energies     occupation
    249      -0.2530      1.00000
    250      -0.2345      1.00000
    251       3.9298      0.00000
    252       3.9668      0.00000
 spin component 2
 k-point     1 :       0.0000    0.0000    0.0000
  band No.  band energies     occupation
    239      -0.2594      1.00000
    240       0.0190      1.00000
    241       1.9879      0.00000
    242       2.0003      0.00000
 k-point     2 :       0.5000    0.0000    0.0000
  band No.  band energies     occupation
    239      -0.2333      1.00000
    240      -0.1993      1.00000
    241       2.0470      0.00000
    242       2.0532      0.00000
```

The valence top lies at Γ in spin 2 and the conduction bottom at Γ in spin 2, so the gap is 1.9879 − 0.0190 = 1.969 eV. Among these points the least direct gap is 1.969 eV, at Γ. At the same settings the hybrid thus changes the gap by +0.433 eV. Those settings, with no rVV10, a lower cutoff and fewer points, take the gap from r²SCAN+rVV10+U's 1.509 to 1.536 eV, which no error bar here covers. Against the gap of the spectrum's own bands, HSE06's lies 1.9689 − 1.5087 = 0.4602 eV higher. Moving all their empty levels up by that puts their least direct gap at 1.519 + 0.460 = 1.98 eV.

These are the gaps within each spin, from the levels of those two runs.

| Spin | r²SCAN+U (eV) | HSE06 (eV) | Change |
| --- | --- | --- | --- |
| 1 | 3.139 | 3.856 | +0.717 |
| 2 | 1.536 | 1.969 | +0.433 |

So one shift doesn't suit every transition. The table of error bars also has the values with all of them moved by 0.717 eV, which shows what that could do to the permittivity and index, and doesn't apply to the edge.

For an error bar both were run again on a 1×1×1 mesh. First r²SCAN+U, then HSE06:

```
 spin component 2
 k-point     1 :       0.0000    0.0000    0.0000
  band No.  band energies     occupation
    239       0.0350      1.00000
    240       0.2683      1.00000
    241       1.7905      0.00000
    242       1.8443      0.00000
```

```
 spin component 2
 k-point     1 :       0.0000    0.0000    0.0000
  band No.  band energies     occupation
    239      -0.2569      1.00000
    240       0.0178      1.00000
    241       1.9858      0.00000
    242       2.0478      0.00000
```

Here the gaps are 1.7905 − 0.2683 = 1.522 eV and 1.9858 − 0.0178 = 1.968 eV, so the hybrid's change is +0.446 eV. HSE06's gaps on the two meshes differ by |1.9689 − 1.9680| = 0.0009 eV.

Heavy atoms' orbitals make up part of the band edges, so r²SCAN+U was also run with spinors and spin–orbit coupling, self-consistently on a 2×1×1 mesh with the points where the band edges lay without a U added, and with the spins along z. Without the coupling it gave edges that are already printed above. These are the edges with it, where each level holds one electron.

```
 k-point     1 :       0.0000    0.0000    0.0000
  band No.  band energies     occupation
    487       0.0467      1.00000
    488       0.0781      1.00000
    489       0.2479      1.00000
    490       0.2768      1.00000
    491       1.7821      0.00000
    492       1.7914      0.00000
    493       1.8124      0.00000
    494       1.8601      0.00000
```

The gap goes from 1.7970 − 0.2611 = 1.536 eV to 1.7821 − 0.2768 = 1.505 eV, a change of -0.031 eV. Added to HSE06's gap, that gives 1.94 eV. The spectrum below leaves the coupling out.

#### Which transitions are allowed

A transition's oscillator strength along an axis is f = ΔE |r|² / (ħ²/2m), with r the dipole between its two states, read from VASP's file WAVEDER. It is added up over degenerate levels, for one spin. ħ²/2m is 3.810 eV Å². Here and below, physical constants are CODATA's. V1 is the highest filled band and C1 the lowest empty one. Here a transition counts as allowed if f reaches 0.05 along some axis, as forbidden if it stays under 0.001, and as weak in between. These are the lowest at the points of the further run, among those from at most the 11 highest filled bands to at most the 7 lowest empty ones, with r²SCAN+rVV10+U's own energies.

At Γ:

| ΔE (eV) | Spin | From | To | r² along x, y, z (Å²) | f along x | f along y | f along z | Kind |
| --- | --- | --- | --- | --- | --- | --- | --- | --- |
| 1.519 | 2 | V1 (Br p 62% and Tl s 32%) | C1 (Fe d 92%) | 0.0006, 0.0015, 0.0281 | 0.0002 | 0.0006 | 0.0112 | weak |
| 1.525 | 2 | V1 (Br p 62% and Tl s 32%) | C2 (Fe d 93%) | 0.0094, 0.0000, 0.0070 | 0.0037 | 0.0000 | 0.0028 | weak |
| 1.541 | 2 | V1 (Br p 62% and Tl s 32%) | C3 (Fe d 93%) | 0.0114, 0.0124, 0.0123 | 0.0046 | 0.0050 | 0.0050 | weak |
| 1.587 | 2 | V1 (Br p 62% and Tl s 32%) | C4 (Fe d 91%) | 0.0042, 0.0002, 0.0034 | 0.0018 | 0.0001 | 0.0014 | weak |
| 1.590 | 2 | V1 (Br p 62% and Tl s 32%) | C5 (Fe d 93%) | 0.0458, 0.0002, 0.0020 | 0.0191 | 0.0001 | 0.0008 | weak |
| 1.634 | 2 | V1 (Br p 62% and Tl s 32%) | C6 (Fe d 91%) | 0.0022, 0.0820, 0.0195 | 0.0009 | 0.0352 | 0.0084 | weak |
| 1.711 | 2 | V1 (Br p 62% and Tl s 32%) | C7 (Fe d 76% and Br p 21%) | 0.0029, 0.0567, 0.0339 | 0.0013 | 0.0255 | 0.0152 | weak |
| 1.758 | 2 | V2 (Br p 67% and Tl s 29%) | C1 (Fe d 92%) | 0.0251, 0.0563, 0.0112 | 0.0116 | 0.0260 | 0.0052 | weak |
| 1.764 | 2 | V2 (Br p 67% and Tl s 29%) | C2 (Fe d 93%) | 0.0024, 0.0068, 0.0565 | 0.0011 | 0.0032 | 0.0262 | weak |
| 1.780 | 2 | V2 (Br p 67% and Tl s 29%) | C3 (Fe d 93%) | 0.0887, 0.0190, 0.0085 | 0.0415 | 0.0089 | 0.0040 | weak |
| 1.814 | 2 | V3 (Br p 66% and Tl s 29%) | C1 (Fe d 92%) | 0.0004, 0.0009, 0.0004 | 0.0002 | 0.0004 | 0.0002 | forbidden |
| 1.820 | 2 | V3 (Br p 66% and Tl s 29%) | C2 (Fe d 93%) | 0.0936, 0.0005, 0.0001 | 0.0447 | 0.0002 | 0.0000 | weak |

The lowest transition, at Γ, goes from Br p 62% and Tl s 32% to Fe d 92%. It is weak, with f = 0.011 along z. The lowest allowed one at the points listed lies 0.364 eV higher, at Γ.

#### The spectrum

These are rows of VASP's imaginary part, every 0.1 eV and then every 0.5, on the 2×2×1 mesh, from just under the gap, before any shift.

```
  frequency dependent IMAGINARY DIELECTRIC FUNCTION (independent particle, no local field effects) density-density
     E(ev)      X         Y         Z
    1.300000    0.000058    0.000027    0.000166
    1.400000    0.002752    0.001298    0.005360
    1.500000    0.028250    0.016315    0.026910
    1.600000    0.138707    0.102341    0.044734
    1.700000    0.573022    0.334865    0.139129
    1.800000    0.820103    0.578534    0.333260
    1.900000    0.458719    0.599304    0.456035
    2.000000    0.360497    0.506798    0.481187
    2.100000    0.438195    0.583407    0.669573
    2.200000    0.557247    0.747697    0.908068
    2.300000    0.766528    0.987921    1.014701
    2.400000    0.923632    1.337516    1.140072
    2.500000    0.954022    1.176295    0.994034
    2.600000    1.027456    1.189118    1.001899
    2.700000    0.967607    1.158306    1.016768
    2.800000    0.983120    0.992365    0.877479
    2.900000    0.835295    0.862047    0.734172
    3.000000    0.740113    0.816648    0.792807
    3.100000    0.847259    0.870200    0.952828
    3.200000    0.851290    1.062462    1.090897
    3.300000    0.933374    1.567898    1.303262
    3.400000    1.091976    2.048242    1.256799
    3.500000    1.711014    1.912367    1.139635
    3.600000    2.177793    1.642679    1.252893
    3.700000    2.282322    1.541279    1.357995
    3.800000    2.332418    1.617829    1.622636
    3.900000    2.446004    1.747248    2.070245
    4.000000    2.652156    2.478321    2.471581
    4.100000    2.909082    3.933058    3.354387
    4.200000    3.524590    4.154804    4.155040
    4.300000    4.303242    3.921867    4.478576
    4.400000    4.412810    4.863646    4.558879
    4.500000    4.473807    5.394605    5.047162
    4.600000    5.040653    4.851269    4.948419
    4.700000    5.239915    5.370944    5.177109
    4.800000    5.514591    6.045286    5.272484
    4.900000    6.242791    6.389567    5.564708
    5.000000    6.402615    6.723176    6.035009
    5.100000    6.022935    7.106479    6.002732
    5.200000    5.298506    7.605830    6.195866
    5.300000    5.616243    7.768098    5.965190
    5.400000    6.234599    7.923492    6.448130
    5.500000    6.187638    7.842005    7.290903
    5.600000    6.115216    7.562233    7.186707
    5.700000    6.910549    7.233607    6.825631
    5.800000    7.341715    6.903839    6.830058
    5.900000    6.591057    6.830286    7.593996
    6.000000    6.173726    6.815624    8.298391
    6.100000    6.137391    6.414347    8.084719
    6.200000    6.250386    6.188107    7.520148
    6.300000    5.837423    6.145565    6.693539
    6.400000    5.435027    5.820147    5.848825
    6.500000    5.941923    5.564407    5.487611
    6.600000    6.130395    5.643127    5.375228
    6.700000    5.517839    5.475762    5.222720
    6.800000    5.078148    5.338156    5.201526
    6.900000    4.683552    4.939511    4.876064
    7.000000    4.385685    4.495982    4.895653
    7.100000    4.262874    4.050362    4.751698
    7.200000    4.010160    3.617311    4.061909
    7.300000    3.703089    3.182259    3.509161
    7.400000    3.304337    2.892657    3.203621
    7.500000    3.029049    2.608011    3.142883
    7.600000    2.710967    2.277613    2.994114
    7.700000    2.504043    2.132904    2.477075
    7.800000    2.429177    2.179036    2.328441
    7.900000    2.223599    2.154720    2.455435
    8.000000    2.252598    2.092935    2.331477
    8.100000    2.510072    2.057043    2.139473
    8.200000    2.401462    1.925078    2.107683
    8.300000    2.508192    1.836178    2.232480
    8.400000    2.585589    1.798132    2.448644
    8.500000    2.494059    1.913188    2.620757
    8.600000    2.471529    2.023054    2.673153
    8.700000    2.490956    2.071819    2.697433
    8.800000    2.324490    2.179844    2.492880
    8.900000    2.450870    2.293424    2.239671
    9.000000    2.555400    2.405697    2.310709
    9.100000    2.685500    2.324053    2.413597
    9.200000    2.791942    2.220738    2.358599
    9.300000    2.738197    2.380928    2.468046
    9.400000    2.814414    2.458827    2.618832
    9.500000    2.896416    2.626540    2.746030
    9.600000    2.799018    2.859893    2.516393
    9.700000    2.860656    3.129002    2.536950
    9.800000    3.106903    3.264042    2.773678
    9.900000    3.067166    3.165521    2.783189
   10.000000    2.802161    2.981334    2.681859
   10.100000    2.616708    3.004094    2.754117
   10.200000    2.848258    3.112818    2.983421
   10.300000    2.968449    3.086710    3.073332
   10.400000    2.750489    2.933208    2.871013
   10.500000    2.637491    2.849317    2.628076
   10.600000    2.646032    2.622756    2.584916
   10.700000    2.651951    2.679385    2.778835
   10.800000    2.626874    2.888494    2.913683
   10.900000    2.611869    2.947942    2.884597
   11.000000    2.374442    2.814932    2.619799
   11.100000    2.389119    2.720915    2.437871
   11.200000    2.510670    2.754311    2.320063
   11.300000    2.497132    2.624622    2.367695
   11.400000    2.574340    2.547418    2.510991
   11.500000    2.515784    2.453638    2.445833
   12.000000    2.016986    2.139260    2.034472
   12.500000    1.776057    1.880754    1.920241
   13.000000    1.802196    1.704093    1.600053
   13.500000    1.543603    1.306831    1.337416
   14.000000    1.813444    1.458614    1.572994
   14.500000    1.597440    1.347388    1.478475
   15.000000    1.558396    1.530841    1.471332
   15.500000    1.457489    1.429855    1.551902
   16.000000    1.237748    1.297053    1.273694
   16.500000    1.108087    1.207240    1.047964
   17.000000    0.674950    0.750111    0.641225
   17.500000    0.596999    0.648504    0.612069
   18.000000    0.555783    0.594409    0.606141
   18.500000    0.570276    0.545403    0.608071
   19.000000    0.543518    0.516160    0.562107
   19.500000    0.512181    0.511169    0.538650
   20.000000    0.456271    0.458793    0.479168
   20.500000    0.465874    0.412617    0.445529
   21.000000    0.386451    0.364909    0.352444
   21.500000    0.395030    0.352438    0.333955
   22.000000    0.357166    0.319081    0.342963
   22.500000    0.321035    0.310115    0.306695
   23.000000    0.293530    0.312914    0.304796
   23.500000    0.283336    0.279361    0.284657
   24.000000    0.279348    0.296774    0.290001
   24.500000    0.281668    0.278409    0.296039
```

Every transition under 30 eV was moved up by the 0.460 eV that brings the gap to HSE06's, with its dipole kept, and ε₁ was found again. That takes the mean static permittivity from 5.01 to 4.71, with principal values from 4.63 to 4.82.

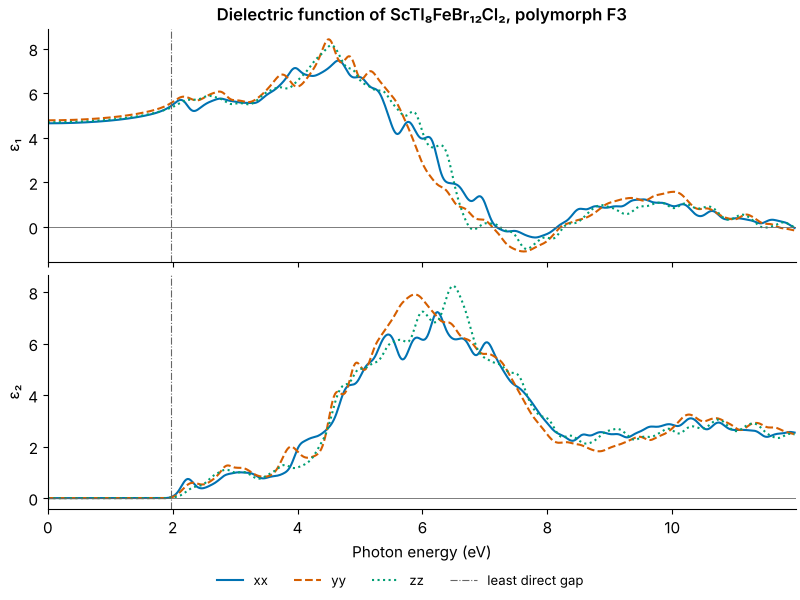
Ordering F3-166 (P1). The real (top) and imaginary (bottom) diagonal parts of the dielectric tensor from independent transitions in r²SCAN+rVV10+U, moved up by 0.46 eV to HSE06's gap, smoothed by 0.05 eV.

The table gives the tensor that results, in the axes above, each value as a mean over 0.02 eV. The complex index is n + ik = √ε, the absorption coefficient is α = 4πk/λ, and the reflectance face on is |(√ε − 1)/(√ε + 1)|². In the table n, k and α are those of the mean of the tensor's diagonal, and R is the mean over its three principal polarisations.

| Energy (eV) | ε₁ xx | ε₁ yy | ε₁ zz | ε₁ xy | ε₁ xz | ε₁ yz | ε₂ xx | ε₂ yy | ε₂ zz | ε₂ xy | ε₂ xz | ε₂ yz | n | k | α (1/µm) | R (%) |
| --- | --- | --- | --- | --- | --- | --- | --- | --- | --- | --- | --- | --- | --- | --- | --- | --- |
| 0.0 | 4.65 | 4.78 | 4.69 | -0.01 | 0.01 | 0.07 | 0.00 | 0.00 | 0.00 | 0.00 | 0.00 | 0.00 | 2.170 | 0.000 | 0.00 | 13.6 |
| 0.5 | 4.68 | 4.81 | 4.72 | -0.01 | 0.01 | 0.07 | 0.00 | 0.00 | 0.00 | 0.00 | 0.00 | 0.00 | 2.177 | 0.000 | 0.00 | 13.7 |
| 1.0 | 4.77 | 4.91 | 4.81 | -0.01 | 0.01 | 0.08 | 0.00 | 0.00 | 0.00 | 0.00 | 0.00 | 0.00 | 2.198 | 0.000 | 0.00 | 14.0 |
| 1.1 | 4.80 | 4.94 | 4.84 | -0.01 | 0.01 | 0.08 | 0.00 | 0.00 | 0.00 | 0.00 | 0.00 | 0.00 | 2.205 | 0.000 | 0.00 | 14.1 |
| 1.2 | 4.83 | 4.98 | 4.87 | -0.01 | 0.01 | 0.08 | 0.00 | 0.00 | 0.00 | 0.00 | 0.00 | 0.00 | 2.212 | 0.000 | 0.00 | 14.2 |
| 1.3 | 4.87 | 5.01 | 4.91 | -0.01 | 0.01 | 0.09 | 0.00 | 0.00 | 0.00 | 0.00 | 0.00 | 0.00 | 2.220 | 0.000 | 0.00 | 14.4 |
| 1.4 | 4.91 | 5.06 | 4.95 | -0.01 | 0.01 | 0.09 | 0.00 | 0.00 | 0.00 | 0.00 | 0.00 | 0.00 | 2.230 | 0.000 | 0.00 | 14.5 |
| 1.5 | 4.96 | 5.11 | 4.99 | -0.02 | 0.01 | 0.09 | 0.00 | 0.00 | 0.00 | 0.00 | 0.00 | 0.00 | 2.241 | 0.000 | 0.00 | 14.7 |
| 1.6 | 5.02 | 5.17 | 5.04 | -0.02 | 0.01 | 0.10 | 0.00 | 0.00 | 0.00 | 0.00 | 0.00 | 0.00 | 2.253 | 0.000 | 0.00 | 14.8 |
| 1.7 | 5.09 | 5.24 | 5.11 | -0.02 | 0.01 | 0.10 | 0.00 | 0.00 | 0.00 | 0.00 | 0.00 | 0.00 | 2.268 | 0.000 | 0.00 | 15.1 |
| 1.8 | 5.17 | 5.32 | 5.18 | -0.02 | 0.01 | 0.11 | 0.00 | 0.00 | 0.00 | 0.00 | 0.00 | 0.00 | 2.286 | 0.000 | 0.00 | 15.3 |
| 1.9 | 5.30 | 5.44 | 5.28 | -0.01 | 0.01 | 0.12 | 0.00 | 0.00 | 0.00 | 0.00 | 0.00 | 0.00 | 2.310 | 0.000 | 0.00 | 15.7 |
| 2.0 | 5.47 | 5.60 | 5.38 | -0.02 | 0.01 | 0.13 | 0.06 | 0.03 | 0.03 | 0.01 | 0.00 | 0.00 | 2.341 | 0.009 | 0.18 | 16.1 |
| 2.1 | 5.72 | 5.80 | 5.53 | -0.03 | -0.01 | 0.18 | 0.26 | 0.18 | 0.06 | 0.02 | 0.00 | 0.00 | 2.384 | 0.035 | 0.74 | 16.7 |
| 2.2 | 5.63 | 5.86 | 5.69 | -0.06 | 0.00 | 0.21 | 0.76 | 0.45 | 0.22 | 0.01 | -0.02 | 0.09 | 2.395 | 0.100 | 2.22 | 17.0 |
| 2.3 | 5.16 | 5.73 | 5.71 | -0.05 | 0.01 | 0.13 | 0.70 | 0.62 | 0.40 | -0.03 | -0.03 | 0.13 | 2.356 | 0.122 | 2.84 | 16.4 |
| 2.4 | 5.25 | 5.65 | 5.69 | -0.04 | 0.02 | 0.10 | 0.39 | 0.56 | 0.46 | -0.04 | -0.03 | 0.11 | 2.354 | 0.100 | 2.42 | 16.4 |
| 2.5 | 5.47 | 5.79 | 5.83 | 0.01 | 0.05 | 0.08 | 0.37 | 0.51 | 0.52 | -0.06 | -0.03 | 0.08 | 2.389 | 0.098 | 2.49 | 16.9 |
| 2.6 | 5.62 | 5.96 | 5.90 | 0.04 | 0.04 | 0.13 | 0.49 | 0.64 | 0.78 | 0.03 | 0.01 | 0.02 | 2.418 | 0.132 | 3.47 | 17.3 |
| 2.7 | 5.73 | 6.05 | 5.80 | -0.08 | 0.02 | 0.26 | 0.61 | 0.82 | 0.95 | 0.04 | 0.01 | 0.10 | 2.427 | 0.163 | 4.47 | 17.5 |
| 2.8 | 5.77 | 6.09 | 5.73 | -0.08 | 0.01 | 0.19 | 0.85 | 1.16 | 1.09 | -0.04 | 0.00 | 0.32 | 2.430 | 0.212 | 6.03 | 17.7 |
| 2.9 | 5.65 | 5.73 | 5.50 | -0.06 | 0.00 | -0.05 | 0.94 | 1.30 | 1.10 | -0.08 | -0.02 | 0.31 | 2.384 | 0.234 | 6.89 | 17.2 |
| 3.0 | 5.63 | 5.68 | 5.53 | 0.01 | 0.04 | -0.10 | 0.99 | 1.16 | 0.96 | -0.13 | -0.04 | 0.18 | 2.380 | 0.218 | 6.64 | 17.0 |
| 3.1 | 5.56 | 5.66 | 5.57 | 0.11 | 0.05 | -0.10 | 1.00 | 1.19 | 1.03 | -0.07 | 0.02 | 0.09 | 2.376 | 0.226 | 7.09 | 17.0 |
| 3.2 | 5.58 | 5.58 | 5.48 | 0.11 | 0.01 | -0.09 | 0.99 | 1.11 | 0.99 | 0.07 | -0.01 | 0.08 | 2.365 | 0.217 | 7.05 | 16.8 |
| 3.3 | 5.53 | 5.65 | 5.55 | -0.02 | 0.04 | -0.11 | 0.94 | 0.93 | 0.80 | 0.12 | -0.03 | -0.02 | 2.369 | 0.187 | 6.27 | 16.8 |
| 3.4 | 5.66 | 5.86 | 5.82 | -0.09 | 0.06 | 0.00 | 0.76 | 0.84 | 0.73 | 0.04 | -0.01 | -0.07 | 2.409 | 0.161 | 5.56 | 17.3 |
| 3.5 | 5.93 | 6.13 | 6.05 | -0.07 | 0.05 | 0.03 | 0.78 | 0.82 | 0.87 | -0.02 | 0.01 | -0.05 | 2.462 | 0.167 | 5.93 | 18.0 |
| 3.6 | 6.08 | 6.44 | 6.17 | -0.05 | 0.04 | 0.11 | 0.85 | 0.91 | 1.00 | -0.02 | 0.01 | -0.08 | 2.503 | 0.184 | 6.72 | 18.6 |
| 3.7 | 6.31 | 6.81 | 6.29 | -0.06 | 0.05 | 0.20 | 0.87 | 1.23 | 1.17 | -0.05 | -0.01 | 0.02 | 2.553 | 0.214 | 8.01 | 19.4 |
| 3.8 | 6.59 | 6.86 | 6.20 | -0.01 | 0.05 | 0.14 | 0.98 | 1.78 | 1.34 | -0.04 | 0.03 | 0.15 | 2.573 | 0.266 | 10.24 | 19.8 |
| 3.9 | 7.06 | 6.43 | 6.26 | -0.05 | 0.05 | -0.02 | 1.23 | 2.07 | 1.15 | -0.01 | 0.01 | 0.09 | 2.582 | 0.288 | 11.37 | 20.1 |
| 4.0 | 7.14 | 6.25 | 6.57 | -0.09 | 0.06 | 0.13 | 2.01 | 1.80 | 1.19 | -0.07 | 0.07 | -0.14 | 2.599 | 0.320 | 12.98 | 20.4 |
| 4.1 | 6.82 | 6.47 | 6.83 | -0.03 | -0.06 | 0.44 | 2.19 | 1.57 | 1.28 | -0.17 | 0.06 | 0.17 | 2.610 | 0.322 | 13.39 | 20.5 |
| 4.2 | 6.78 | 6.86 | 7.17 | 0.14 | -0.03 | 0.03 | 2.34 | 1.57 | 1.44 | -0.12 | -0.02 | 0.56 | 2.655 | 0.336 | 14.31 | 21.3 |
| 4.3 | 6.79 | 7.27 | 7.56 | 0.09 | -0.08 | -0.35 | 2.37 | 1.65 | 1.79 | 0.08 | -0.01 | 0.19 | 2.709 | 0.358 | 15.60 | 22.0 |
| 4.4 | 6.94 | 7.97 | 7.78 | -0.07 | -0.06 | -0.17 | 2.52 | 1.91 | 2.22 | 0.04 | -0.18 | -0.15 | 2.779 | 0.399 | 17.79 | 23.0 |
| 4.5 | 7.12 | 8.61 | 8.16 | -0.06 | 0.13 | 0.03 | 2.73 | 3.05 | 2.76 | -0.09 | -0.28 | -0.20 | 2.866 | 0.497 | 22.67 | 24.5 |
| 4.6 | 7.42 | 7.85 | 8.10 | 0.05 | 0.40 | 0.33 | 3.08 | 4.24 | 3.77 | -0.07 | -0.08 | -0.18 | 2.865 | 0.645 | 30.09 | 25.4 |
| 4.7 | 7.49 | 7.23 | 7.51 | 0.02 | 0.20 | 0.46 | 3.90 | 3.99 | 4.37 | -0.04 | 0.20 | 0.22 | 2.817 | 0.725 | 34.56 | 25.3 |
| 4.8 | 6.92 | 7.73 | 7.06 | 0.03 | 0.11 | 0.11 | 4.41 | 4.15 | 4.38 | -0.01 | 0.12 | 0.43 | 2.798 | 0.771 | 37.51 | 25.5 |
| 4.9 | 6.65 | 7.45 | 7.12 | -0.01 | 0.02 | 0.03 | 4.37 | 5.31 | 4.78 | -0.07 | 0.16 | 0.21 | 2.796 | 0.862 | 42.80 | 26.2 |
| 5.0 | 6.78 | 6.47 | 6.50 | 0.10 | 0.02 | 0.01 | 4.67 | 5.14 | 5.05 | 0.01 | -0.08 | 0.30 | 2.722 | 0.910 | 46.13 | 25.9 |
| 5.1 | 6.48 | 6.89 | 6.41 | -0.06 | 0.30 | -0.07 | 5.20 | 4.89 | 5.04 | -0.03 | 0.10 | 0.24 | 2.728 | 0.924 | 47.76 | 26.0 |
| 5.2 | 6.19 | 7.03 | 6.18 | 0.17 | 0.01 | -0.22 | 5.30 | 5.69 | 5.24 | -0.07 | 0.29 | 0.08 | 2.729 | 0.991 | 52.24 | 26.7 |
| 5.3 | 6.15 | 6.57 | 6.11 | 0.09 | -0.08 | 0.17 | 5.82 | 6.19 | 5.30 | 0.20 | 0.07 | -0.18 | 2.721 | 1.060 | 56.96 | 27.3 |
| 5.4 | 5.45 | 6.28 | 6.10 | -0.16 | 0.00 | 0.36 | 6.33 | 6.53 | 5.75 | 0.17 | 0.04 | 0.43 | 2.696 | 1.151 | 62.98 | 28.0 |
| 5.5 | 4.59 | 5.90 | 5.58 | -0.26 | -0.02 | -0.29 | 6.39 | 6.86 | 6.06 | -0.02 | 0.01 | 0.44 | 2.621 | 1.228 | 68.48 | 28.3 |
| 5.6 | 4.01 | 5.56 | 5.31 | -0.18 | 0.14 | -0.21 | 5.66 | 7.32 | 6.13 | -0.23 | -0.06 | -0.06 | 2.553 | 1.247 | 70.78 | 27.9 |
| 5.7 | 4.56 | 4.90 | 4.91 | 0.12 | 0.13 | 0.15 | 5.26 | 7.65 | 6.13 | -0.29 | 0.10 | -0.06 | 2.524 | 1.257 | 72.63 | 27.8 |
| 5.8 | 4.80 | 4.28 | 5.14 | 0.11 | 0.18 | 0.28 | 5.92 | 7.86 | 6.01 | 0.09 | 0.04 | 0.17 | 2.536 | 1.301 | 76.45 | 28.5 |
| 5.9 | 4.19 | 3.54 | 5.18 | -0.20 | 0.21 | 0.31 | 6.31 | 7.93 | 6.84 | -0.11 | 0.28 | 0.44 | 2.505 | 1.403 | 83.90 | 29.7 |
| 6.0 | 3.89 | 2.82 | 4.21 | 0.06 | -0.05 | -0.01 | 6.10 | 7.74 | 7.37 | -0.35 | 0.32 | 0.76 | 2.407 | 1.468 | 89.28 | 30.0 |
| 6.1 | 4.14 | 2.35 | 3.59 | 0.29 | -0.09 | -0.46 | 6.29 | 7.40 | 6.97 | -0.19 | 0.09 | 0.67 | 2.348 | 1.467 | 90.70 | 29.9 |
| 6.2 | 3.59 | 2.00 | 3.54 | 0.29 | 0.08 | -0.61 | 7.30 | 7.16 | 6.76 | 0.06 | 0.17 | 0.28 | 2.318 | 1.526 | 95.88 | 30.7 |
| 6.3 | 2.26 | 1.79 | 3.75 | 0.09 | -0.10 | -0.61 | 7.08 | 6.82 | 7.06 | 0.09 | 0.20 | 0.24 | 2.242 | 1.558 | 99.49 | 31.0 |
| 6.4 | 1.96 | 1.62 | 3.33 | 0.07 | 0.04 | -0.79 | 6.37 | 6.85 | 7.95 | 0.01 | 0.05 | -0.26 | 2.206 | 1.600 | 103.79 | 31.5 |
| 6.5 | 1.95 | 1.11 | 2.03 | 0.14 | 0.09 | -0.17 | 6.14 | 6.71 | 8.36 | -0.04 | 0.29 | -0.49 | 2.118 | 1.669 | 109.97 | 32.2 |
| 6.6 | 1.83 | 0.88 | 0.93 | 0.25 | -0.04 | -0.05 | 6.21 | 6.28 | 7.85 | 0.08 | 0.36 | -0.14 | 2.013 | 1.684 | 112.63 | 32.3 |
| 6.7 | 1.32 | 0.82 | 0.21 | 0.10 | -0.26 | -0.11 | 6.16 | 6.18 | 7.24 | 0.29 | 0.44 | -0.24 | 1.918 | 1.701 | 115.53 | 32.7 |
| 6.8 | 1.08 | 0.46 | -0.18 | -0.15 | -0.54 | 0.14 | 5.61 | 6.04 | 6.31 | 0.17 | 0.16 | -0.16 | 1.797 | 1.665 | 114.78 | 32.3 |
| 6.9 | 1.46 | 0.32 | 0.00 | -0.11 | -0.38 | 0.08 | 5.52 | 5.66 | 5.64 | -0.07 | -0.16 | 0.06 | 1.765 | 1.589 | 111.09 | 30.9 |
| 7.0 | 1.15 | 0.35 | 0.19 | 0.10 | -0.16 | -0.05 | 6.13 | 5.59 | 5.44 | -0.06 | -0.17 | 0.05 | 1.776 | 1.610 | 114.20 | 31.2 |
| 7.1 | 0.24 | 0.05 | 0.15 | 0.05 | -0.09 | -0.04 | 5.90 | 5.60 | 5.30 | 0.08 | -0.14 | -0.06 | 1.695 | 1.652 | 118.85 | 32.1 |
| 7.2 | -0.05 | -0.23 | 0.12 | 0.05 | 0.04 | 0.14 | 5.32 | 5.42 | 5.23 | 0.00 | -0.11 | -0.04 | 1.624 | 1.640 | 119.67 | 32.2 |
| 7.3 | -0.18 | -0.64 | -0.16 | 0.10 | 0.05 | 0.19 | 4.93 | 5.21 | 5.09 | 0.12 | 0.08 | 0.21 | 1.543 | 1.646 | 121.75 | 32.8 |
| 7.4 | -0.21 | -0.90 | -0.17 | -0.03 | -0.10 | -0.06 | 4.53 | 4.75 | 4.83 | 0.15 | 0.09 | 0.43 | 1.465 | 1.604 | 120.33 | 32.2 |
| 7.5 | -0.16 | -1.04 | -0.39 | -0.10 | -0.13 | -0.39 | 4.35 | 4.33 | 4.89 | 0.06 | 0.03 | 0.27 | 1.419 | 1.595 | 121.22 | 32.4 |
| 7.6 | -0.31 | -1.11 | -0.93 | -0.02 | -0.12 | -0.36 | 4.18 | 3.89 | 4.54 | 0.00 | -0.04 | -0.02 | 1.322 | 1.591 | 122.52 | 33.4 |
| 7.7 | -0.42 | -1.08 | -1.01 | 0.00 | -0.03 | -0.24 | 3.89 | 3.43 | 3.79 | 0.07 | -0.04 | -0.05 | 1.216 | 1.522 | 118.81 | 32.9 |
| 7.8 | -0.49 | -0.92 | -0.75 | -0.08 | -0.04 | -0.23 | 3.55 | 3.06 | 3.38 | 0.08 | 0.05 | -0.10 | 1.160 | 1.437 | 113.59 | 31.3 |
| 7.9 | -0.41 | -0.80 | -0.51 | -0.12 | -0.10 | -0.14 | 3.18 | 2.79 | 3.15 | -0.01 | 0.00 | -0.17 | 1.123 | 1.354 | 108.43 | 29.4 |
| 8.0 | -0.32 | -0.64 | -0.46 | -0.06 | -0.04 | -0.04 | 2.91 | 2.46 | 3.14 | -0.08 | 0.03 | -0.14 | 1.096 | 1.295 | 104.98 | 28.0 |
| 8.1 | -0.14 | -0.34 | -0.58 | 0.00 | -0.12 | 0.00 | 2.61 | 2.19 | 2.77 | -0.05 | 0.03 | -0.07 | 1.048 | 1.204 | 98.84 | 25.8 |
| 8.2 | 0.11 | -0.01 | -0.23 | -0.02 | -0.10 | -0.03 | 2.47 | 2.13 | 2.35 | -0.05 | -0.02 | 0.00 | 1.067 | 1.087 | 90.37 | 21.9 |
| 8.3 | 0.24 | 0.14 | 0.14 | 0.04 | -0.09 | -0.08 | 2.36 | 2.19 | 2.39 | -0.09 | -0.01 | 0.00 | 1.117 | 1.035 | 87.10 | 19.6 |
| 8.4 | 0.54 | 0.21 | 0.15 | 0.10 | -0.10 | -0.07 | 2.17 | 2.12 | 2.45 | -0.01 | -0.01 | -0.02 | 1.132 | 0.992 | 84.44 | 18.2 |
| 8.5 | 0.86 | 0.33 | 0.22 | 0.05 | -0.11 | -0.10 | 2.37 | 2.09 | 2.24 | 0.03 | -0.02 | -0.03 | 1.174 | 0.953 | 82.06 | 17.0 |
| 8.6 | 0.75 | 0.38 | 0.47 | 0.06 | -0.13 | -0.04 | 2.50 | 2.00 | 2.10 | 0.02 | -0.04 | -0.12 | 1.184 | 0.930 | 81.04 | 16.1 |
| 8.7 | 0.88 | 0.52 | 0.77 | 0.08 | -0.11 | 0.04 | 2.39 | 1.89 | 2.15 | 0.07 | -0.12 | -0.04 | 1.221 | 0.877 | 77.31 | 14.5 |
| 8.8 | 0.94 | 0.71 | 0.95 | 0.01 | 0.01 | 0.06 | 2.56 | 1.81 | 2.30 | 0.14 | -0.11 | -0.02 | 1.277 | 0.871 | 77.72 | 14.0 |
| 8.9 | 0.86 | 0.95 | 0.99 | -0.08 | -0.02 | 0.10 | 2.56 | 1.83 | 2.55 | 0.10 | -0.01 | 0.13 | 1.309 | 0.884 | 79.75 | 14.3 |
| 9.0 | 0.88 | 1.10 | 0.87 | -0.07 | -0.08 | -0.11 | 2.47 | 1.96 | 2.62 | 0.04 | -0.02 | 0.24 | 1.320 | 0.890 | 81.23 | 14.5 |
| 9.1 | 0.95 | 1.16 | 0.79 | -0.10 | -0.06 | -0.23 | 2.50 | 2.03 | 2.71 | 0.02 | -0.07 | 0.07 | 1.336 | 0.904 | 83.36 | 14.9 |
| 9.2 | 0.89 | 1.25 | 0.60 | -0.06 | -0.07 | -0.14 | 2.43 | 2.12 | 2.63 | -0.06 | -0.04 | -0.01 | 1.318 | 0.908 | 84.66 | 15.1 |
| 9.3 | 1.11 | 1.30 | 0.56 | 0.00 | -0.09 | -0.12 | 2.32 | 2.22 | 2.40 | -0.05 | -0.11 | 0.07 | 1.324 | 0.874 | 82.36 | 14.4 |
| 9.4 | 1.22 | 1.30 | 0.80 | 0.03 | 0.01 | -0.27 | 2.51 | 2.35 | 2.22 | 0.00 | -0.15 | 0.09 | 1.362 | 0.866 | 82.48 | 14.1 |
| 9.5 | 1.24 | 1.19 | 0.95 | -0.01 | 0.10 | -0.36 | 2.59 | 2.41 | 2.38 | 0.05 | -0.05 | -0.09 | 1.384 | 0.888 | 85.54 | 14.7 |
| 9.6 | 1.22 | 1.18 | 0.91 | -0.06 | 0.00 | -0.28 | 2.76 | 2.25 | 2.38 | 0.02 | 0.07 | -0.25 | 1.379 | 0.892 | 86.84 | 14.7 |
| 9.7 | 1.08 | 1.41 | 1.05 | -0.08 | -0.10 | -0.11 | 2.78 | 2.28 | 2.39 | -0.02 | 0.00 | -0.34 | 1.401 | 0.886 | 87.11 | 14.4 |
| 9.8 | 1.10 | 1.45 | 1.10 | -0.03 | -0.11 | 0.08 | 2.77 | 2.42 | 2.53 | -0.08 | -0.05 | -0.24 | 1.425 | 0.903 | 89.68 | 14.9 |
| 9.9 | 1.05 | 1.53 | 1.04 | 0.01 | -0.09 | 0.04 | 2.87 | 2.51 | 2.70 | -0.05 | -0.15 | -0.05 | 1.442 | 0.934 | 93.72 | 15.7 |
| 10.0 | 0.92 | 1.58 | 0.81 | 0.03 | 0.02 | -0.11 | 2.87 | 2.70 | 2.67 | -0.07 | -0.16 | -0.08 | 1.425 | 0.963 | 97.62 | 16.5 |
| 10.1 | 0.97 | 1.56 | 0.92 | 0.13 | 0.08 | -0.07 | 2.75 | 2.96 | 2.45 | 0.01 | -0.10 | -0.21 | 1.433 | 0.951 | 97.33 | 16.1 |
| 10.2 | 1.05 | 1.33 | 1.09 | -0.01 | 0.07 | 0.05 | 2.97 | 3.22 | 2.64 | 0.15 | -0.04 | -0.18 | 1.470 | 1.001 | 103.49 | 17.2 |
| 10.3 | 0.76 | 0.99 | 0.94 | -0.12 | 0.03 | 0.04 | 3.14 | 3.26 | 2.82 | 0.00 | 0.01 | -0.12 | 1.431 | 1.074 | 112.08 | 19.0 |
| 10.4 | 0.49 | 0.78 | 0.80 | -0.03 | -0.02 | 0.07 | 2.97 | 3.08 | 2.74 | -0.04 | -0.04 | -0.13 | 1.360 | 1.077 | 113.51 | 19.2 |
| 10.5 | 0.49 | 0.82 | 0.87 | -0.05 | 0.03 | 0.09 | 2.69 | 2.95 | 2.68 | -0.02 | -0.05 | -0.05 | 1.341 | 1.034 | 110.06 | 18.2 |
| 10.6 | 0.74 | 0.83 | 0.94 | -0.03 | 0.02 | 0.03 | 2.67 | 3.06 | 2.84 | -0.06 | 0.00 | -0.02 | 1.380 | 1.034 | 111.10 | 18.0 |
| 10.7 | 0.68 | 0.65 | 0.77 | -0.01 | -0.03 | 0.01 | 2.95 | 3.12 | 3.06 | -0.07 | -0.04 | -0.04 | 1.382 | 1.101 | 119.44 | 19.7 |
| 10.8 | 0.37 | 0.45 | 0.44 | 0.06 | 0.01 | 0.01 | 2.90 | 3.04 | 3.02 | -0.09 | -0.08 | -0.06 | 1.310 | 1.139 | 124.73 | 21.0 |
| 10.9 | 0.33 | 0.39 | 0.29 | 0.09 | 0.03 | 0.02 | 2.68 | 2.91 | 2.77 | -0.02 | -0.07 | -0.06 | 1.254 | 1.111 | 122.78 | 20.6 |
| 11.0 | 0.40 | 0.30 | 0.41 | 0.08 | 0.06 | 0.01 | 2.64 | 2.76 | 2.57 | 0.02 | -0.04 | -0.04 | 1.235 | 1.075 | 119.87 | 19.7 |
| 11.1 | 0.38 | 0.47 | 0.58 | 0.03 | 0.05 | -0.06 | 2.65 | 2.60 | 2.65 | 0.07 | -0.02 | -0.06 | 1.256 | 1.049 | 117.98 | 18.9 |
| 11.2 | 0.32 | 0.59 | 0.50 | -0.02 | 0.05 | -0.04 | 2.64 | 2.79 | 2.85 | 0.03 | 0.00 | -0.20 | 1.279 | 1.079 | 122.44 | 19.6 |
| 11.3 | 0.28 | 0.43 | 0.28 | 0.01 | 0.00 | 0.15 | 2.63 | 2.92 | 2.92 | 0.03 | 0.02 | -0.21 | 1.260 | 1.121 | 128.38 | 20.8 |
| 11.4 | 0.13 | 0.22 | 0.01 | -0.03 | -0.01 | 0.20 | 2.53 | 2.92 | 2.80 | 0.04 | -0.03 | -0.05 | 1.199 | 1.148 | 132.65 | 22.1 |
| 11.5 | 0.24 | 0.12 | -0.04 | -0.03 | 0.02 | 0.12 | 2.34 | 2.74 | 2.53 | 0.00 | -0.02 | 0.00 | 1.150 | 1.102 | 128.49 | 21.2 |
| 11.6 | 0.35 | 0.13 | 0.02 | 0.00 | -0.03 | 0.14 | 2.44 | 2.75 | 2.39 | -0.01 | -0.04 | -0.02 | 1.162 | 1.088 | 127.88 | 20.7 |
| 11.7 | 0.26 | -0.02 | 0.15 | 0.00 | 0.01 | 0.16 | 2.51 | 2.71 | 2.30 | 0.02 | -0.12 | 0.08 | 1.149 | 1.091 | 129.41 | 20.9 |
| 11.8 | 0.22 | -0.07 | 0.23 | -0.03 | 0.11 | 0.06 | 2.52 | 2.58 | 2.44 | 0.02 | -0.08 | 0.13 | 1.149 | 1.092 | 130.63 | 20.9 |
| 11.9 | 0.06 | -0.12 | 0.07 | -0.05 | 0.12 | -0.02 | 2.60 | 2.53 | 2.52 | -0.02 | 0.02 | 0.10 | 1.129 | 1.129 | 136.17 | 22.3 |
| 12.0 | -0.15 | -0.17 | -0.07 | -0.01 | 0.02 | -0.04 | 2.43 | 2.39 | 2.39 | -0.03 | 0.05 | -0.01 | 1.066 | 1.126 | 136.94 | 23.0 |
| 12.5 | -0.02 | -0.28 | -0.14 | -0.01 | -0.03 | 0.02 | 2.01 | 2.08 | 2.01 | -0.07 | 0.12 | 0.04 | 0.972 | 1.045 | 132.37 | 21.9 |
| 13.0 | 0.03 | -0.12 | -0.16 | 0.05 | 0.02 | -0.04 | 1.75 | 1.86 | 1.87 | 0.04 | 0.02 | -0.05 | 0.935 | 0.977 | 128.70 | 20.4 |
| 13.5 | 0.09 | -0.19 | -0.07 | -0.04 | 0.04 | -0.05 | 1.80 | 1.65 | 1.59 | -0.03 | 0.05 | -0.03 | 0.901 | 0.931 | 127.44 | 19.8 |
| 14.0 | 0.26 | 0.11 | 0.15 | 0.00 | -0.03 | -0.08 | 1.57 | 1.33 | 1.35 | 0.04 | -0.01 | -0.06 | 0.895 | 0.792 | 112.41 | 15.3 |
| 14.5 | 0.15 | 0.17 | 0.11 | 0.02 | 0.01 | 0.02 | 1.81 | 1.49 | 1.59 | 0.01 | -0.03 | 0.01 | 0.944 | 0.863 | 126.88 | 16.6 |
| 15.0 | 0.03 | 0.16 | 0.12 | -0.01 | 0.00 | -0.02 | 1.59 | 1.37 | 1.49 | 0.00 | 0.00 | -0.02 | 0.892 | 0.833 | 126.68 | 16.5 |
| 15.5 | -0.02 | 0.07 | 0.11 | 0.00 | 0.00 | 0.00 | 1.58 | 1.52 | 1.47 | 0.03 | 0.00 | -0.03 | 0.887 | 0.858 | 134.73 | 17.4 |
| 16.0 | -0.15 | 0.00 | -0.09 | -0.03 | 0.04 | 0.05 | 1.46 | 1.44 | 1.56 | -0.03 | 0.02 | -0.03 | 0.839 | 0.886 | 143.62 | 19.5 |
| 16.5 | -0.16 | -0.16 | -0.26 | -0.02 | -0.01 | 0.03 | 1.26 | 1.30 | 1.26 | 0.01 | 0.00 | -0.01 | 0.738 | 0.860 | 143.90 | 21.5 |
| 17.0 | -0.36 | -0.30 | -0.40 | -0.01 | 0.00 | 0.03 | 1.10 | 1.19 | 1.01 | 0.00 | 0.00 | 0.02 | 0.633 | 0.870 | 149.89 | 26.2 |
| 17.5 | -0.32 | -0.30 | -0.17 | 0.00 | 0.00 | 0.01 | 0.65 | 0.72 | 0.64 | 0.00 | 0.00 | 0.03 | 0.478 | 0.700 | 124.14 | 28.5 |
| 18.0 | -0.05 | -0.10 | -0.03 | -0.02 | -0.02 | 0.00 | 0.60 | 0.64 | 0.60 | -0.01 | 0.00 | 0.03 | 0.527 | 0.584 | 106.46 | 21.1 |
| 18.5 | 0.06 | -0.01 | 0.11 | 0.01 | 0.00 | -0.02 | 0.56 | 0.58 | 0.61 | 0.00 | 0.00 | 0.01 | 0.563 | 0.515 | 96.64 | 17.0 |
| 19.0 | 0.14 | 0.10 | 0.13 | 0.00 | 0.00 | -0.01 | 0.58 | 0.55 | 0.61 | 0.00 | -0.01 | -0.02 | 0.597 | 0.484 | 93.24 | 14.3 |
| 19.5 | 0.19 | 0.16 | 0.14 | 0.01 | 0.00 | 0.00 | 0.54 | 0.52 | 0.56 | -0.01 | 0.01 | 0.01 | 0.604 | 0.449 | 88.72 | 12.9 |
| 20.0 | 0.19 | 0.15 | 0.15 | 0.01 | -0.01 | -0.01 | 0.51 | 0.50 | 0.53 | 0.01 | 0.01 | -0.01 | 0.591 | 0.433 | 87.69 | 13.1 |
| 20.5 | 0.24 | 0.22 | 0.21 | 0.00 | -0.01 | 0.00 | 0.46 | 0.46 | 0.48 | -0.01 | -0.01 | 0.00 | 0.606 | 0.383 | 79.48 | 11.1 |
| 21.0 | 0.22 | 0.23 | 0.24 | 0.00 | 0.01 | 0.00 | 0.46 | 0.41 | 0.45 | -0.01 | 0.01 | 0.00 | 0.602 | 0.364 | 77.45 | 10.8 |
| 21.5 | 0.31 | 0.28 | 0.28 | 0.00 | 0.00 | 0.00 | 0.39 | 0.36 | 0.36 | 0.01 | -0.01 | -0.01 | 0.617 | 0.300 | 65.37 | 8.8 |
| 22.0 | 0.32 | 0.31 | 0.33 | -0.01 | 0.01 | 0.00 | 0.40 | 0.35 | 0.33 | -0.01 | 0.00 | -0.01 | 0.633 | 0.284 | 63.23 | 7.8 |
| 22.5 | 0.34 | 0.37 | 0.35 | 0.00 | 0.01 | 0.00 | 0.36 | 0.32 | 0.34 | 0.01 | -0.01 | 0.00 | 0.648 | 0.263 | 60.01 | 7.0 |
| 23.0 | 0.37 | 0.39 | 0.39 | 0.00 | 0.00 | 0.00 | 0.32 | 0.31 | 0.31 | 0.00 | 0.01 | -0.01 | 0.663 | 0.235 | 54.68 | 6.0 |
| 23.5 | 0.41 | 0.44 | 0.43 | 0.00 | 0.00 | 0.00 | 0.29 | 0.32 | 0.31 | 0.00 | 0.00 | -0.01 | 0.690 | 0.222 | 52.93 | 5.0 |
| 24.0 | 0.42 | 0.44 | 0.43 | 0.00 | 0.00 | 0.02 | 0.28 | 0.28 | 0.28 | 0.00 | 0.00 | -0.01 | 0.687 | 0.203 | 49.31 | 4.8 |
| 24.5 | 0.44 | 0.47 | 0.46 | 0.00 | 0.00 | 0.00 | 0.28 | 0.30 | 0.29 | 0.00 | 0.00 | 0.02 | 0.707 | 0.205 | 50.85 | 4.3 |
| 25.0 | 0.48 | 0.50 | 0.47 | 0.01 | 0.00 | 0.01 | 0.29 | 0.29 | 0.30 | 0.00 | -0.01 | 0.01 | 0.724 | 0.201 | 50.97 | 3.9 |

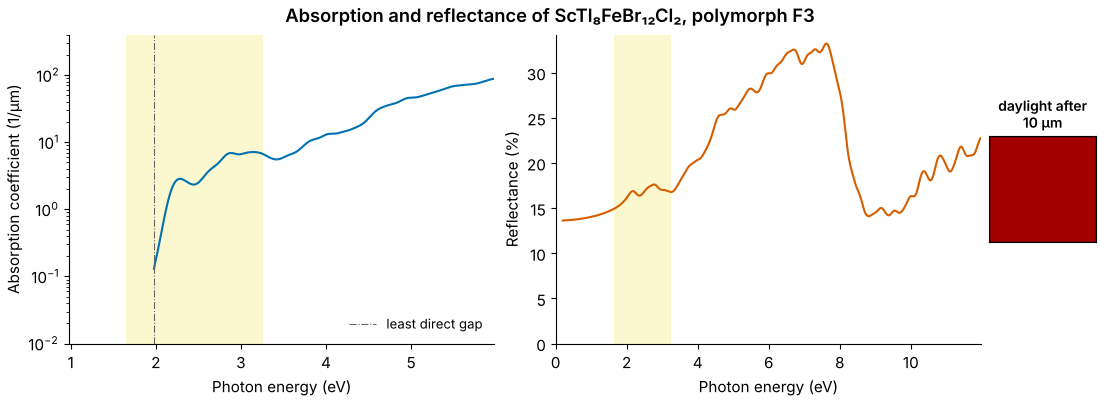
Ordering F3-166 (P1). The absorption coefficient of the mean permittivity (left), and the reflectance face on as a mean over polarisations, smoothed by 0.05 eV (middle), moved up by 0.46 eV to HSE06's gap. Yellow marks the visible range. The square is the colour of daylight after 10 µm of the crystal, with no loss to reflection.

Daylight that has passed 10 µm of the crystal has the CIELAB coordinates L* 29, a* 73, b* 49, which is dark red. With no shift it has L* 0, a* 0, b* 0, which is black. Daylight and the eye are the CIE's standards, D65 and the observer of 1931.

These are the most prominent peaks of the mean ε₂ between bands below 12 eV, after smoothing by 0.1 eV. The shares are those of the transitions within 0.25 eV of each, by the shells on which they start and end.

| Energy (eV) | ε₂ | Largest shares |
| --- | --- | --- |
| 2.96 | 1.07 | Br p → Fe d 72% and Br p → Br p 10% |
| 6.36 | 7.03 | Br p → Tl p 39%, Br p → Sc d 13% and Br p → Br p 12% |
| 10.30 | 2.97 | Br p → Br d 20%, Br p → Tl p 14% and Br p → Br p 12% |

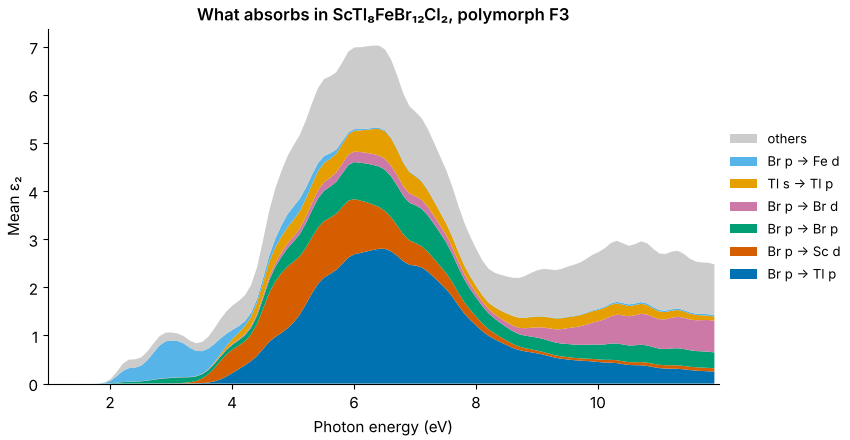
Ordering F3-166 (P1). The mean ε₂, moved up by 0.46 eV to HSE06's gap, smoothed by 0.1 eV and split by the shells on which its transitions start and end. The shares are those at the coarser mesh's points, by the states' weights in the atoms' spheres.

#### Energy loss and films

A fast electron loses energy in proportion to −Im(1/ε), which peaks at a plasmon, where ε₁ passes through zero. A peak at which ε₁ stays far from zero comes from transitions between bands, and the main plasmon can lie above the range shown. Local fields, which are left out, move such peaks, and transitions above 30 eV count here only by their static part.

A free-standing film of thickness d passes the share |(1 − r²) e^(iδ) / (1 − r² e^(2iδ))|² of the light, with r = (√ε − 1)/(√ε + 1) and δ = 2π √ε d/λ. The table gives it in %, for the mean permittivity.

| Wavelength (nm) | 50 nm | 200 nm | 1000 nm |
| --- | --- | --- | --- |
| 193 | 0.4 | 0.0 | 0.0 |
| 248 | 6.2 | 0.0 | 0.0 |
| 355 | 46.7 | 21.4 | 0.2 |
| 405 | 41.2 | 16.3 | 0.1 |
| 486 | 45.1 | 46.9 | 3.8 |
| 589 | 51.3 | 48.3 | 34.9 |
| 656 | 58.8 | 55.4 | 99.0 |
| 1064 | 77.9 | 83.4 | 85.9 |
| 1550 | 87.9 | 58.2 | 82.7 |
| 2500 | 94.9 | 63.2 | 72.0 |

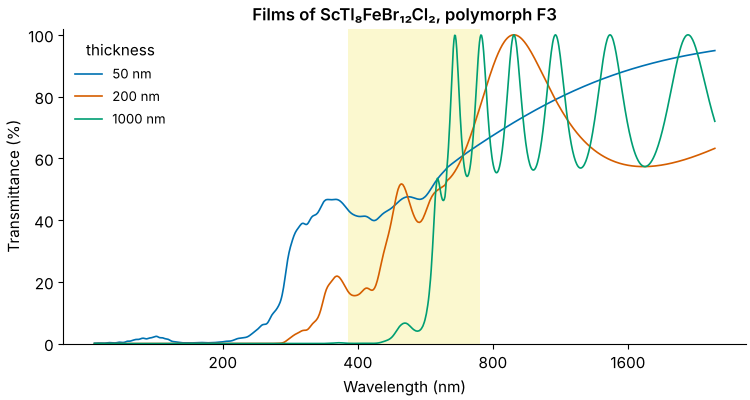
Ordering F3-166 (P1). The transmittance of free-standing films of fine grains, with their interference fringes, moved up by 0.46 eV to HSE06's gap. Yellow marks the visible range.

#### Refractive index

Under the gap the principal indices are the roots of the tensor's eigenvalues, and the birefringence is the greatest less the least. The lattice's part, which lowers the index in the infrared, is left out.

| Wavelength (nm) | Least | Middle | Greatest | Mean | Birefringence |
| --- | --- | --- | --- | --- | --- |
| 1064 | 2.190 | 2.199 | 2.238 | 2.209 | 0.048 |
| 1550 | 2.170 | 2.178 | 2.215 | 2.187 | 0.045 |
| 2500 | 2.159 | 2.167 | 2.203 | 2.176 | 0.044 |
| 5000 | 2.154 | 2.162 | 2.198 | 2.171 | 0.044 |

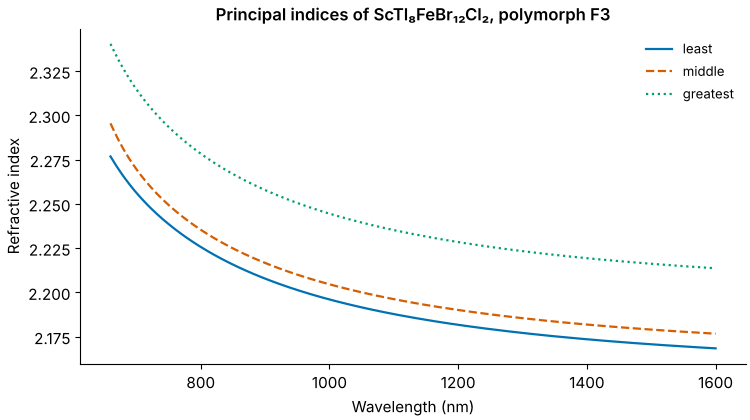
Ordering F3-166 (P1). The three principal refractive indices where the crystal doesn't absorb by direct transitions, moved up by 0.46 eV to HSE06's gap. The lattice's part is left out.

Up to 1.48 eV the mean permittivity fits Sellmeier's form n² = 3.2787 + 1.4295 λ²/(λ² − 0.12218), with λ in µm, and misses by 1.9e-04 as a root mean square. From it come the group index, n − λ dn/dλ, and the dispersion of the group velocity, λ³/(2πc²) d²n/dλ². The lattice's part, which turns the dispersion negative in the infrared, is left out.

| Wavelength (nm) | Index | Group index | Dispersion (fs²/mm) |
| --- | --- | --- | --- |
| 1064 | 2.209 | 2.297 | 569 |
| 1550 | 2.187 | 2.224 | 324 |
| 2500 | 2.176 | 2.190 | 182 |

#### As a solar absorber

A film of thickness d with a mirror behind it absorbs the share 1 − exp(−2αd) of each energy in the standard spectrum AM1.5G (ASTM G173, 1000 W/m²), which gives its short-circuit current J. Its dark current is taken as the emission of a perfect absorber with its gap of 1.9689 eV, without spin–orbit coupling, at 300 K: J₀ = 2πq (kT)³ (x² + 2x + 2) exp(−x)/(h³c²) = 1.37e-27 mA/cm², with q the electron's charge and x the gap over kT. So a weak edge lowers the current, and isn't allowed to raise the open-circuit voltage, V = kT ln(J/J₀ + 1)/q. The efficiency is the greatest power on the diode's curve, J × V × the fill factor, over the sunlight's. All the sunlight above the gap would give 15.3 mA/cm² and 23.5%, which is Shockley and Queisser's limit. Defects, reflection and transport are left out.

| Thickness (nm) | J (mA/cm²) | Share of the light above the gap (%) | V (V) | Fill factor | Efficiency (%) |
| --- | --- | --- | --- | --- | --- |
| 50 | 3.86 | 25 | 1.634 | 0.920 | 5.8 |
| 100 | 6.36 | 42 | 1.647 | 0.920 | 9.6 |
| 200 | 9.25 | 61 | 1.657 | 0.921 | 14.1 |
| 500 | 12.28 | 80 | 1.664 | 0.921 | 18.8 |
| 1000 | 13.50 | 88 | 1.666 | 0.921 | 20.7 |
| 2000 | 14.24 | 93 | 1.668 | 0.921 | 21.9 |
| 5000 | 14.83 | 97 | 1.669 | 0.921 | 22.8 |

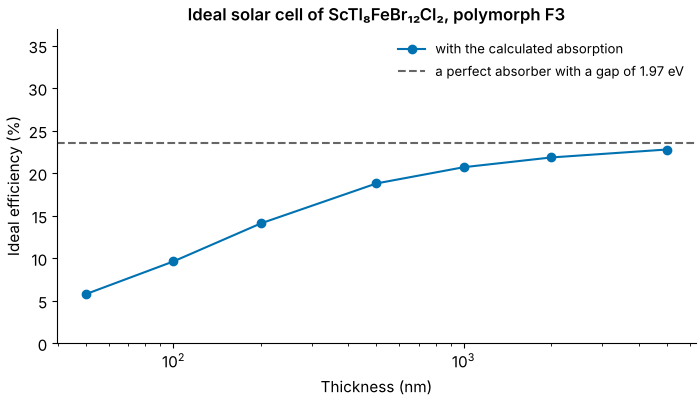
Ordering F3-166 (P1). An ideal solar cell's efficiency against the film's thickness, with two passes of the light and a perfect absorber's dark current.

#### Error bars

Each value was found again from the coarser mesh's spectrum, and with the gap raised by its own error bar. Its error bar is the root of the sum of the two changes' squares. That covers the sampling of the Brillouin zone alone, and not along a₃, where both meshes have the same count. The last column has each value with r²SCAN+rVV10+U's own gap, and so shows how much it hangs on the functional. Neither covers excitons, local fields or the lattice's motion.

|  | Finer mesh | Coarser mesh | Gap raised by its error bar | ± | Shifted by 0.72 eV | With no shift |
| --- | --- | --- | --- | --- | --- | --- |
| Mean electronic permittivity after the shift | 4.708 | 4.806 | 4.707 | 0.098 | 4.564 | 5.006 |
| Least principal permittivity | 4.633 | 4.718 | 4.633 | 0.085 | 4.493 | 4.921 |
| Greatest principal permittivity | 4.822 | 4.885 | 4.822 | 0.063 | 4.671 | 5.137 |
| Mean index at 1064 nm | 2.2092 | 2.2342 | 2.2091 | 0.0250 | 2.1693 | 2.2970 |
| Birefringence at 1064 nm without local fields | 0.0478 | 0.0408 | 0.0478 | 0.0070 | 0.0447 | 0.0563 |
| Energy at which absorption first reaches 1 per µm (eV) | 2.121 | 2.116 | 2.122 | 0.005 | 2.368 | 1.681 |
| Absorption 0.5 eV above the least direct gap (1/µm) | 2.40 | 2.09 | 2.40 | 0.30 | 2.67 | 1.93 |
| Absorption 1 eV above the least direct gap (1/µm) | 6.60 | 7.77 | 6.60 | 1.17 | 7.21 | 5.52 |
| Ideal solar efficiency of a 500 nm film (%) | 18.80 | 19.54 | 18.75 | 0.74 | 14.42 | 25.36 |
| Ideal solar efficiency of a 2 µm film (%) | 21.86 | 22.74 | 21.73 | 0.90 | 16.80 | 29.70 |
| Solar limit of a perfect absorber with the same gap (%) | 23.50 | 23.50 | 23.48 | 0.02 | 18.05 | 32.00 |
| Reflectance at 589 nm (%) | 16.77 | 17.05 | 16.76 | 0.29 | 15.22 | 17.62 |

The error bar of HSE06's gaps is the 0.0009 eV between its two meshes, and covers the mesh alone.

### Ordering F3-1 (P-1)

#### Set-up

The cell has 48 atoms, and these vectors in Å, which fix the axes x, y and z and all fractional coordinates: a₁ = (7.6588, 0.0001, 0.0102); a₂ = (0.0725, 13.5885, 0.0132); a₃ = (0.2258, 5.6057, 14.6674). The ground state is that of r²SCAN+rVV10 in VASP, at 600 eV on a 2×2×1 mesh, with 490 valence electrons. A Hubbard U − J of 2.5 eV on the d shell of Fe is added, as calculated in VASP for this composition, chosen within the range tried to match HSE06's moment, and the structure is kept as it was relaxed, without a U and with the relaxation's own spins. The spins are in the lowest collinear order that was found for a cell of 48 atoms, with opposed sublattices.

```
       N       E                     dE             d eps       ncg     rms          rms(c)
DAV:   1     0.892331903818E+04    0.89233E+04   -0.22730E+05  5190   0.205E+03
DAV:   2     0.736840167362E+03   -0.81865E+04   -0.79004E+04  7020   0.834E+02
DAV:   3    -0.105215328159E+04   -0.17890E+04   -0.16648E+04  9525   0.521E+02
DAV:   4    -0.140189755222E+04   -0.34974E+03   -0.33852E+03  9600   0.206E+02
DAV:   5    -0.143721166677E+04   -0.35314E+02   -0.34741E+02  9600   0.757E+01
DAV:   6    -0.144067112357E+04   -0.34595E+01   -0.34147E+01  9585   0.221E+01    0.292E+01
DAV:   7    -0.129458753718E+04    0.14608E+03   -0.92615E+01  7590   0.830E+01    0.148E+01
DAV:   8    -0.128862245887E+04    0.59651E+01   -0.21757E+01  9570   0.540E+01    0.116E+01
DAV:   9    -0.128827309988E+04    0.34936E+00   -0.71622E+00  8550   0.735E+00    0.107E+01
DAV:  10    -0.128904258036E+04   -0.76948E+00   -0.78297E+00  8085   0.335E+01    0.855E+00
DAV:  11    -0.128828532242E+04    0.75726E+00   -0.18967E+00  8370   0.174E+01    0.423E+00
DAV:  12    -0.128826257351E+04    0.22749E-01   -0.19925E+00  9315   0.156E+01    0.313E+00
DAV:  13    -0.128826897479E+04   -0.64013E-02   -0.40455E-01  9000   0.677E+00    0.181E+00
DAV:  14    -0.128829103396E+04   -0.22059E-01   -0.93698E-02  9225   0.400E+00    0.106E+00
DAV:  15    -0.128828178696E+04    0.92470E-02   -0.37479E-02  7920   0.246E+00    0.765E-01
DAV:  16    -0.128828342426E+04   -0.16373E-02   -0.12092E-02  9330   0.565E-01    0.244E-01
DAV:  17    -0.128828378996E+04   -0.36570E-03   -0.44325E-03  8925   0.408E-01    0.123E-01
DAV:  18    -0.128828369294E+04    0.97013E-04   -0.88196E-04  8565   0.246E-01    0.122E-01
DAV:  19    -0.128828348399E+04    0.20896E-03   -0.49768E-04  7470   0.178E-01    0.640E-02
DAV:  20    -0.128828348913E+04   -0.51427E-05   -0.56035E-04  7620   0.218E-01    0.395E-02
DAV:  21    -0.128828350387E+04   -0.14742E-04   -0.28829E-04  8145   0.957E-02    0.513E-02
DAV:  22    -0.128828345265E+04    0.51221E-04   -0.58959E-05  4950   0.976E-02    0.269E-02
DAV:  23    -0.128828343511E+04    0.17543E-04   -0.26455E-05  4380   0.476E-02    0.125E-02
DAV:  24    -0.128828342711E+04    0.79963E-05   -0.33514E-05  4470   0.329E-02
   1 F= -.12882834E+04 E0= -.12882834E+04  d E =-.200321-110  mag=     0.0000
```

Its density was then held while many empty bands were found on other meshes. ε₂ is the sum of the squared dipoles of all the vertical transitions at each energy, broadened by Gaussians of 0.1 eV, since tetrahedra need too much memory in so large a cell. This treats electrons and holes as independent, so it has no excitons, no local fields and no transitions that need a phonon. These are the optical run's main settings.

```
ENCUT = 600
NBANDS = 662
ISMEAR = 0
SIGMA = 0.1
ISPIN = 2
LDAU = True
LDAUL = -1 -1 2 -1 -1
LDAUU = 0.0 0.0 2.5 0.0 0.0
METAGGA = R2SCAN
LUSE_VDW = True
BPARAM = 11.95
CPARAM = 0.0093
ICHARG = 11
LOPTICS = True
OMEGAMAX = 120
NEDOS = 12001
CSHIFT = 1e-06
```

#### Convergence

On the 1×1×1 mesh VASP's real part begins with the static tensor:

```
  frequency dependent      REAL DIELECTRIC FUNCTION (independent particle, no local field effects) density-density
     E(ev)        X           Y           Z
    0.000000    5.222128    5.178064    5.089960
```

On the 2×2×1 mesh VASP's real part begins with the static tensor:

```
  frequency dependent      REAL DIELECTRIC FUNCTION (independent particle, no local field effects) density-density
     E(ev)        X           Y           Z
    0.000000    5.019353    5.141805    4.995773
```

| Mesh | Distinct points | Bands | Complete to (eV) | Least direct gap (eV) | ε₁(0) along x | Along y | Along z | Mean |
| --- | --- | --- | --- | --- | --- | --- | --- | --- |
| 1×1×1 | 1 | 720 | 25.7 | 1.571 | 5.221 | 5.177 | 5.089 | 5.162 |
| 2×2×1 | 4 | 720 | 25.61 | 1.571 | 5.018 | 5.141 | 4.995 | 5.051 |

A run is complete up to its top band's lowest level, measured from the valence top. VASP rounds the number of bands up to suit its processors, so two meshes can have unlike numbers. The finer mesh is the one used from here on. As a check, the static limit was also summed directly from the dipoles at the mesh's points, as ε = 1 + (8π e²/V) Σ w r²/ΔE, where r² is the squared dipole as a mean over x, y and z, with e² = 14.400 eV Å, V = 1525.87 Å³ and w each point's weight with its spins. That gives 5.051, against 5.052 from VASP. Up to 23 eV, where both runs are complete, this sum is 5.085 on the coarser mesh and 4.974 on the finer. The table shows how this sum and the oscillator strengths build up with the transitions' energy.

| Up to (eV) | ε₁(0) so far | Electrons' worth of strength |
| --- | --- | --- |
| 2 | 1.100 | 0.37 |
| 3 | 1.357 | 2.11 |
| 4 | 1.587 | 5.38 |
| 5 | 2.262 | 20.95 |
| 6 | 3.052 | 47.43 |
| 7 | 3.635 | 74.35 |
| 8 | 3.900 | 90.55 |
| 9 | 4.071 | 104.26 |
| 10 | 4.251 | 122.32 |
| 12 | 4.550 | 161.83 |
| 14 | 4.716 | 192.61 |
| 16 | 4.841 | 223.70 |
| 18 | 4.905 | 243.55 |
| 20 | 4.941 | 257.80 |
| 22 | 4.965 | 269.53 |
| 24 | 4.982 | 279.46 |
| 26 | 4.996 | 289.12 |
| 28 | 5.006 | 297.65 |
| 30 | 5.016 | 306.54 |
| all | 5.051 | 351.87 |

A complete set of bands would give about the cell's 490 electrons, so 138 are missing, all in transitions above 25.61 eV. One electron's strength at the energy ΔE adds (4π e² ħ²/mV)/ΔE² = 0.90 eV²/ΔE² to the static permittivity. So the permittivity here is too low, by at most 138 × 0.90/25.61² = 0.19, and by less as far as those transitions lie higher.

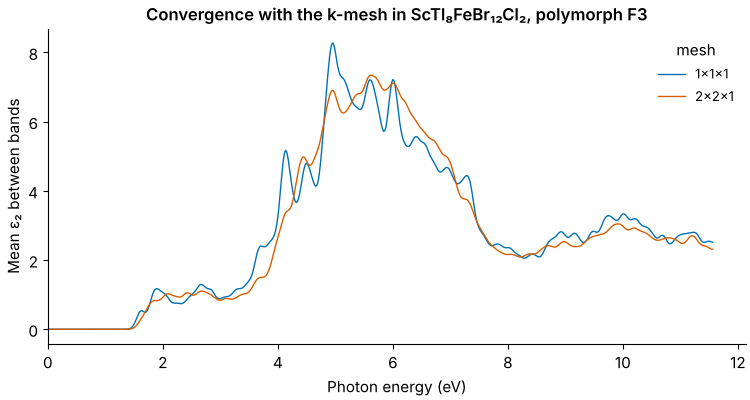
Ordering F3-1 (P-1). The mean ε₂ of transitions between bands on each k-mesh, as calculated, with no shift and no further smoothing.

#### The gap

The band edges were sought on the finer mesh and in a further run at the held density, at Γ and at the points where the band edges lay without a U. These are VASP's levels in eV round the gap, where the edges and the least direct gap lie.

```
 spin component 1
 k-point     1 :       0.0000    0.0000    0.0000
  band No.  band energies     occupation
    244       0.0269      1.00000
    245       0.2422      1.00000
    246       1.8285      0.00000
    247       1.8552      0.00000
 spin component 2
 k-point     3 :       0.0000    0.5000    0.0000
  band No.  band energies     occupation
    244       0.0901      1.00000
    245       0.1532      1.00000
    246       1.8014      0.00000
    247       1.8324      0.00000
 spin component 2
 k-point     1 :       0.0000    0.0000    0.0000
  band No.  band energies     occupation
    244       0.0204      1.00000
    245       0.2388      1.00000
    246       1.8096      0.00000
    247       1.8322      0.00000
```

So r²SCAN+rVV10+U has the valence top at Γ, spin 1 and the conduction bottom at (0, 0.5, 0), spin 2, and its gap is 1.8014 − 0.2422 = 1.559 eV. The least direct gap is 1.571 eV, at Γ, spin 2.

A semilocal functional tends to make gaps too narrow, so the levels were calculated again in the hybrid HSE06, with no U. A gap needs fewer k-points than a spectrum does. It was run at 500 eV on a 2×1×1 mesh, with the points where the band edges lay without a U added at no weight where the mesh lacks them. r²SCAN+U was run first with the same settings and no rVV10, to give the starting orbitals and a gap to compare with.

```
 spin component 1
 k-point     1 :       0.0000    0.0000    0.0000
  band No.  band energies     occupation
    244       0.0373      1.00000
    245       0.2508      1.00000
    246       1.8508      0.00000
    247       1.8803      0.00000
 k-point     2 :       0.5000    0.0000    0.0000
  band No.  band energies     occupation
    244       0.0222      1.00000
    245       0.0399      1.00000
    246       1.8319      0.00000
    247       1.9052      0.00000
 spin component 2
 k-point     1 :       0.0000    0.0000    0.0000
  band No.  band energies     occupation
    244       0.0308      1.00000
    245       0.2477      1.00000
    246       1.8328      0.00000
    247       1.8584      0.00000
 k-point     2 :       0.5000    0.0000    0.0000
  band No.  band energies     occupation
    244      -0.0064      1.00000
    245       0.1110      1.00000
    246       1.8563      0.00000
    247       1.8745      0.00000
```

Its gap is 1.8319 − 0.2508 = 1.581 eV, and its least direct gap among these few points 1.585 eV. The hybrid then took these settings and cycles.

```
ENCUT = 500
NBANDS = 270
ISPIN = 2
GGA = PE
LHFCALC = True
HFSCREEN = 0.20787
PRECFOCK = Fast
```

```
       N       E                     dE             d eps       ncg     rms          rms(c)
DAV:   1    -0.202612794052E+03   -0.20261E+03   -0.93828E+00  3225   0.130E+01    0.209E+00
DAV:   2    -0.202695173912E+03   -0.82380E-01   -0.59470E-01  4305   0.516E+00    0.186E+00
DAV:   3    -0.202685914218E+03    0.92597E-02   -0.41782E-02  3630   0.126E+00    0.145E+00
DAV:   4    -0.202680542864E+03    0.53714E-02   -0.13117E-02  2940   0.556E-01    0.112E+00
DAV:   5    -0.202678807389E+03    0.17355E-02   -0.49966E-03  2250   0.395E-01    0.848E-01
DAV:   6    -0.202678009733E+03    0.79766E-03   -0.17670E-03  1515   0.345E-01    0.638E-01
DAV:   7    -0.202677699726E+03    0.31001E-03   -0.26829E-03  1725   0.333E-01
   1 F= -.20267770E+03 E0= -.20267770E+03  d E =-.157200E-31  mag=     0.0000
```

These are its levels at every point that was run.

```
 spin component 1
 k-point     1 :       0.0000    0.0000    0.0000
  band No.  band energies     occupation
    244      -0.2461      1.00000
    245       0.0022      1.00000
    246       2.0568      0.00000
    247       2.0801      0.00000
 k-point     2 :       0.5000    0.0000    0.0000
  band No.  band energies     occupation
    244      -0.2568      1.00000
    245      -0.2512      1.00000
    246       2.0333      0.00000
    247       2.1130      0.00000
 spin component 2
 k-point     1 :       0.0000    0.0000    0.0000
  band No.  band energies     occupation
    244      -0.2565      1.00000
    245      -0.0033      1.00000
    246       2.0310      0.00000
    247       2.0545      0.00000
 k-point     2 :       0.5000    0.0000    0.0000
  band No.  band energies     occupation
    244      -0.2965      1.00000
    245      -0.1608      1.00000
    246       2.0542      0.00000
    247       2.0891      0.00000
```

The valence top lies at Γ in spin 1 and the conduction bottom at Γ in spin 2, so the gap is 2.0310 − 0.0022 = 2.029 eV. Among these points the least direct gap is 2.034 eV, at Γ. At the same settings the hybrid thus changes the gap by +0.448 eV. Those settings, with no rVV10, a lower cutoff and fewer points, take the gap from r²SCAN+rVV10+U's 1.559 to 1.581 eV, which no error bar here covers. Against the gap of the spectrum's own bands, HSE06's lies 2.0288 − 1.5592 = 0.4696 eV higher. Moving all their empty levels up by that puts their least direct gap at 1.571 + 0.470 = 2.04 eV.

These are the gaps within each spin, from the levels of those two runs.

| Spin | r²SCAN+U (eV) | HSE06 (eV) | Change |
| --- | --- | --- | --- |
| 1 | 1.581 | 2.031 | +0.450 |
| 2 | 1.585 | 2.035 | +0.450 |

For an error bar both were run again on a 1×1×1 mesh. First r²SCAN+U, then HSE06:

```
 spin component 1
 k-point     1 :       0.0000    0.0000    0.0000
  band No.  band energies     occupation
    244       0.0477      1.00000
    245       0.2578      1.00000
    246       1.8457      0.00000
    247       1.8789      0.00000
```

```
 spin component 1
 k-point     1 :       0.0000    0.0000    0.0000
  band No.  band energies     occupation
    244      -0.2434      1.00000
    245       0.0000      1.00000
    246       2.0533      0.00000
    247       2.0871      0.00000
 spin component 2
 k-point     1 :       0.0000    0.0000    0.0000
  band No.  band energies     occupation
    244      -0.2538      1.00000
    245      -0.0058      1.00000
    246       2.0506      0.00000
    247       2.1071      0.00000
```

Here the gaps are 1.8457 − 0.2578 = 1.588 eV and 2.0506 − 0.0000 = 2.051 eV, so the hybrid's change is +0.463 eV. HSE06's gaps on the two meshes differ by |2.0288 − 2.0506| = 0.0218 eV.

Heavy atoms' orbitals make up part of the band edges, so r²SCAN+U was also run with spinors and spin–orbit coupling, self-consistently on a 2×1×1 mesh with the points where the band edges lay without a U added, and with the spins along z. Without the coupling it gave edges that are already printed above. These are the edges with it, where each level holds one electron.

```
 k-point     1 :       0.0000    0.0000    0.0000
  band No.  band energies     occupation
    487       0.0531      1.00000
    488       0.0590      1.00000
    489       0.2634      1.00000
    490       0.2660      1.00000
    491       1.8185      0.00000
    492       1.8222      0.00000
    493       1.8567      0.00000
    494       1.8721      0.00000
 k-point     2 :       0.5000    0.0000    0.0000
  band No.  band energies     occupation
    487       0.0324      1.00000
    488       0.0520      1.00000
    489       0.0788      1.00000
    490       0.1416      1.00000
    491       1.8051      0.00000
    492       1.8297      0.00000
    493       1.8750      0.00000
    494       1.8943      0.00000
```

The gap goes from 1.8319 − 0.2508 = 1.581 eV to 1.8051 − 0.2660 = 1.539 eV, a change of -0.042 eV. Added to HSE06's gap, that gives 1.99 eV. The spectrum below leaves the coupling out.

#### Which transitions are allowed

A transition's oscillator strength along an axis is f = ΔE |r|² / (ħ²/2m), with r the dipole between its two states, read from VASP's file WAVEDER. It is added up over degenerate levels, for one spin. ħ²/2m is 3.810 eV Å². Here and below, physical constants are CODATA's. V1 is the highest filled band and C1 the lowest empty one. Here a transition counts as allowed if f reaches 0.05 along some axis, as forbidden if it stays under 0.001, and as weak in between. These are the lowest at the points of the further run, among those from at most the 11 highest filled bands to at most the 7 lowest empty ones, with r²SCAN+rVV10+U's own energies.

At Γ:

| ΔE (eV) | Spin | From | To | r² along x, y, z (Å²) | f along x | f along y | f along z | Kind |
| --- | --- | --- | --- | --- | --- | --- | --- | --- |
| 1.571 | 2 | V1 (Br p 62% and Tl s 32%) | C1 (Fe d 92%) | 0.0591, 0.0152, 0.0460 | 0.0244 | 0.0063 | 0.0190 | weak |
| 1.586 | 1 | V1 (Br p 61% and Tl s 32%) | C1 (Fe d 92%) | 0.0206, 0.0007, 0.0366 | 0.0086 | 0.0003 | 0.0152 | weak |
| 1.593 | 2 | V1 (Br p 62% and Tl s 32%) | C2 (Fe d 91%) | 0.0055, 0.0023, 0.0006 | 0.0023 | 0.0009 | 0.0002 | weak |
| 1.613 | 1 | V1 (Br p 61% and Tl s 32%) | C2 (Fe d 90%) | 0.0727, 0.0321, 0.2895 | 0.0308 | 0.0136 | 0.1226 | allowed |
| 1.644 | 2 | V1 (Br p 62% and Tl s 32%) | C3 (Fe d 92%) | 0.0325, 0.0818, 0.0001 | 0.0140 | 0.0353 | 0.0001 | weak |
| 1.656 | 1 | V1 (Br p 61% and Tl s 32%) | C3 (Fe d 91%) | 0.0259, 0.0012, 0.0477 | 0.0112 | 0.0005 | 0.0207 | weak |
| 1.759 | 1 | V1 (Br p 61% and Tl s 32%) | C4 (Fe d 76% and Br p 19%) | 0.0090, 0.0074, 0.0286 | 0.0042 | 0.0034 | 0.0132 | weak |
| 1.789 | 2 | V2 (Br p 66% and Tl s 30%) | C1 (Fe d 92%) | 0.1429, 0.0026, 0.0060 | 0.0671 | 0.0012 | 0.0028 | allowed |
| 1.802 | 1 | V2 (Br p 67% and Tl s 29%) | C1 (Fe d 92%) | 0.0836, 0.0181, 0.0382 | 0.0396 | 0.0085 | 0.0181 | weak |
| 1.812 | 2 | V2 (Br p 66% and Tl s 30%) | C2 (Fe d 91%) | 0.0017, 0.0581, 0.0122 | 0.0008 | 0.0276 | 0.0058 | weak |
| 1.815 | 2 | V1 (Br p 62% and Tl s 32%) | C4 (Fe d 73% and Br p 23%) | 0.0092, 0.0054, 0.0785 | 0.0044 | 0.0026 | 0.0374 | weak |
| 1.817 | 1 | V3 (Br p 66% and Tl s 26%) | C1 (Fe d 92%) | 0.0000, 0.0000, 0.0000 | 0.0000 | 0.0000 | 0.0000 | forbidden |

The lowest transition, at Γ, goes from Br p 62% and Tl s 32% to Fe d 92%. It is weak, with f = 0.024 along x. The lowest allowed one at the points listed lies 0.042 eV higher, at Γ.

#### The spectrum

These are rows of VASP's imaginary part, every 0.1 eV and then every 0.5, on the 2×2×1 mesh, from just under the gap, before any shift.

```
  frequency dependent IMAGINARY DIELECTRIC FUNCTION (independent particle, no local field effects) density-density
     E(ev)      X         Y         Z
    1.300000    0.000027    0.000008    0.000030
    1.400000    0.002708    0.001057    0.003608
    1.500000    0.049374    0.032448    0.069931
    1.600000    0.258766    0.230082    0.250312
    1.700000    0.614146    0.586800    0.366320
    1.800000    0.718449    1.054531    0.556061
    1.900000    0.746178    1.052137    0.676022
    2.000000    0.976520    0.998872    0.795899
    2.100000    1.208523    1.080232    0.816883
    2.200000    0.938287    1.132198    0.819423
    2.300000    0.884197    1.097255    0.798293
    2.400000    0.907428    1.206774    0.998288
    2.500000    0.806934    1.257889    0.913954
    2.600000    0.935426    1.374211    0.830725
    2.700000    1.186737    1.190967    0.933233
    2.800000    1.054839    1.105257    0.956702
    2.900000    0.853574    1.089146    0.815621
    3.000000    0.810657    0.929565    0.760251
    3.100000    0.909342    0.904989    0.867370
    3.200000    0.850636    1.028241    0.730226
    3.300000    0.793499    1.236316    0.781091
    3.400000    0.981611    1.133428    0.943253
    3.500000    1.333000    1.069659    0.902617
    3.600000    1.971499    1.113413    0.921410
    3.700000    2.073052    1.274451    1.129550
    3.800000    2.034534    1.226063    1.457017
    3.900000    2.495219    1.334391    2.214257
    4.000000    3.041701    2.521698    2.464627
    4.100000    3.077586    4.011923    2.626074
    4.200000    3.040810    4.081545    3.202711
    4.300000    4.166948    3.941692    4.172080
    4.400000    5.097388    4.437962    4.990809
    4.500000    4.930054    4.618088    4.929766
    4.600000    4.700585    4.784606    4.958173
    4.700000    5.322942    5.364190    5.013392
    4.800000    6.037903    5.867165    6.027010
    4.900000    6.395168    7.083254    6.817933
    5.000000    6.161810    7.334433    6.740197
    5.100000    5.667100    6.881938    6.279555
    5.200000    5.618885    6.864789    6.534998
    5.300000    5.949906    7.139270    6.813500
    5.400000    6.113751    7.229537    7.033181
    5.500000    6.243559    7.791136    6.843600
    5.600000    6.803901    8.407758    6.781740
    5.700000    7.373537    7.690476    6.780470
    5.800000    6.738093    7.142651    7.185324
    5.900000    6.381567    6.804048    7.687321
    6.000000    6.502367    7.150845    7.646638
    6.100000    6.527266    6.737986    7.311735
    6.200000    6.089408    6.267447    7.497646
    6.300000    5.757516    6.301925    6.766696
    6.400000    6.107971    6.041140    5.919217
    6.500000    6.232794    5.747857    5.348434
    6.600000    5.916720    5.664117    5.148151
    6.700000    5.312324    5.760521    5.319885
    6.800000    4.896355    5.568534    5.276323
    6.900000    4.754867    5.004018    5.281039
    7.000000    4.805364    4.408119    5.264750
    7.100000    4.115828    3.972401    4.589389
    7.200000    3.642827    3.694375    4.013977
    7.300000    3.726472    3.642166    3.738096
    7.400000    3.412641    3.191705    3.543701
    7.500000    3.103829    2.690963    3.185616
    7.600000    2.889516    2.469103    2.726814
    7.700000    2.531322    2.416764    2.421666
    7.800000    2.287574    2.287757    2.356948
    7.900000    2.161282    2.128671    2.321884
    8.000000    2.092858    2.073195    2.298017
    8.100000    2.239603    2.034591    2.197268
    8.200000    2.410509    1.938227    1.911929
    8.300000    2.494540    1.878736    2.041793
    8.400000    2.509587    1.790847    2.236080
    8.500000    2.460993    1.799081    2.361093
    8.600000    2.344399    2.070764    2.591660
    8.700000    2.189072    2.251578    2.803404
    8.800000    2.221635    2.240571    2.655884
    8.900000    2.341630    2.415461    2.620799
    9.000000    2.478567    2.424374    2.676567
    9.100000    2.401343    2.201061    2.650364
    9.200000    2.470978    2.232793    2.453315
    9.300000    2.642987    2.360908    2.384486
    9.400000    2.892120    2.557776    2.387332
    9.500000    3.001873    2.670460    2.358573
    9.600000    3.018153    2.789871    2.394027
    9.700000    2.972309    2.885539    2.529864
    9.800000    3.093493    3.053287    2.713994
    9.900000    3.159596    3.248983    2.739628
   10.000000    3.073009    3.109444    2.769089
   10.100000    2.916163    2.933169    2.780928
   10.200000    2.869333    3.000704    2.906071
   10.300000    2.707333    2.962843    2.860315
   10.400000    2.616137    2.957231    2.766083
   10.500000    2.518191    2.663247    2.770069
   10.600000    2.556842    2.430129    2.732133
   10.700000    2.612917    2.533211    2.679653
   10.800000    2.473376    2.659833    2.797410
   10.900000    2.406888    2.620901    2.800624
   11.000000    2.409624    2.498580    2.603806
   11.100000    2.499541    2.477861    2.627220
   11.200000    2.694883    2.675641    2.733406
   11.300000    2.664757    2.591630    2.440209
   11.400000    2.443236    2.492720    2.292505
   11.500000    2.361568    2.359234    2.323480
   12.000000    2.171128    2.094341    2.119932
   12.500000    1.840675    1.916059    1.853142
   13.000000    1.765850    1.702594    1.572551
   13.500000    1.518871    1.379851    1.380109
   14.000000    1.810149    1.589940    1.577578
   14.500000    1.549079    1.461586    1.487711
   15.000000    1.613668    1.500427    1.486838
   15.500000    1.463144    1.453289    1.565971
   16.000000    1.265687    1.267062    1.240126
   16.500000    1.112209    1.178599    1.083820
   17.000000    0.691210    0.787978    0.618762
   17.500000    0.580874    0.630060    0.630677
   18.000000    0.563475    0.580767    0.572766
   18.500000    0.550852    0.561112    0.580709
   19.000000    0.560858    0.554901    0.566835
   19.500000    0.527056    0.493654    0.509955
   20.000000    0.483732    0.464639    0.486411
   20.500000    0.487405    0.409130    0.450849
   21.000000    0.385506    0.381818    0.367416
   21.500000    0.397514    0.335935    0.334165
   22.000000    0.373390    0.326947    0.353256
   22.500000    0.325327    0.306777    0.312964
   23.000000    0.307460    0.315227    0.311464
   23.500000    0.289266    0.286104    0.285508
   24.000000    0.286048    0.287663    0.298192
   24.500000    0.271213    0.276952    0.278195
```

Every transition under 30 eV was moved up by the 0.470 eV that brings the gap to HSE06's, with its dipole kept, and ε₁ was found again. That takes the mean static permittivity from 5.05 to 4.74, with principal values from 4.67 to 4.83.

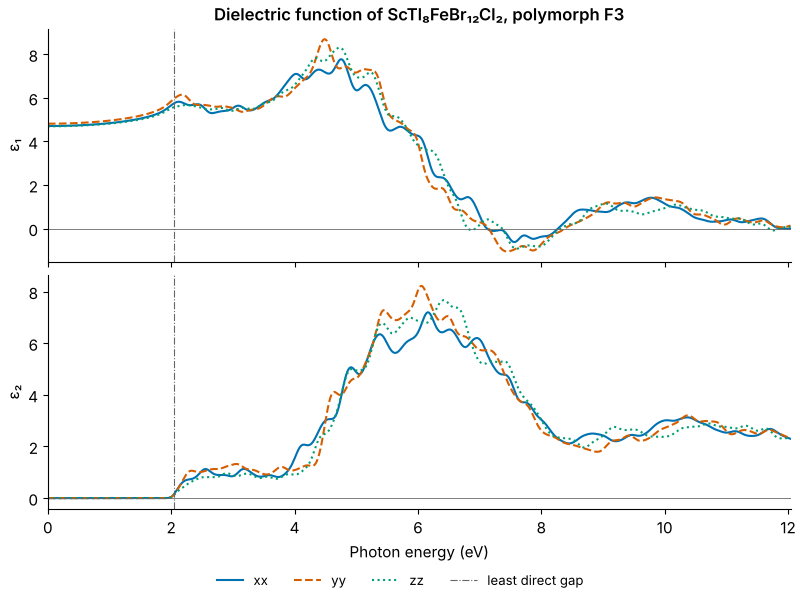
Ordering F3-1 (P-1). The real (top) and imaginary (bottom) diagonal parts of the dielectric tensor from independent transitions in r²SCAN+rVV10+U, moved up by 0.47 eV to HSE06's gap, smoothed by 0.05 eV.

The table gives the tensor that results, in the axes above, each value as a mean over 0.02 eV. The complex index is n + ik = √ε, the absorption coefficient is α = 4πk/λ, and the reflectance face on is |(√ε − 1)/(√ε + 1)|². In the table n, k and α are those of the mean of the tensor's diagonal, and R is the mean over its three principal polarisations.

| Energy (eV) | ε₁ xx | ε₁ yy | ε₁ zz | ε₁ xy | ε₁ xz | ε₁ yz | ε₂ xx | ε₂ yy | ε₂ zz | ε₂ xy | ε₂ xz | ε₂ yz | n | k | α (1/µm) | R (%) |
| --- | --- | --- | --- | --- | --- | --- | --- | --- | --- | --- | --- | --- | --- | --- | --- | --- |
| 0.0 | 4.71 | 4.81 | 4.69 | -0.01 | 0.02 | 0.05 | 0.00 | 0.00 | 0.00 | 0.00 | 0.00 | 0.00 | 2.177 | 0.000 | 0.00 | 13.7 |
| 0.5 | 4.74 | 4.85 | 4.72 | -0.01 | 0.02 | 0.05 | 0.00 | 0.00 | 0.00 | 0.00 | 0.00 | 0.00 | 2.184 | 0.000 | 0.00 | 13.8 |
| 1.0 | 4.84 | 4.96 | 4.82 | -0.02 | 0.02 | 0.05 | 0.00 | 0.00 | 0.00 | 0.00 | 0.00 | 0.00 | 2.207 | 0.000 | 0.00 | 14.2 |
| 1.1 | 4.87 | 4.99 | 4.85 | -0.02 | 0.02 | 0.05 | 0.00 | 0.00 | 0.00 | 0.00 | 0.00 | 0.00 | 2.214 | 0.000 | 0.00 | 14.3 |
| 1.2 | 4.91 | 5.03 | 4.88 | -0.02 | 0.02 | 0.05 | 0.00 | 0.00 | 0.00 | 0.00 | 0.00 | 0.00 | 2.222 | 0.000 | 0.00 | 14.4 |
| 1.3 | 4.95 | 5.07 | 4.92 | -0.02 | 0.02 | 0.05 | 0.00 | 0.00 | 0.00 | 0.00 | 0.00 | 0.00 | 2.231 | 0.000 | 0.00 | 14.5 |
| 1.4 | 4.99 | 5.12 | 4.96 | -0.02 | 0.02 | 0.05 | 0.00 | 0.00 | 0.00 | 0.00 | 0.00 | 0.00 | 2.242 | 0.000 | 0.00 | 14.7 |
| 1.5 | 5.05 | 5.18 | 5.01 | -0.02 | 0.02 | 0.05 | 0.00 | 0.00 | 0.00 | 0.00 | 0.00 | 0.00 | 2.254 | 0.000 | 0.00 | 14.8 |
| 1.6 | 5.11 | 5.25 | 5.07 | -0.02 | 0.02 | 0.05 | 0.00 | 0.00 | 0.00 | 0.00 | 0.00 | 0.00 | 2.268 | 0.000 | 0.00 | 15.1 |
| 1.7 | 5.19 | 5.34 | 5.14 | -0.02 | 0.02 | 0.06 | 0.00 | 0.00 | 0.00 | 0.00 | 0.00 | 0.00 | 2.285 | 0.000 | 0.00 | 15.3 |
| 1.8 | 5.29 | 5.45 | 5.23 | -0.01 | 0.02 | 0.06 | 0.00 | 0.00 | 0.00 | 0.00 | 0.00 | 0.00 | 2.307 | 0.000 | 0.00 | 15.6 |
| 1.9 | 5.44 | 5.60 | 5.36 | 0.00 | 0.01 | 0.06 | 0.00 | 0.00 | 0.00 | 0.00 | 0.00 | 0.00 | 2.338 | 0.000 | 0.00 | 16.1 |
| 2.0 | 5.66 | 5.85 | 5.54 | 0.02 | -0.01 | 0.05 | 0.00 | 0.00 | 0.00 | 0.00 | 0.00 | 0.00 | 2.384 | 0.000 | 0.00 | 16.7 |
| 2.1 | 5.85 | 6.08 | 5.61 | -0.04 | 0.05 | 0.09 | 0.36 | 0.32 | 0.29 | 0.09 | -0.08 | -0.02 | 2.419 | 0.067 | 1.43 | 17.3 |
| 2.2 | 5.77 | 6.20 | 5.67 | -0.08 | 0.15 | 0.08 | 0.68 | 0.74 | 0.42 | 0.08 | 0.00 | 0.04 | 2.428 | 0.126 | 2.82 | 17.5 |
| 2.3 | 5.64 | 5.87 | 5.66 | -0.18 | 0.08 | 0.03 | 0.72 | 1.11 | 0.61 | 0.11 | 0.12 | 0.00 | 2.399 | 0.170 | 3.97 | 17.2 |
| 2.4 | 5.71 | 5.65 | 5.61 | -0.29 | -0.03 | 0.07 | 0.79 | 1.01 | 0.72 | -0.09 | 0.08 | -0.07 | 2.385 | 0.176 | 4.27 | 17.0 |
| 2.5 | 5.69 | 5.69 | 5.53 | -0.11 | -0.02 | 0.17 | 1.10 | 1.01 | 0.83 | -0.23 | 0.08 | -0.07 | 2.382 | 0.205 | 5.20 | 17.0 |
| 2.6 | 5.30 | 5.66 | 5.47 | -0.04 | -0.15 | 0.25 | 1.12 | 1.09 | 0.81 | -0.16 | 0.00 | 0.03 | 2.350 | 0.215 | 5.65 | 16.6 |
| 2.7 | 5.31 | 5.59 | 5.46 | 0.02 | -0.04 | 0.21 | 0.90 | 1.14 | 0.81 | -0.20 | -0.17 | 0.21 | 2.344 | 0.203 | 5.55 | 16.5 |
| 2.8 | 5.39 | 5.61 | 5.57 | 0.08 | 0.12 | 0.00 | 0.89 | 1.12 | 0.84 | -0.09 | -0.09 | 0.24 | 2.359 | 0.202 | 5.72 | 16.7 |
| 2.9 | 5.39 | 5.60 | 5.45 | 0.01 | 0.07 | -0.11 | 0.90 | 1.25 | 1.01 | -0.09 | -0.01 | 0.07 | 2.352 | 0.224 | 6.58 | 16.6 |
| 3.0 | 5.52 | 5.56 | 5.39 | 0.06 | 0.11 | 0.05 | 0.80 | 1.29 | 0.86 | -0.11 | -0.04 | -0.06 | 2.352 | 0.210 | 6.37 | 16.6 |
| 3.1 | 5.70 | 5.38 | 5.53 | 0.09 | 0.16 | 0.11 | 1.05 | 1.34 | 0.85 | -0.10 | 0.08 | 0.09 | 2.363 | 0.228 | 7.17 | 16.8 |
| 3.2 | 5.47 | 5.36 | 5.55 | 0.14 | 0.03 | 0.01 | 1.16 | 1.12 | 0.96 | -0.04 | 0.19 | 0.09 | 2.348 | 0.231 | 7.49 | 16.6 |
| 3.3 | 5.40 | 5.47 | 5.47 | 0.07 | -0.10 | 0.00 | 0.98 | 1.11 | 0.92 | 0.03 | 0.11 | 0.05 | 2.344 | 0.214 | 7.17 | 16.5 |
| 3.4 | 5.56 | 5.47 | 5.56 | 0.04 | -0.14 | 0.01 | 0.83 | 1.04 | 0.77 | -0.02 | 0.03 | -0.02 | 2.359 | 0.186 | 6.42 | 16.6 |
| 3.5 | 5.78 | 5.64 | 5.77 | 0.08 | -0.15 | 0.10 | 0.84 | 0.92 | 0.80 | -0.01 | -0.11 | -0.02 | 2.401 | 0.177 | 6.28 | 17.2 |
| 3.6 | 5.89 | 5.89 | 5.78 | 0.04 | 0.01 | 0.16 | 0.91 | 0.91 | 0.84 | 0.07 | -0.18 | 0.04 | 2.427 | 0.183 | 6.69 | 17.6 |
| 3.7 | 6.04 | 6.11 | 5.99 | -0.04 | 0.04 | 0.10 | 0.81 | 1.11 | 0.72 | -0.01 | -0.08 | 0.16 | 2.465 | 0.178 | 6.67 | 18.1 |
| 3.8 | 6.43 | 6.03 | 6.27 | 0.03 | 0.02 | -0.02 | 0.84 | 1.25 | 0.83 | -0.07 | -0.12 | 0.11 | 2.506 | 0.194 | 7.47 | 18.7 |
| 3.9 | 6.79 | 6.12 | 6.36 | 0.11 | 0.08 | -0.02 | 1.06 | 1.06 | 0.96 | -0.06 | -0.15 | 0.01 | 2.542 | 0.202 | 7.98 | 19.2 |
| 4.0 | 7.16 | 6.44 | 6.56 | 0.17 | 0.18 | 0.12 | 1.50 | 1.08 | 0.88 | 0.09 | -0.15 | -0.06 | 2.602 | 0.222 | 8.99 | 20.1 |
| 4.1 | 6.98 | 6.71 | 6.96 | -0.06 | 0.23 | 0.25 | 2.12 | 1.17 | 1.00 | 0.18 | -0.04 | 0.15 | 2.638 | 0.270 | 11.24 | 20.8 |
| 4.2 | 6.80 | 6.93 | 7.32 | -0.12 | 0.19 | -0.02 | 2.02 | 1.31 | 1.18 | -0.04 | 0.05 | 0.30 | 2.664 | 0.282 | 12.00 | 21.1 |
| 4.3 | 7.17 | 7.35 | 7.84 | 0.00 | 0.09 | -0.14 | 2.14 | 1.18 | 1.65 | -0.15 | -0.01 | 0.07 | 2.747 | 0.302 | 13.14 | 22.3 |
| 4.4 | 7.35 | 8.35 | 7.78 | 0.25 | 0.29 | -0.04 | 2.66 | 1.58 | 2.42 | -0.10 | 0.01 | -0.02 | 2.825 | 0.393 | 17.53 | 23.6 |
| 4.5 | 7.15 | 8.86 | 7.62 | 0.17 | 0.15 | 0.05 | 3.05 | 2.98 | 2.45 | 0.29 | 0.23 | -0.03 | 2.850 | 0.495 | 22.60 | 24.3 |
| 4.6 | 7.08 | 8.00 | 8.06 | -0.23 | -0.03 | 0.13 | 3.05 | 4.22 | 2.79 | 0.11 | 0.08 | -0.02 | 2.839 | 0.590 | 27.53 | 24.8 |
| 4.7 | 7.69 | 7.24 | 8.32 | -0.04 | 0.15 | 0.19 | 3.24 | 3.99 | 3.40 | -0.21 | -0.11 | 0.21 | 2.853 | 0.621 | 29.56 | 25.1 |
| 4.8 | 7.81 | 7.48 | 8.24 | 0.24 | 0.34 | -0.12 | 4.52 | 4.03 | 4.48 | -0.11 | 0.13 | 0.17 | 2.899 | 0.750 | 36.47 | 26.4 |
| 4.9 | 6.83 | 7.33 | 7.38 | 0.32 | 0.10 | 0.00 | 5.19 | 4.60 | 5.09 | 0.09 | 0.29 | -0.04 | 2.821 | 0.880 | 43.69 | 26.6 |
| 5.0 | 6.21 | 7.09 | 6.92 | 0.25 | 0.08 | 0.11 | 4.83 | 4.59 | 4.89 | 0.38 | 0.06 | -0.01 | 2.739 | 0.872 | 44.17 | 25.7 |
| 5.1 | 6.58 | 7.35 | 6.89 | -0.08 | 0.20 | 0.22 | 4.81 | 4.95 | 4.99 | 0.52 | 0.24 | 0.10 | 2.779 | 0.884 | 45.72 | 26.2 |
| 5.2 | 6.60 | 7.27 | 7.22 | -0.39 | 0.10 | 0.11 | 5.54 | 5.50 | 5.18 | 0.26 | 0.30 | 0.26 | 2.819 | 0.959 | 50.54 | 27.3 |
| 5.3 | 6.03 | 7.32 | 7.04 | -0.25 | -0.11 | 0.00 | 6.22 | 6.16 | 6.34 | 0.00 | 0.44 | 0.24 | 2.830 | 1.102 | 59.19 | 28.8 |
| 5.4 | 5.15 | 6.56 | 6.06 | -0.04 | -0.45 | -0.09 | 6.42 | 7.34 | 6.85 | 0.02 | 0.02 | 0.13 | 2.738 | 1.255 | 68.69 | 29.6 |
| 5.5 | 4.47 | 5.31 | 5.18 | -0.09 | 0.16 | 0.06 | 5.99 | 7.18 | 6.61 | 0.37 | -0.42 | 0.13 | 2.575 | 1.281 | 71.40 | 28.5 |
| 5.6 | 4.52 | 5.02 | 5.18 | -0.56 | 0.54 | -0.10 | 5.59 | 6.89 | 6.28 | 0.29 | 0.24 | 0.23 | 2.535 | 1.233 | 70.01 | 27.7 |
| 5.7 | 4.71 | 4.91 | 5.09 | -0.61 | 0.02 | -0.13 | 5.69 | 6.89 | 6.63 | -0.06 | 0.56 | -0.07 | 2.546 | 1.257 | 72.63 | 28.0 |
| 5.8 | 4.58 | 4.67 | 4.75 | -0.68 | -0.23 | 0.32 | 6.04 | 7.18 | 6.90 | -0.31 | 0.26 | -0.05 | 2.533 | 1.323 | 77.80 | 28.8 |
| 5.9 | 4.31 | 4.47 | 4.12 | -0.37 | -0.10 | 0.31 | 6.16 | 7.28 | 7.02 | -0.72 | 0.03 | 0.53 | 2.487 | 1.371 | 82.00 | 29.0 |
| 6.0 | 4.29 | 4.11 | 3.83 | -0.04 | 0.12 | -0.20 | 6.34 | 8.16 | 6.86 | -0.71 | 0.11 | 0.69 | 2.478 | 1.437 | 87.38 | 29.9 |
| 6.1 | 4.01 | 2.63 | 3.59 | 0.37 | 0.14 | -0.70 | 7.07 | 8.20 | 6.75 | -0.62 | 0.37 | 0.44 | 2.398 | 1.531 | 94.63 | 31.1 |
| 6.2 | 2.79 | 2.01 | 3.63 | 0.47 | -0.17 | -0.70 | 7.25 | 7.54 | 6.86 | -0.16 | 0.54 | -0.24 | 2.297 | 1.571 | 98.71 | 31.3 |
| 6.3 | 2.33 | 1.76 | 3.42 | 0.16 | -0.50 | -0.28 | 6.53 | 6.92 | 7.34 | 0.00 | 0.24 | -0.44 | 2.222 | 1.560 | 99.62 | 30.8 |
| 6.4 | 2.37 | 1.95 | 2.65 | 0.17 | -0.10 | 0.05 | 6.38 | 6.87 | 7.73 | -0.23 | -0.05 | -0.43 | 2.202 | 1.588 | 103.04 | 31.0 |
| 6.5 | 2.10 | 1.37 | 1.83 | 0.37 | -0.15 | 0.30 | 6.59 | 7.17 | 7.53 | -0.06 | 0.42 | -0.20 | 2.131 | 1.665 | 109.72 | 32.2 |
| 6.6 | 1.52 | 0.78 | 1.49 | 0.27 | -0.58 | 0.21 | 6.40 | 6.51 | 7.35 | 0.08 | 0.17 | 0.09 | 2.017 | 1.674 | 112.01 | 32.4 |
| 6.7 | 1.27 | 0.91 | 0.64 | 0.22 | -0.35 | 0.15 | 5.94 | 6.27 | 7.35 | 0.17 | -0.18 | 0.02 | 1.940 | 1.680 | 114.10 | 32.3 |
| 6.8 | 1.52 | 0.62 | -0.05 | 0.09 | -0.14 | 0.21 | 5.82 | 6.25 | 6.50 | 0.28 | -0.02 | 0.14 | 1.861 | 1.663 | 114.64 | 32.1 |
| 6.9 | 1.25 | 0.34 | -0.09 | -0.19 | -0.37 | 0.14 | 6.19 | 5.93 | 5.72 | 0.27 | 0.07 | 0.23 | 1.799 | 1.653 | 115.61 | 32.1 |
| 7.0 | 0.60 | 0.30 | 0.17 | -0.27 | -0.42 | 0.13 | 6.23 | 5.73 | 5.24 | -0.04 | -0.24 | 0.29 | 1.746 | 1.641 | 116.41 | 31.9 |
| 7.1 | -0.01 | 0.19 | 0.46 | -0.16 | -0.12 | -0.02 | 5.71 | 5.72 | 5.18 | -0.13 | -0.45 | 0.49 | 1.696 | 1.632 | 117.47 | 31.6 |
| 7.2 | -0.11 | -0.23 | 0.34 | -0.13 | 0.21 | -0.33 | 5.18 | 5.74 | 5.36 | -0.27 | -0.16 | 0.34 | 1.647 | 1.647 | 120.19 | 32.2 |
| 7.3 | -0.09 | -0.77 | 0.14 | 0.15 | -0.04 | -0.24 | 4.81 | 5.42 | 5.22 | -0.35 | 0.08 | 0.15 | 1.568 | 1.642 | 121.50 | 32.5 |
| 7.4 | -0.05 | -1.07 | -0.08 | 0.24 | -0.06 | -0.23 | 4.80 | 4.80 | 5.37 | -0.05 | -0.10 | 0.25 | 1.518 | 1.645 | 123.35 | 33.0 |
| 7.5 | -0.55 | -1.04 | -0.77 | 0.08 | 0.02 | -0.48 | 4.64 | 4.25 | 5.07 | -0.06 | 0.04 | 0.19 | 1.402 | 1.659 | 126.11 | 34.2 |
| 7.6 | -0.65 | -0.92 | -0.97 | 0.16 | -0.17 | -0.45 | 3.88 | 3.86 | 4.37 | -0.15 | 0.11 | -0.14 | 1.281 | 1.576 | 121.41 | 33.4 |
| 7.7 | -0.24 | -0.75 | -0.82 | 0.29 | -0.28 | -0.26 | 3.69 | 3.70 | 3.93 | -0.01 | -0.08 | -0.16 | 1.268 | 1.487 | 116.08 | 31.3 |
| 7.8 | -0.42 | -0.95 | -0.75 | 0.15 | -0.14 | -0.31 | 3.69 | 3.58 | 3.71 | 0.11 | -0.24 | -0.22 | 1.229 | 1.489 | 117.70 | 31.9 |
| 7.9 | -0.49 | -1.03 | -0.83 | 0.13 | -0.01 | -0.08 | 3.26 | 3.00 | 3.45 | 0.05 | -0.17 | -0.37 | 1.128 | 1.434 | 114.83 | 31.7 |
| 8.0 | -0.35 | -0.71 | -0.83 | 0.15 | -0.01 | 0.07 | 3.04 | 2.59 | 3.03 | 0.10 | -0.14 | -0.22 | 1.079 | 1.339 | 108.57 | 29.6 |
| 8.1 | -0.36 | -0.41 | -0.62 | 0.06 | 0.06 | 0.13 | 2.79 | 2.43 | 2.60 | 0.17 | -0.12 | -0.14 | 1.045 | 1.248 | 102.44 | 27.2 |
| 8.2 | -0.19 | -0.25 | -0.27 | -0.04 | 0.04 | 0.15 | 2.44 | 2.40 | 2.38 | 0.09 | -0.02 | 0.01 | 1.044 | 1.153 | 95.79 | 24.2 |
| 8.3 | 0.08 | -0.16 | -0.02 | -0.04 | 0.01 | 0.05 | 2.25 | 2.23 | 2.34 | 0.02 | -0.02 | 0.12 | 1.058 | 1.073 | 90.27 | 21.5 |
| 8.4 | 0.33 | 0.05 | 0.14 | 0.00 | -0.03 | -0.09 | 2.12 | 2.11 | 2.31 | -0.05 | 0.02 | 0.08 | 1.087 | 1.004 | 85.46 | 18.9 |
| 8.5 | 0.66 | 0.20 | 0.23 | 0.08 | -0.05 | -0.06 | 2.12 | 2.07 | 2.30 | -0.04 | -0.03 | 0.00 | 1.131 | 0.957 | 82.44 | 17.3 |
| 8.6 | 0.87 | 0.30 | 0.25 | 0.11 | -0.03 | -0.06 | 2.29 | 2.00 | 2.11 | -0.04 | -0.01 | 0.03 | 1.153 | 0.925 | 80.61 | 16.4 |
| 8.7 | 0.87 | 0.45 | 0.64 | 0.18 | -0.09 | -0.07 | 2.45 | 1.92 | 1.90 | 0.04 | 0.01 | -0.01 | 1.192 | 0.877 | 77.34 | 14.7 |
| 8.8 | 0.85 | 0.59 | 0.95 | 0.15 | -0.14 | -0.04 | 2.51 | 1.85 | 2.12 | 0.13 | -0.04 | 0.00 | 1.245 | 0.868 | 77.40 | 14.2 |
| 8.9 | 0.78 | 0.81 | 1.03 | 0.08 | -0.13 | -0.07 | 2.48 | 1.78 | 2.26 | 0.17 | -0.11 | 0.00 | 1.267 | 0.857 | 77.28 | 13.7 |
| 9.0 | 0.77 | 1.13 | 1.15 | 0.01 | -0.12 | -0.01 | 2.45 | 1.86 | 2.41 | 0.17 | -0.14 | -0.04 | 1.317 | 0.849 | 77.48 | 13.5 |
| 9.1 | 0.76 | 1.23 | 1.15 | -0.04 | -0.08 | 0.02 | 2.29 | 2.16 | 2.67 | 0.11 | -0.24 | 0.08 | 1.349 | 0.880 | 81.13 | 14.3 |
| 9.2 | 0.97 | 1.12 | 0.88 | 0.00 | 0.07 | -0.10 | 2.18 | 2.25 | 2.80 | 0.07 | -0.25 | 0.09 | 1.341 | 0.899 | 83.78 | 14.6 |
| 9.3 | 1.14 | 1.20 | 0.80 | 0.02 | 0.12 | -0.10 | 2.24 | 2.27 | 2.64 | 0.09 | -0.14 | 0.05 | 1.350 | 0.882 | 83.13 | 14.4 |
| 9.4 | 1.23 | 1.15 | 0.83 | 0.02 | 0.13 | -0.19 | 2.41 | 2.46 | 2.64 | 0.12 | -0.09 | 0.06 | 1.378 | 0.909 | 86.56 | 15.1 |
| 9.5 | 1.14 | 0.96 | 0.77 | -0.05 | 0.12 | -0.17 | 2.46 | 2.35 | 2.68 | 0.18 | 0.01 | -0.11 | 1.347 | 0.926 | 89.18 | 15.4 |
| 9.6 | 1.24 | 1.13 | 0.65 | -0.15 | -0.01 | -0.06 | 2.39 | 2.19 | 2.60 | 0.09 | 0.03 | -0.03 | 1.342 | 0.892 | 86.79 | 14.7 |
| 9.7 | 1.38 | 1.30 | 0.67 | -0.09 | -0.04 | -0.16 | 2.51 | 2.26 | 2.42 | 0.01 | -0.06 | -0.06 | 1.371 | 0.874 | 85.91 | 14.4 |
| 9.8 | 1.44 | 1.43 | 0.79 | -0.08 | -0.06 | -0.06 | 2.73 | 2.40 | 2.39 | 0.00 | -0.12 | -0.14 | 1.416 | 0.885 | 87.90 | 14.6 |
| 9.9 | 1.31 | 1.43 | 0.85 | -0.04 | 0.07 | -0.01 | 2.93 | 2.62 | 2.37 | -0.05 | -0.24 | -0.06 | 1.431 | 0.923 | 92.62 | 15.4 |
| 10.0 | 1.15 | 1.34 | 0.94 | 0.06 | 0.23 | -0.03 | 3.03 | 2.71 | 2.37 | -0.01 | -0.11 | 0.02 | 1.427 | 0.948 | 96.04 | 15.9 |
| 10.1 | 0.99 | 1.31 | 1.05 | 0.06 | 0.17 | -0.21 | 3.00 | 2.83 | 2.41 | 0.07 | 0.02 | 0.02 | 1.428 | 0.961 | 98.40 | 16.3 |
| 10.2 | 0.99 | 1.26 | 1.12 | 0.00 | 0.09 | -0.24 | 3.01 | 2.91 | 2.60 | 0.18 | 0.05 | -0.21 | 1.445 | 0.982 | 101.52 | 16.8 |
| 10.3 | 0.86 | 1.18 | 1.00 | -0.17 | 0.04 | -0.03 | 3.12 | 3.15 | 2.74 | 0.11 | -0.01 | -0.31 | 1.446 | 1.038 | 108.32 | 18.0 |
| 10.4 | 0.66 | 0.83 | 0.92 | -0.13 | 0.15 | 0.13 | 3.14 | 3.24 | 2.75 | -0.01 | -0.06 | -0.20 | 1.406 | 1.082 | 114.09 | 19.2 |
| 10.5 | 0.47 | 0.61 | 0.85 | -0.08 | 0.18 | 0.14 | 3.02 | 3.01 | 2.77 | -0.02 | 0.12 | -0.07 | 1.350 | 1.086 | 115.57 | 19.5 |
| 10.6 | 0.43 | 0.68 | 0.85 | -0.09 | -0.01 | 0.05 | 2.91 | 2.96 | 2.80 | -0.03 | 0.20 | 0.02 | 1.345 | 1.074 | 115.38 | 19.1 |
| 10.7 | 0.33 | 0.54 | 0.72 | -0.04 | -0.15 | 0.00 | 2.83 | 2.99 | 2.92 | -0.07 | 0.01 | -0.04 | 1.321 | 1.103 | 119.57 | 20.1 |
| 10.8 | 0.31 | 0.46 | 0.55 | -0.03 | 0.03 | 0.04 | 2.67 | 2.97 | 2.84 | -0.04 | -0.12 | -0.04 | 1.285 | 1.100 | 120.41 | 20.1 |
| 10.9 | 0.33 | 0.21 | 0.54 | 0.01 | 0.14 | 0.04 | 2.60 | 2.89 | 2.76 | -0.09 | 0.00 | 0.00 | 1.252 | 1.098 | 121.30 | 20.3 |
| 11.0 | 0.39 | 0.16 | 0.50 | 0.11 | 0.09 | -0.04 | 2.51 | 2.56 | 2.77 | -0.02 | 0.12 | 0.05 | 1.223 | 1.069 | 119.23 | 19.7 |
| 11.1 | 0.43 | 0.41 | 0.43 | 0.06 | -0.04 | -0.13 | 2.59 | 2.44 | 2.70 | 0.07 | 0.11 | -0.02 | 1.232 | 1.046 | 117.63 | 18.9 |
| 11.2 | 0.30 | 0.49 | 0.49 | 0.01 | -0.03 | -0.11 | 2.58 | 2.59 | 2.71 | 0.11 | 0.05 | -0.12 | 1.243 | 1.057 | 119.97 | 19.2 |
| 11.3 | 0.29 | 0.37 | 0.38 | -0.06 | -0.06 | -0.05 | 2.43 | 2.65 | 2.83 | 0.10 | 0.07 | -0.21 | 1.227 | 1.075 | 123.14 | 19.7 |
| 11.4 | 0.37 | 0.28 | 0.18 | -0.07 | -0.10 | 0.12 | 2.41 | 2.59 | 2.74 | 0.07 | -0.01 | -0.22 | 1.198 | 1.076 | 124.36 | 20.0 |
| 11.5 | 0.44 | 0.29 | 0.21 | -0.13 | -0.09 | 0.16 | 2.41 | 2.46 | 2.57 | 0.07 | -0.04 | -0.08 | 1.187 | 1.046 | 121.92 | 19.3 |
| 11.6 | 0.48 | 0.42 | 0.24 | -0.11 | -0.07 | 0.14 | 2.57 | 2.55 | 2.70 | -0.02 | -0.17 | -0.03 | 1.227 | 1.062 | 124.83 | 19.4 |
| 11.7 | 0.28 | 0.23 | -0.06 | -0.09 | 0.14 | 0.07 | 2.71 | 2.69 | 2.67 | 0.03 | -0.15 | 0.03 | 1.192 | 1.128 | 133.77 | 21.6 |
| 11.8 | 0.03 | 0.09 | -0.09 | -0.15 | 0.13 | 0.05 | 2.59 | 2.55 | 2.35 | -0.03 | 0.01 | -0.06 | 1.120 | 1.114 | 133.28 | 22.0 |
| 11.9 | 0.01 | 0.05 | 0.07 | -0.11 | 0.08 | 0.14 | 2.43 | 2.47 | 2.31 | -0.04 | 0.03 | 0.00 | 1.106 | 1.086 | 131.00 | 21.3 |
| 12.0 | -0.02 | 0.10 | 0.07 | -0.16 | 0.03 | 0.10 | 2.32 | 2.33 | 2.32 | -0.09 | 0.03 | 0.07 | 1.089 | 1.067 | 129.78 | 21.0 |
| 12.5 | -0.07 | -0.13 | -0.11 | 0.02 | 0.02 | 0.07 | 2.15 | 2.12 | 2.13 | -0.12 | 0.09 | 0.08 | 1.008 | 1.058 | 134.05 | 21.8 |
| 13.0 | -0.04 | -0.14 | -0.21 | 0.00 | 0.05 | -0.10 | 1.82 | 1.89 | 1.79 | 0.00 | -0.01 | 0.00 | 0.924 | 0.993 | 130.81 | 21.2 |
| 13.5 | 0.14 | -0.14 | -0.06 | 0.03 | -0.09 | -0.01 | 1.77 | 1.68 | 1.57 | 0.02 | 0.05 | -0.05 | 0.908 | 0.919 | 125.77 | 19.1 |
| 14.0 | 0.16 | -0.04 | 0.13 | 0.01 | -0.07 | -0.07 | 1.49 | 1.34 | 1.40 | 0.01 | -0.04 | -0.05 | 0.864 | 0.816 | 115.77 | 16.7 |
| 14.5 | 0.15 | 0.16 | 0.09 | 0.02 | 0.00 | -0.01 | 1.81 | 1.60 | 1.59 | -0.01 | -0.02 | 0.00 | 0.950 | 0.878 | 128.96 | 16.9 |
| 15.0 | 0.04 | 0.10 | 0.07 | -0.02 | -0.01 | -0.03 | 1.54 | 1.46 | 1.48 | 0.02 | -0.02 | -0.01 | 0.884 | 0.844 | 128.33 | 17.0 |
| 15.5 | -0.02 | 0.12 | 0.06 | 0.03 | 0.00 | 0.00 | 1.62 | 1.51 | 1.48 | 0.00 | 0.00 | -0.08 | 0.892 | 0.861 | 135.27 | 17.4 |
| 16.0 | -0.18 | 0.00 | 0.00 | 0.00 | 0.02 | 0.06 | 1.44 | 1.47 | 1.59 | -0.04 | 0.03 | -0.02 | 0.849 | 0.883 | 143.12 | 19.2 |
| 16.5 | -0.28 | -0.19 | -0.27 | -0.01 | -0.06 | 0.03 | 1.24 | 1.25 | 1.22 | 0.01 | 0.01 | 0.00 | 0.712 | 0.868 | 145.14 | 22.7 |
| 17.0 | -0.41 | -0.33 | -0.45 | -0.01 | 0.00 | 0.06 | 1.08 | 1.15 | 1.04 | -0.01 | 0.01 | 0.04 | 0.619 | 0.882 | 151.93 | 27.3 |
| 17.5 | -0.32 | -0.33 | -0.18 | 0.00 | 0.00 | 0.02 | 0.68 | 0.77 | 0.62 | 0.03 | 0.00 | 0.02 | 0.481 | 0.714 | 126.63 | 28.8 |
| 18.0 | -0.04 | -0.08 | -0.03 | -0.01 | 0.00 | 0.00 | 0.58 | 0.63 | 0.62 | -0.01 | 0.01 | 0.04 | 0.531 | 0.576 | 105.15 | 20.7 |
| 18.5 | 0.03 | -0.01 | 0.12 | -0.01 | 0.01 | -0.03 | 0.55 | 0.57 | 0.58 | -0.04 | -0.02 | 0.02 | 0.553 | 0.513 | 96.28 | 17.5 |
| 19.0 | 0.12 | 0.10 | 0.14 | -0.01 | 0.01 | -0.03 | 0.54 | 0.56 | 0.58 | 0.00 | -0.01 | -0.01 | 0.590 | 0.477 | 91.81 | 14.4 |
| 19.5 | 0.17 | 0.14 | 0.14 | 0.00 | -0.01 | 0.01 | 0.56 | 0.55 | 0.56 | 0.00 | -0.01 | 0.01 | 0.604 | 0.461 | 91.18 | 13.3 |
| 20.0 | 0.18 | 0.19 | 0.16 | -0.01 | 0.01 | -0.01 | 0.52 | 0.49 | 0.50 | 0.00 | 0.00 | 0.00 | 0.596 | 0.424 | 86.03 | 12.6 |
| 20.5 | 0.24 | 0.23 | 0.19 | -0.01 | 0.00 | 0.01 | 0.48 | 0.47 | 0.49 | -0.02 | 0.02 | 0.01 | 0.611 | 0.392 | 81.39 | 11.1 |
| 21.0 | 0.22 | 0.24 | 0.22 | 0.00 | 0.01 | 0.00 | 0.48 | 0.41 | 0.45 | 0.00 | -0.01 | 0.01 | 0.603 | 0.369 | 78.46 | 10.9 |
| 21.5 | 0.30 | 0.28 | 0.26 | 0.00 | 0.00 | -0.01 | 0.39 | 0.38 | 0.37 | 0.01 | -0.01 | -0.01 | 0.613 | 0.310 | 67.48 | 9.1 |
| 22.0 | 0.31 | 0.33 | 0.32 | 0.00 | 0.01 | 0.01 | 0.39 | 0.34 | 0.33 | 0.00 | 0.00 | -0.01 | 0.632 | 0.281 | 62.75 | 7.8 |
| 22.5 | 0.34 | 0.35 | 0.34 | 0.00 | 0.01 | 0.00 | 0.38 | 0.33 | 0.35 | 0.00 | 0.00 | 0.00 | 0.649 | 0.272 | 61.98 | 7.1 |
| 23.0 | 0.37 | 0.40 | 0.39 | 0.00 | 0.01 | 0.01 | 0.33 | 0.31 | 0.31 | 0.01 | 0.00 | -0.01 | 0.666 | 0.237 | 55.18 | 5.9 |
| 23.5 | 0.40 | 0.42 | 0.40 | 0.00 | -0.01 | 0.00 | 0.31 | 0.31 | 0.30 | 0.01 | 0.01 | -0.01 | 0.677 | 0.227 | 54.09 | 5.4 |
| 24.0 | 0.42 | 0.44 | 0.43 | 0.00 | 0.00 | 0.00 | 0.29 | 0.29 | 0.28 | -0.01 | -0.01 | 0.00 | 0.687 | 0.208 | 50.61 | 4.9 |
| 24.5 | 0.45 | 0.47 | 0.46 | 0.00 | 0.00 | 0.00 | 0.28 | 0.29 | 0.30 | 0.00 | 0.01 | 0.01 | 0.709 | 0.206 | 51.08 | 4.3 |
| 25.0 | 0.48 | 0.50 | 0.48 | 0.00 | -0.01 | 0.00 | 0.28 | 0.29 | 0.28 | 0.00 | -0.01 | 0.01 | 0.725 | 0.195 | 49.47 | 3.8 |

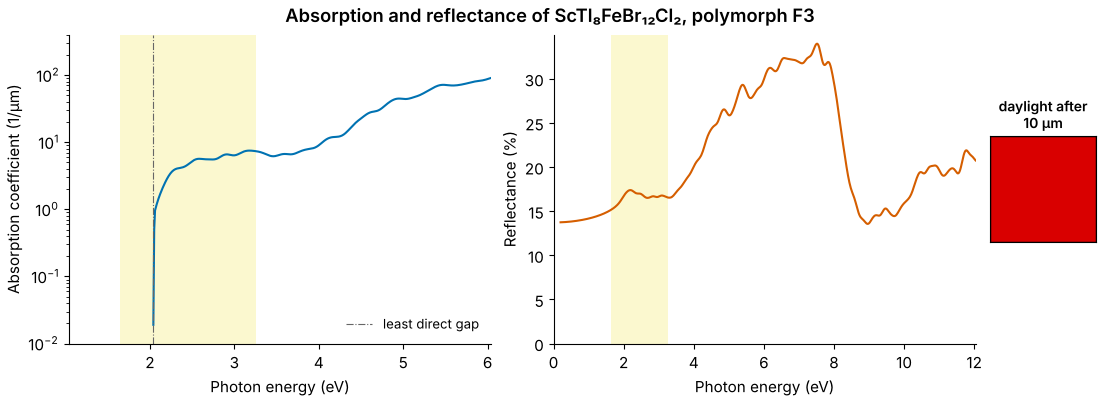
Ordering F3-1 (P-1). The absorption coefficient of the mean permittivity (left), and the reflectance face on as a mean over polarisations, smoothed by 0.05 eV (middle), moved up by 0.47 eV to HSE06's gap. Yellow marks the visible range. The square is the colour of daylight after 10 µm of the crystal, with no loss to reflection.

Daylight that has passed 10 µm of the crystal has the CIELAB coordinates L* 40, a* 84, b* 70, which is red. With no shift it has L* 0, a* 0, b* 0, which is black. Daylight and the eye are the CIE's standards, D65 and the observer of 1931.

These are the most prominent peaks of the mean ε₂ between bands below 12 eV, after smoothing by 0.1 eV. The shares are those of the transitions within 0.25 eV of each, by the shells on which they start and end.

| Energy (eV) | ε₂ | Largest shares |
| --- | --- | --- |
| 3.14 | 1.05 | Br p → Fe d 73% and Br p → Br p 12% |
| 6.12 | 7.21 | Br p → Tl p 39%, Br p → Sc d 16% and Br p → Br p 11% |
| 10.38 | 2.98 | Br p → Br d 21%, Br p → Tl p 15% and Br p → Br p 12% |

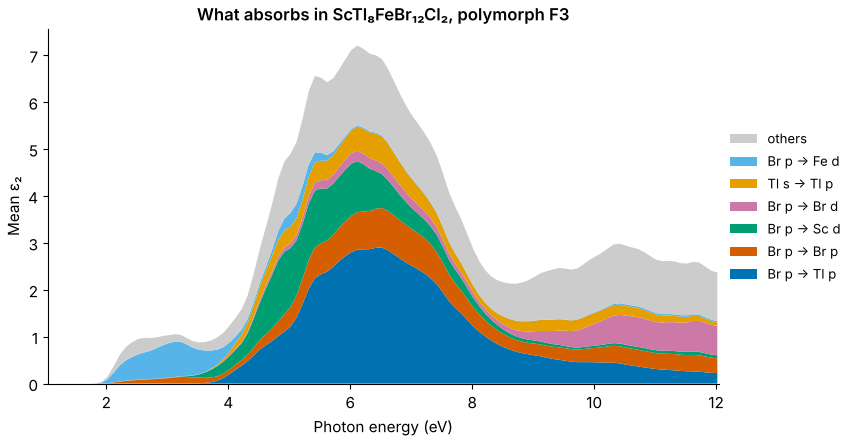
Ordering F3-1 (P-1). The mean ε₂, moved up by 0.47 eV to HSE06's gap, smoothed by 0.1 eV and split by the shells on which its transitions start and end. The shares are those at the coarser mesh's points, by the states' weights in the atoms' spheres.

#### Energy loss and films

A fast electron loses energy in proportion to −Im(1/ε), which peaks at a plasmon, where ε₁ passes through zero. A peak at which ε₁ stays far from zero comes from transitions between bands, and the main plasmon can lie above the range shown. Local fields, which are left out, move such peaks, and transitions above 30 eV count here only by their static part.

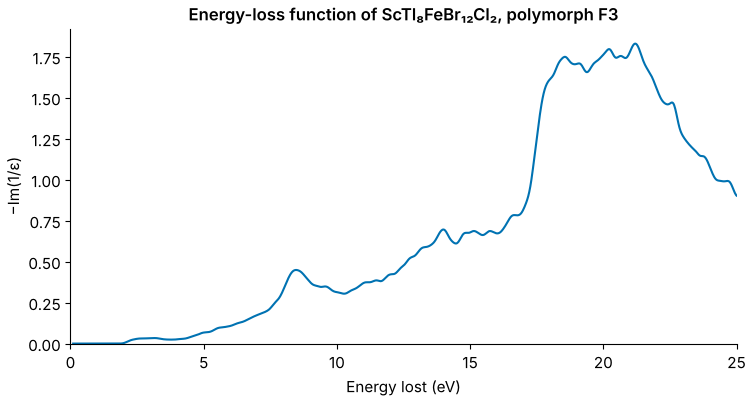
Ordering F3-1 (P-1). The loss function of the mean permittivity, as fast electrons would see it at small angles, moved up by 0.47 eV to HSE06's gap, smoothed by 0.1 eV.

| Peak (eV) | −Im(1/ε) | ε₁ there | ε₂ there |
| --- | --- | --- | --- |
| 21.20 | 1.83 | 0.23 | 0.41 |

A free-standing film of thickness d passes the share |(1 − r²) e^(iδ) / (1 − r² e^(2iδ))|² of the light, with r = (√ε − 1)/(√ε + 1) and δ = 2π √ε d/λ. The table gives it in %, for the mean permittivity.

| Wavelength (nm) | 50 nm | 200 nm | 1000 nm |
| --- | --- | --- | --- |
| 193 | 0.4 | 0.0 | 0.0 |
| 248 | 6.8 | 0.0 | 0.0 |
| 355 | 46.1 | 19.4 | 0.1 |
| 405 | 41.6 | 17.0 | 0.1 |
| 486 | 41.6 | 25.5 | 0.3 |
| 589 | 48.7 | 43.7 | 15.6 |
| 656 | 57.7 | 53.9 | 89.4 |
| 1064 | 77.5 | 83.8 | 83.0 |
| 1550 | 87.7 | 58.0 | 84.0 |
| 2500 | 94.8 | 62.9 | 72.5 |

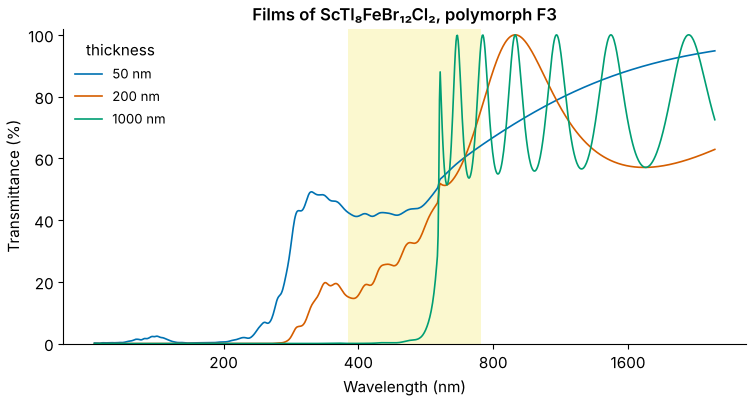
Ordering F3-1 (P-1). The transmittance of free-standing films of fine grains, with their interference fringes, moved up by 0.47 eV to HSE06's gap. Yellow marks the visible range.

#### Refractive index

Under the gap the principal indices are the roots of the tensor's eigenvalues, and the birefringence is the greatest less the least. The lattice's part, which lowers the index in the infrared, is left out.

| Wavelength (nm) | Least | Middle | Greatest | Mean | Birefringence |
| --- | --- | --- | --- | --- | --- |
| 656 | 2.309 | 2.329 | 2.366 | 2.334 | 0.057 |
| 1064 | 2.200 | 2.214 | 2.243 | 2.219 | 0.042 |
| 1550 | 2.178 | 2.191 | 2.218 | 2.196 | 0.040 |
| 2500 | 2.167 | 2.179 | 2.205 | 2.184 | 0.038 |
| 5000 | 2.162 | 2.174 | 2.200 | 2.178 | 0.038 |

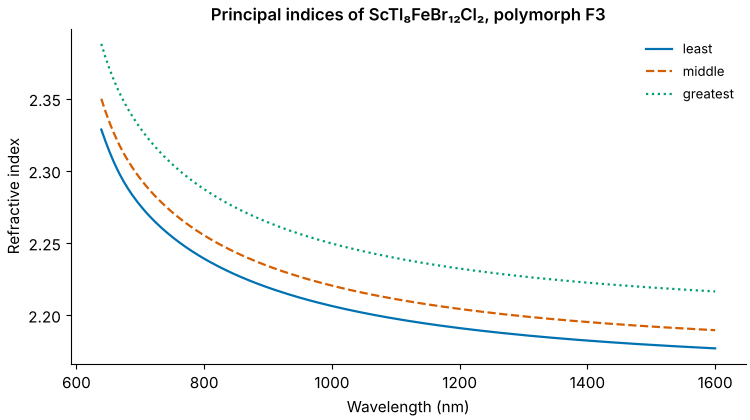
Ordering F3-1 (P-1). The three principal refractive indices where the crystal doesn't absorb by direct transitions, moved up by 0.47 eV to HSE06's gap. The lattice's part is left out.

Up to 1.53 eV the mean permittivity fits Sellmeier's form n² = 3.4548 + 1.2840 λ²/(λ² − 0.14313), with λ in µm, and misses by 3.4e-04 as a root mean square. From it come the group index, n − λ dn/dλ, and the dispersion of the group velocity, λ³/(2πc²) d²n/dλ². The lattice's part, which turns the dispersion negative in the infrared, is left out.

| Wavelength (nm) | Index | Group index | Dispersion (fs²/mm) |
| --- | --- | --- | --- |
| 1064 | 2.219 | 2.315 | 639 |
| 1550 | 2.195 | 2.235 | 350 |
| 2500 | 2.184 | 2.198 | 193 |

#### As a solar absorber

A film of thickness d with a mirror behind it absorbs the share 1 − exp(−2αd) of each energy in the standard spectrum AM1.5G (ASTM G173, 1000 W/m²), which gives its short-circuit current J. Its dark current is taken as the emission of a perfect absorber with its gap of 2.0288 eV, without spin–orbit coupling, at 300 K: J₀ = 2πq (kT)³ (x² + 2x + 2) exp(−x)/(h³c²) = 1.43e-28 mA/cm², with q the electron's charge and x the gap over kT. So a weak edge lowers the current, and isn't allowed to raise the open-circuit voltage, V = kT ln(J/J₀ + 1)/q. The efficiency is the greatest power on the diode's curve, J × V × the fill factor, over the sunlight's. All the sunlight above the gap would give 14.0 mA/cm² and 22.2%, which is Shockley and Queisser's limit. Defects, reflection and transport are left out.

| Thickness (nm) | J (mA/cm²) | Share of the light above the gap (%) | V (V) | Fill factor | Efficiency (%) |
| --- | --- | --- | --- | --- | --- |
| 50 | 4.75 | 34 | 1.698 | 0.922 | 7.4 |
| 100 | 7.63 | 55 | 1.710 | 0.922 | 12.0 |
| 200 | 10.58 | 76 | 1.718 | 0.923 | 16.8 |
| 500 | 12.83 | 92 | 1.723 | 0.923 | 20.4 |
| 1000 | 13.40 | 96 | 1.725 | 0.923 | 21.3 |
| 2000 | 13.59 | 97 | 1.725 | 0.923 | 21.6 |
| 5000 | 13.66 | 98 | 1.725 | 0.923 | 21.8 |

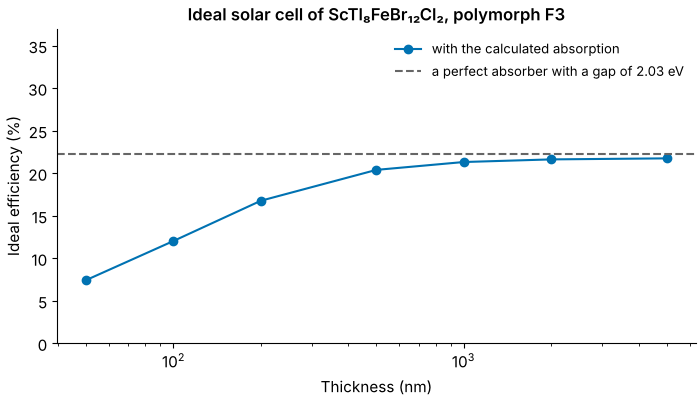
Ordering F3-1 (P-1). An ideal solar cell's efficiency against the film's thickness, with two passes of the light and a perfect absorber's dark current.

#### Error bars

Each value was found again from the coarser mesh's spectrum, and with the gap raised by its own error bar. Its error bar is the root of the sum of the two changes' squares. That covers the sampling of the Brillouin zone alone, and not along a₃, where both meshes have the same count. The last column has each value with r²SCAN+rVV10+U's own gap, and so shows how much it hangs on the functional. Neither covers excitons, local fields or the lattice's motion.

|  | Finer mesh | Coarser mesh | Gap raised by its error bar | ± | With no shift |
| --- | --- | --- | --- | --- | --- |
| Mean electronic permittivity after the shift | 4.738 | 4.834 | 4.725 | 0.097 | 5.051 |
| Least principal permittivity | 4.667 | 4.751 | 4.654 | 0.085 | 4.967 |
| Greatest principal permittivity | 4.830 | 4.903 | 4.817 | 0.074 | 5.158 |
| Mean index at 1064 nm | 2.2191 | 2.2439 | 2.2153 | 0.0252 | 2.3151 |
| Birefringence at 1064 nm without local fields | 0.0425 | 0.0366 | 0.0422 | 0.0059 | 0.0519 |
| Energy at which absorption first reaches 1 per µm (eV) | 2.064 | 2.050 | 2.084 | 0.025 | 1.621 |
| Absorption 0.5 eV above the least direct gap (1/µm) | 5.55 | 5.30 | 5.59 | 0.25 | 4.46 |
| Absorption 1 eV above the least direct gap (1/µm) | 6.59 | 7.09 | 6.64 | 0.50 | 5.50 |
| Ideal solar efficiency of a 500 nm film (%) | 20.40 | 20.92 | 20.01 | 0.65 | 28.47 |
| Ideal solar efficiency of a 2 µm film (%) | 21.63 | 21.74 | 21.21 | 0.43 | 30.67 |
| Solar limit of a perfect absorber with the same gap (%) | 22.21 | 22.21 | 21.74 | 0.48 | 31.28 |
| Reflectance at 589 nm (%) | 17.27 | 17.38 | 17.17 | 0.15 | 17.12 |

The error bar of HSE06's gaps is the 0.0218 eV between its two meshes, and covers the mesh alone.

### Means over the orderings

The weights are scaled to add to one: 0.813 and 0.187. The spread is the weighted standard deviation, and the error bar is the weighted mean of the orderings' own.

|  | F3-166 (P1) | F3-1 (P-1) | Weighted mean | Spread |
| --- | --- | --- | --- | --- |
| Gap in r²SCAN+rVV10+U (eV) | 1.51 | 1.56 | 1.52 | 0.02 |
| Least direct gap in r²SCAN+rVV10+U (eV) | 1.52 | 1.57 | 1.53 | 0.02 |
| Gap in HSE06 (eV) | 1.97 | 2.03 | 1.98 ± 0.01 | 0.02 |
| Least direct gap after the shift (eV) | 1.98 | 2.04 | 1.99 ± 0.01 | 0.02 |
| Change of the gap by spin–orbit coupling (eV) | -0.03 | -0.04 | -0.03 | 0.00 |
| Gap in HSE06 with r²SCAN+U's spin–orbit change (eV) | 1.94 | 1.99 | 1.95 ± 0.01 | 0.02 |
| Mean electronic permittivity after the shift | 4.71 | 4.74 | 4.71 ± 0.10 | 0.01 |
| Most that the missing bands could add to it, by the sum rule | 0.19 | 0.19 | 0.19 | 0.00 |
| Least principal permittivity | 4.63 | 4.67 | 4.64 ± 0.09 | 0.01 |
| Greatest principal permittivity | 4.82 | 4.83 | 4.82 ± 0.06 | 0.00 |
| Mean permittivity with no shift | 5.01 | 5.05 | 5.01 | 0.02 |
| Mean index at 1064 nm | 2.209 | 2.219 | 2.211 ± 0.025 | 0.004 |
| Birefringence at 1064 nm without local fields | 0.048 | 0.042 | 0.047 ± 0.007 | 0.002 |
| Energy at which absorption first reaches 1 per µm (eV) | 2.12 | 2.06 | 2.11 ± 0.01 | 0.02 |
| Absorption 0.5 eV above the least direct gap (1/µm) | 2.4 | 5.5 | 3.0 ± 0.3 | 1.2 |
| Absorption 1 eV above the least direct gap (1/µm) | 6.6 | 6.6 | 6.6 ± 1.0 | 0.0 |
| Ideal solar efficiency of a 500 nm film (%) | 18.8 | 20.4 | 19.1 ± 0.7 | 0.6 |
| Ideal solar efficiency of a 2 µm film (%) | 21.9 | 21.6 | 21.8 ± 0.8 | 0.1 |
| Solar limit of a perfect absorber with the same gap (%) | 23.5 | 22.2 | 23.3 ± 0.1 | 0.5 |
| Reflectance at 589 nm (%) | 16.8 | 17.3 | 16.9 ± 0.3 | 0.2 |

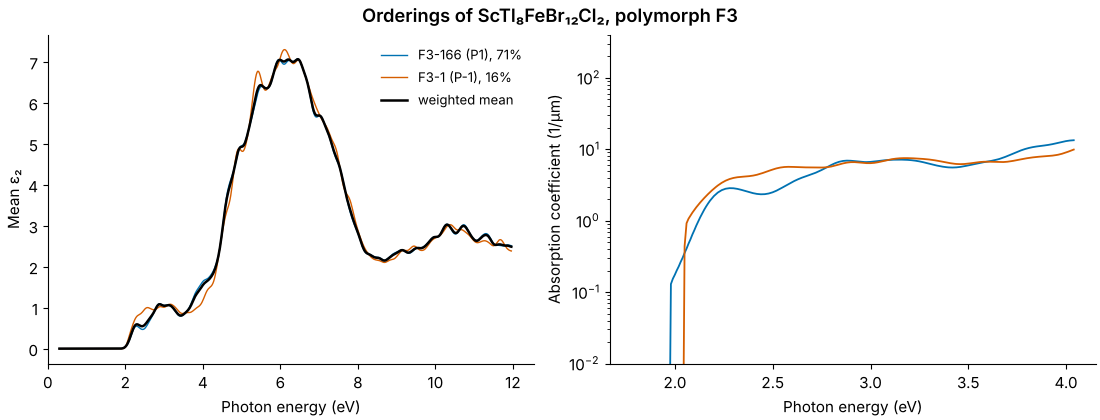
The mean ε₂ of each ordering, with the weight that it stands for at 300 K, and their weighted mean, smoothed by 0.05 eV (left), and each one's absorption near its edge (right). Any shift is each ordering's own.

### Limits

The shift rests on HSE06. Another hybrid can give another gap, which the error bars don't cover.

Local fields differ between the axes, so they can change the birefringence by far more than its error bar here. A self-consistent response to a field includes them, and this spectrum doesn't.

Gaussians at a few k-points give the absorption just above the edge as separate bumps, and what they spill under the least direct gap is cut from ε₂ but kept in ε₁. So the onset and any thin film's efficiency are rough.

Transitions within an open shell (d–d or f–f), which are weak but can set a crystal's colour, aren't described by independent electrons. Nor are the multiplets and the pull of a hole left in such a shell, so an edge that starts on one is rough.

```

mean index at 1064 nm: 2.226, not 2.209 (0.8% more)
local fields are still left out, and the other values, tables and pictures keep the first bands
wall time: 6633 s on 16 CPU cores (AMD EPYC)
```

Further known sources of error: the limited number of empty bands.

## Carrier masses of ScTl8FeBr12Cl2 (F3)

The bands are VASP's, in r²SCAN, with a Hubbard U where the polymorph has one.

The values are those of one ordering, F3-166, which stands for 71% of the polymorph at 300 K. The other orderings are left out, and so is the scattering by disorder.

### The bands

The cell, in Å, is the one relaxed in r²SCAN+rVV10, with 48 atoms. Tensors below are in its Cartesian frame, directions in square brackets are the nearest short multiples of its vectors, within 8°, and k-points are fractions of its reciprocal vectors.

```
    7.6488    -0.0163     0.0329
    0.0176    13.6340     0.0049
    0.1000     5.6392    14.6597
```

The density was found in r²SCAN+U without spin–orbit coupling, in VASP 6.6.1 (patched build r8), with plane waves to 500 eV on a 4×2×2 mesh. rVV10, which serves the forces, is left out. U − J is 2.5 eV on Fe d, as fixed by matching HSE06's moment in polymorph F1. The moments were started opposed, as in the lowest of the calculated orders (by our DFT code's r²SCAN+U), though those were compared in another arrangement of the atoms, and the cell ended with 0.0 μB. That state is kept at every temperature.

VASP printed these iterations, with the energy, its change and the residuals:

```
       N       E                     dE             d eps       ncg     rms          rms(c)
DAV:   1     0.806242518604E+04    0.80624E+04   -0.21117E+05 15825   0.175E+03
DAV:   2     0.508931208119E+03   -0.75535E+04   -0.72927E+04 20625   0.771E+02
DAV:   3    -0.113840621768E+04   -0.16473E+04   -0.15354E+04 28245   0.470E+02
DAV:   4    -0.143029855462E+04   -0.29189E+03   -0.28360E+03 28800   0.184E+02
DAV:   5    -0.145404662516E+04   -0.23748E+02   -0.23374E+02 28800   0.610E+01
DAV:   6    -0.145604090726E+04   -0.19943E+01   -0.19689E+01 28485   0.155E+01    0.291E+01
DAV:   7    -0.130907492410E+04    0.14697E+03   -0.11119E+02 21975   0.825E+01    0.163E+01
DAV:   8    -0.130464431228E+04    0.44306E+01   -0.18425E+01 28695   0.535E+01    0.118E+01
DAV:   9    -0.130386701670E+04    0.77730E+00   -0.67617E+00 24000   0.745E+00    0.958E+00
DAV:  10    -0.130385818976E+04    0.88269E-02   -0.38872E+00 24810   0.200E+01    0.553E+00
DAV:  11    -0.130392025737E+04   -0.62068E-01   -0.21553E+00 24810   0.135E+01    0.269E+00
DAV:  12    -0.130385509645E+04    0.65161E-01   -0.56169E-01 27045   0.476E+00    0.203E+00
DAV:  13    -0.130387022653E+04   -0.15130E-01   -0.14609E-01 26595   0.305E+00    0.874E-01
DAV:  14    -0.130387717078E+04   -0.69443E-02   -0.17731E-02 25335   0.552E-01    0.431E-01
DAV:  15    -0.130388091872E+04   -0.37479E-02   -0.15654E-02 22710   0.688E-01    0.232E-01
DAV:  16    -0.130388171135E+04   -0.79264E-03   -0.43558E-03 25440   0.412E-01    0.153E-01
DAV:  17    -0.130388163995E+04    0.71408E-04   -0.26695E-04 13080   0.114E-01    0.103E-01
DAV:  18    -0.130388178107E+04   -0.14113E-03   -0.15056E-03 18450   0.173E-01    0.489E-02
DAV:  19    -0.130388182135E+04   -0.40272E-04   -0.15743E-04 11925   0.107E-01    0.238E-02
DAV:  20    -0.130388182964E+04   -0.82914E-05   -0.87500E-05 11490   0.103E-01
   1 F= -.13038818E+04 E0= -.13038818E+04  d E =-.102249E-22  mag=    -0.0000
```

Transport needs the bands' slopes within a few kT of each edge, which a uniform mesh smooths over where a valley is narrow. So the levels were found on a 6×4×4 mesh, and its spacing was then halved, up to three times, wherever a band bends sharply near an edge. That gave 66 distinct k-points, 52 of them on the uniform mesh. 62 valence and 10 conduction levels come within 1.2 eV of the edges, and BoltzTraP2 fitted each by a Fourier series that reaches 108 Å in real space. The density, the levels and the fit took 20448 s on 60 CPUs (Intel Xeon).

These are the levels in eV that VASP returned at those k-points, beginning with the nearest to either edge. V1 is the highest valence level and C1 the lowest conduction level.

| k | V3 | V2 | V1 | C1 | C2 | C3 |
| --- | --- | --- | --- | --- | --- | --- |
| (0, 0, 0) | 0.0227 | 0.2427 | 0.2514 | 1.7949 | 1.8099 | 1.8287 |
| (0, 0, 0.125) | 0.0323 | 0.2352 | 0.2442 | 1.7950 | 1.8099 | 1.8287 |
| (0, 0, 0.25) | 0.0553 | 0.2136 | 0.2240 | 1.7954 | 1.8101 | 1.8285 |
| (0, 0.125, 0) | 0.0367 | 0.2268 | 0.2353 | 1.7957 | 1.8105 | 1.8281 |
| (0, 0.125, 0.125) | 0.0350 | 0.2175 | 0.2257 | 1.7957 | 1.8104 | 1.8281 |
| (0, 0, 0.375) | 0.0926 | 0.1798 | 0.1967 | 1.7958 | 1.8103 | 1.8284 |
| (0, 0, 0.5) | 0.1334 | 0.1412 | 0.1806 | 1.7959 | 1.8104 | 1.8283 |
| (0, 0.125, 0.5) | 0.1220 | 0.1344 | 0.1719 | 1.7966 | 1.8108 | 1.8277 |
| (0, 0.125, −0.375) | 0.0954 | 0.1702 | 0.1899 | 1.7967 | 1.8109 | 1.8277 |
| (0, 0.25, 0.25) | 0.0552 | 0.1529 | 0.1615 | 1.7976 | 1.8114 | 1.8265 |
| (0, 0.25, 0) | 0.0516 | 0.1862 | 0.1938 | 1.7980 | 1.8117 | 1.8266 |
| (0, 0.25, 0.5) | 0.0848 | 0.1242 | 0.1515 | 1.7982 | 1.8116 | 1.8262 |
| (0, 0.25, −0.25) | 0.0810 | 0.1735 | 0.1876 | 1.7985 | 1.8118 | 1.8263 |
| (0.083, 0, 0) | 0.0308 | 0.2294 | 0.2369 | 1.7999 | 1.8147 | 1.8297 |
| (0.083, 0, 0.125) | 0.0254 | 0.2238 | 0.2327 | 1.8001 | 1.8149 | 1.8296 |
| (0, 0.5, 0.5) | 0.0560 | 0.0749 | 0.1052 | 1.8004 | 1.8120 | 1.8240 |
| (0.083, −0.125, 0) | 0.0254 | 0.2121 | 0.2176 | 1.8004 | 1.8154 | 1.8293 |
| (0, 0.5, 0.25) | 0.0811 | 0.1069 | 0.1220 | 1.8008 | 1.8123 | 1.8243 |
| (0.083, 0.125, 0.125) | 0.0368 | 0.2094 | 0.2196 | 1.8009 | 1.8150 | 1.8289 |
| (0.083, 0, −0.375) | 0.1127 | 0.1626 | 0.1824 | 1.8010 | 1.8151 | 1.8294 |
| (0, 0.5, 0) | 0.1048 | 0.1110 | 0.1227 | 1.8011 | 1.8126 | 1.8245 |
| (0.083, 0, 0.5) | 0.1164 | 0.1474 | 0.1723 | 1.8011 | 1.8153 | 1.8293 |
| (0.083, −0.125, 0.5) | 0.1024 | 0.1306 | 0.1539 | 1.8014 | 1.8157 | 1.8291 |
| (0.083, 0.125, −0.375) | 0.1164 | 0.1606 | 0.1828 | 1.8022 | 1.8154 | 1.8284 |
| (0.167, 0, 0) | 0.0473 | 0.1903 | 0.1947 | 1.8124 | 1.8261 | 1.8326 |
| (0.167, 0, 0.25) | 0.0419 | 0.1764 | 0.1832 | 1.8131 | 1.8269 | 1.8322 |
| (0.167, 0, −0.25) | 0.0814 | 0.1607 | 0.1669 | 1.8131 | 1.8261 | 1.8326 |
| (0.167, −0.25, 0) | 0.0519 | 0.1367 | 0.1398 | 1.8138 | 1.8266 | 1.8312 |
| (0.167, −0.25, −0.25) | 0.0553 | 0.1048 | 0.1129 | 1.8138 | 1.8264 | 1.8318 |
| (0.167, 0, 0.5) | 0.0912 | 0.1376 | 0.1468 | 1.8139 | 1.8268 | 1.8321 |
| (0.167, −0.25, 0.25) | 0.0724 | 0.1333 | 0.1377 | 1.8144 | 1.8264 | 1.8315 |
| (0.167, −0.25, 0.5) | 0.0794 | 0.1003 | 0.1049 | 1.8144 | 1.8263 | 1.8320 |
| (0.167, 0.25, 0) | 0.0575 | 0.1481 | 0.1592 | 1.8150 | 1.8258 | 1.8306 |
| (0.167, 0.25, 0.25) | 0.0430 | 0.1394 | 0.1548 | 1.8151 | 1.8266 | 1.8307 |
| (0.167, 0.25, 0.5) | 0.0610 | 0.1311 | 0.1452 | 1.8160 | 1.8272 | 1.8300 |
| (0.167, 0.25, −0.25) | 0.0882 | 0.1361 | 0.1486 | 1.8160 | 1.8265 | 1.8299 |
| (0.167, 0.5, 0.25) | 0.0517 | 0.0837 | 0.1017 | 1.8163 | 1.8256 | 1.8300 |
| (0.167, 0.5, 0) | 0.0692 | 0.0789 | 0.0902 | 1.8165 | 1.8257 | 1.8292 |
| (0.167, 0.5, 0.5) | 0.0642 | 0.0786 | 0.0904 | 1.8165 | 1.8264 | 1.8298 |
| (0.167, 0.5, −0.25) | 0.0640 | 0.0771 | 0.0863 | 1.8166 | 1.8264 | 1.8291 |
| (0.5, 0.5, 0.5) | 0.1052 | 0.1275 | 0.1535 | 1.8174 | 1.8423 | 1.8435 |
| (0.5, 0.25, 0.5) | 0.0700 | 0.0873 | 0.1123 | 1.8209 | 1.8431 | 1.8454 |
| (0.5, 0.5, 0.25) | 0.0893 | 0.1111 | 0.1401 | 1.8212 | 1.8437 | 1.8447 |
| (0.5, 0.25, 0.25) | 0.0705 | 0.0952 | 0.1200 | 1.8228 | 1.8435 | 1.8464 |
| (0.5, 0.25, −0.25) | 0.0494 | 0.0720 | 0.0983 | 1.8240 | 1.8430 | 1.8476 |
| (0.5, 0, 0.5) | 0.0100 | 0.0291 | 0.0534 | 1.8243 | 1.8424 | 1.8475 |
| (0.5, 0.5, 0) | 0.0741 | 0.0975 | 0.1289 | 1.8244 | 1.8437 | 1.8468 |
| (0.5, 0.25, 0) | 0.0521 | 0.0811 | 0.1069 | 1.8255 | 1.8433 | 1.8483 |
| (0.5, 0, 0.25) | 0.0236 | 0.0487 | 0.0720 | 1.8256 | 1.8426 | 1.8485 |
| (0.5, 0, 0) | 0.0295 | 0.0628 | 0.0839 | 1.8263 | 1.8428 | 1.8493 |
| (0.333, 0.5, −0.25) | 0.0606 | 0.1018 | 0.1138 | 1.8295 | 1.8433 | 1.8465 |
| (0.333, 0.5, 0.5) | 0.0850 | 0.1052 | 0.1180 | 1.8296 | 1.8451 | 1.8461 |
| (0.333, 0.25, 0.5) | 0.0561 | 0.0881 | 0.0937 | 1.8299 | 1.8442 | 1.8469 |
| (0.333, 0.25, 0.25) | 0.0783 | 0.0994 | 0.1051 | 1.8304 | 1.8443 | 1.8459 |
| (0.333, 0.25, −0.25) | 0.0487 | 0.0745 | 0.0798 | 1.8304 | 1.8429 | 1.8455 |
| (0.333, −0.25, −0.25) | 0.0592 | 0.0958 | 0.1151 | 1.8304 | 1.8437 | 1.8450 |
| (0.333, 0.5, 0) | 0.0580 | 0.0909 | 0.1010 | 1.8305 | 1.8430 | 1.8447 |
| (0.333, 0.5, 0.25) | 0.0783 | 0.0952 | 0.1028 | 1.8306 | 1.8443 | 1.8448 |
| (0.333, −0.25, 0) | 0.0525 | 0.0820 | 0.1037 | 1.8307 | 1.8427 | 1.8449 |
| (0.333, 0.25, 0) | 0.0723 | 0.0817 | 0.1028 | 1.8308 | 1.8432 | 1.8444 |
| (0.333, 0, 0) | 0.0576 | 0.0838 | 0.0851 | 1.8310 | 1.8429 | 1.8447 |
| (0.333, −0.25, 0.5) | 0.0619 | 0.0797 | 0.0986 | 1.8313 | 1.8436 | 1.8448 |
| (0.333, 0, 0.25) | 0.0508 | 0.0680 | 0.0712 | 1.8314 | 1.8434 | 1.8453 |
| (0.333, 0, −0.25) | 0.0461 | 0.0656 | 0.0782 | 1.8314 | 1.8432 | 1.8441 |
| (0.333, 0, 0.5) | 0.0277 | 0.0477 | 0.0554 | 1.8317 | 1.8438 | 1.8447 |
| (0.333, −0.25, 0.25) | 0.0486 | 0.0641 | 0.0866 | 1.8317 | 1.8436 | 1.8438 |

BoltzTraP2 returned 0.2514 eV for the valence band's top and 1.7949 eV for the conduction band's bottom. Their difference is a gap of 1.544 eV, against 0.974 eV in the run that relaxed the cell, which had rVV10 and other settings, and no Hubbard term. The gap is left as it is, with no hybrid's correction.

A series can swing between its points, so 28 further k-points beside the edges were calculated and kept out of the fit:

| k | V1 calculated | V1 fitted | C1 calculated | C1 fitted |
| --- | --- | --- | --- | --- |
| (0.005, −0.018, −0.011) | 0.2509 | 0.2509 | 1.7949 | 1.7949 |
| (−0.026, −0.013, 0.028) | 0.2495 | 0.2494 | 1.7954 | 1.7954 |
| (−0.016, 0.048, −0.071) | 0.2467 | 0.2469 | 1.7953 | 1.7952 |
| (−0.068, 0.088, 0.057) | 0.2280 | 0.2273 | 1.7985 | 1.7985 |
| (0.005, −0.018, 0.239) | 0.2266 | 0.2270 | 1.7955 | 1.7954 |
| (−0.026, −0.013, 0.278) | 0.2159 | 0.2160 | 1.7961 | 1.7961 |
| (−0.016, 0.048, 0.179) | 0.2317 | 0.2307 | 1.7954 | 1.7954 |
| (−0.068, 0.088, 0.307) | 0.1869 | 0.1841 | 1.7990 | 1.7991 |
| (0.005, −0.018, 0.489) | 0.1806 | 0.1805 | 1.7960 | 1.7959 |
| (−0.026, −0.013, −0.472) | 0.1814 | 0.1813 | 1.7965 | 1.7964 |
| (−0.016, 0.048, 0.429) | 0.1824 | 0.1823 | 1.7961 | 1.7961 |
| (−0.068, 0.088, −0.443) | 0.1723 | 0.1702 | 1.7996 | 1.7996 |
| (0.005, 0.232, −0.011) | 0.2015 | 0.2016 | 1.7977 | 1.7977 |
| (−0.026, 0.237, 0.028) | 0.1936 | 0.1925 | 1.7980 | 1.7980 |
| (−0.016, 0.298, −0.071) | 0.1785 | 0.1763 | 1.7991 | 1.7992 |
| (−0.068, 0.338, 0.057) | 0.1402 | 0.1390 | 1.8023 | 1.8024 |
| (0.005, 0.232, 0.239) | 0.1713 | 0.1704 | 1.7974 | 1.7973 |
| (−0.026, 0.237, 0.278) | 0.1565 | 0.1555 | 1.7978 | 1.7978 |
| (−0.016, 0.298, 0.179) | 0.1489 | 0.1524 | 1.7986 | 1.7986 |
| (−0.068, 0.338, 0.307) | 0.1002 | 0.1098 | 1.8021 | 1.8020 |
| (0.005, 0.232, −0.261) | 0.1907 | 0.1916 | 1.7983 | 1.7983 |
| (−0.026, 0.237, −0.222) | 0.1923 | 0.1921 | 1.7986 | 1.7986 |
| (−0.016, 0.298, −0.321) | 0.1672 | 0.1601 | 1.7993 | 1.7993 |
| (−0.068, 0.338, −0.193) | 0.1589 | 0.1501 | 1.8027 | 1.8026 |
| (0.171, −0.018, −0.011) | 0.1894 | 0.1895 | 1.8131 | 1.8132 |
| (0.14, −0.013, 0.028) | 0.2105 | 0.2111 | 1.8080 | 1.8080 |
| (0.15, 0.048, −0.071) | 0.2018 | 0.2013 | 1.8101 | 1.8101 |
| (0.099, 0.088, 0.057) | 0.2264 | 0.2264 | 1.8024 | 1.8023 |

Over all the bands, weighted by how near each level is to its edge, the root mean square miss is 2.0 meV, or 8% of kT at 300 K. The series doesn't overshoot the calculated edges.

### Valleys and band edges

A valley is a minimum of a band's distance from the gap. Minima with a barrier of under 15 meV between them count as one valley, which is placed at a point of symmetry if it holds one, and its depth is that of its lowest point. These lie within 0.3 eV of their edge. Copies are those that symmetry makes, less any that are joined in that way, and more copies or bands hold more carriers at the same energy. Each band here holds one electron to a cell, since the two spins are counted apart.

| Carriers | k | Depth (eV) | Copies | Bands |
| --- | --- | --- | --- | --- |
| holes | (0, 0, 0) | 0.000 | 1 | 2 |
| holes | (0.5, 0.5, 0.5) | 0.098 | 1 | 1 |
| holes | (0.5, 0.5, 0.5) | 0.124 | 1 | 1 |
| holes | (0.5, 0.5, 0.5) | 0.146 | 1 | 1 |
| holes | (0, 0.5, 0) | 0.153 | 1 | 1 |
| holes | (0.5, 0.5, 0.5) | 0.163 | 1 | 1 |
| holes | (0.042, −0.194, 0.458) | 0.184 | 2 | 1 |
| holes | (0, 0, 0.5) | 0.208 | 1 | 1 |
| holes | (0.167, 0.472, −0.042) | 0.246 | 2 | 1 |
| holes | (0.5, 0.5, 0.5) | 0.259 | 1 | 1 |
| electrons | (0, 0, 0) | 0.000 | 1 | 2 |
| electrons | (0, 0.5, 0.5) | 0.029 | 1 | 1 |
| electrons | (0, 0.5, 0.5) | 0.045 | 1 | 1 |
| electrons | (0.5, 0.5, 0.5) | 0.079 | 1 | 1 |
| electrons | (0, 0, 0.5) | 0.103 | 1 | 1 |
| electrons | (0.5, 0, 0) | 0.107 | 1 | 1 |
| electrons | (0.5, 0, 0) | 0.140 | 1 | 1 |
| electrons | (0, 0.5, 0.5) | 0.251 | 1 | 1 |

The highest valence band is 0.20 eV wide among the calculated points, and the lowest conduction band 0.04 eV.

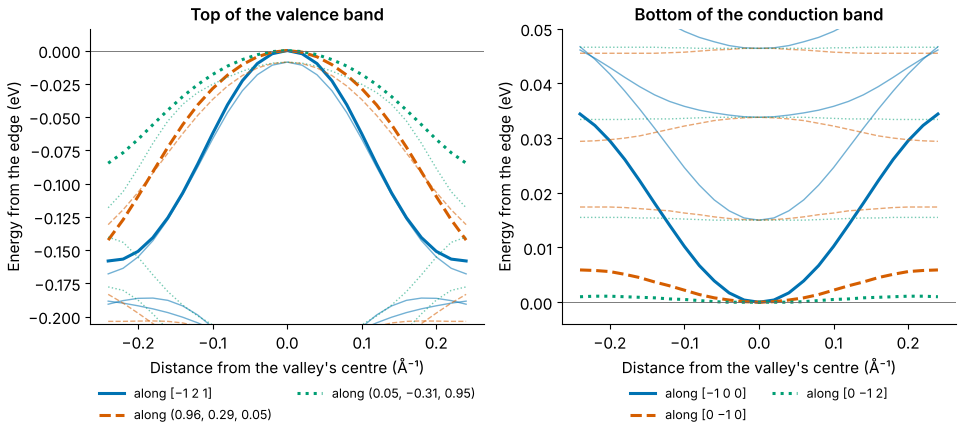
The interpolated bands of ScTl8FeBr12Cl2 (F3) near each edge, in r²SCAN+U, along the three principal axes of that side's conductivity. Thick lines are the band at the edge, and thin ones any of the next three that come into view. The two panels have their own scales.

The band at the holes' edge, in eV from that edge, through k = (0, 0, 0):

| Distance (Å⁻¹) | Along [−1 2 1] | Along (0.96, 0.29, 0.05) | Along (0.05, −0.31, 0.95) |
| --- | --- | --- | --- |
| −0.24 | −0.1582 | −0.1425 | −0.0847 |
| −0.22 | −0.1568 | −0.1272 | −0.0768 |
| −0.20 | −0.1510 | −0.1097 | −0.0668 |
| −0.18 | −0.1406 | −0.0911 | −0.0557 |
| −0.16 | −0.1257 | −0.0727 | −0.0448 |
| −0.14 | −0.1070 | −0.0557 | −0.0346 |
| −0.12 | −0.0854 | −0.0409 | −0.0256 |
| −0.10 | −0.0625 | −0.0286 | −0.0180 |
| −0.08 | −0.0408 | −0.0185 | −0.0117 |
| −0.06 | −0.0227 | −0.0106 | −0.0068 |
| −0.04 | −0.0098 | −0.0047 | −0.0031 |
| −0.02 | −0.0024 | −0.0012 | −0.0008 |
| 0.00 | 0.0000 | 0.0000 | 0.0000 |
| 0.02 | −0.0024 | −0.0012 | −0.0008 |
| 0.04 | −0.0098 | −0.0047 | −0.0031 |
| 0.06 | −0.0227 | −0.0106 | −0.0068 |
| 0.08 | −0.0408 | −0.0185 | −0.0117 |
| 0.10 | −0.0625 | −0.0286 | −0.0180 |
| 0.12 | −0.0854 | −0.0409 | −0.0256 |
| 0.14 | −0.1070 | −0.0557 | −0.0346 |
| 0.16 | −0.1257 | −0.0727 | −0.0448 |
| 0.18 | −0.1406 | −0.0911 | −0.0557 |
| 0.20 | −0.1510 | −0.1097 | −0.0668 |
| 0.22 | −0.1568 | −0.1272 | −0.0768 |
| 0.24 | −0.1582 | −0.1425 | −0.0847 |

Its rise is its mean move away from the gap at ±0.04 Å⁻¹, and a parabola has m/mₑ = 3.81 eV Å² × k² over that rise. These masses are the fitted series' at this one point, and the next section's average over all the warm carriers.

| Along | Rise (meV) | Mass (mₑ) |
| --- | --- | --- |
| [−1 2 1] | 9.80 | 0.62 |
| (0.96, 0.29, 0.05) | 4.70 | 1.3 |
| (0.05, −0.31, 0.95) | 3.10 | 2.0 |

The band at the electrons' edge, in eV from that edge, through k = (0, 0, 0):

| Distance (Å⁻¹) | Along [−1 0 0] | Along [0 −1 0] | Along [0 −1 2] |
| --- | --- | --- | --- |
| −0.24 | 0.0344 | 0.0059 | 0.0010 |
| −0.22 | 0.0323 | 0.0058 | 0.0011 |
| −0.20 | 0.0295 | 0.0056 | 0.0011 |
| −0.18 | 0.0261 | 0.0051 | 0.0010 |
| −0.16 | 0.0222 | 0.0045 | 0.0009 |
| −0.14 | 0.0181 | 0.0037 | 0.0008 |
| −0.12 | 0.0141 | 0.0030 | 0.0006 |
| −0.10 | 0.0102 | 0.0022 | 0.0005 |
| −0.08 | 0.0067 | 0.0014 | 0.0003 |
| −0.06 | 0.0039 | 0.0008 | 0.0001 |
| −0.04 | 0.0017 | 0.0004 | 0.0000 |
| −0.02 | 0.0004 | 0.0001 | 0.0000 |
| 0.00 | 0.0000 | 0.0000 | 0.0000 |
| 0.02 | 0.0004 | 0.0001 | 0.0000 |
| 0.04 | 0.0017 | 0.0004 | 0.0000 |
| 0.06 | 0.0039 | 0.0008 | 0.0001 |
| 0.08 | 0.0067 | 0.0014 | 0.0003 |
| 0.10 | 0.0102 | 0.0022 | 0.0005 |
| 0.12 | 0.0141 | 0.0030 | 0.0006 |
| 0.14 | 0.0181 | 0.0037 | 0.0008 |
| 0.16 | 0.0222 | 0.0045 | 0.0009 |
| 0.18 | 0.0261 | 0.0051 | 0.0010 |
| 0.20 | 0.0295 | 0.0056 | 0.0011 |
| 0.22 | 0.0323 | 0.0058 | 0.0011 |
| 0.24 | 0.0344 | 0.0059 | 0.0010 |

Its rises and masses are found in the same way. A rise that is smaller than the fit's miss gives only a rough mass.

| Along | Rise (meV) | Mass (mₑ) |
| --- | --- | --- |
| [−1 0 0] | 1.70 | 3.6 |
| [0 −1 0] | 0.40 | 15 |
| [0 −1 2] | 0.00 | flat |

### Effective masses

The mass that counts for conduction averages over every valley and band that the carriers occupy. With one time τ between collisions, σ = ne²τ/m, so the calculated σ/τ and n give the tensor 1/m without any knowledge of τ.

For holes at 300 K, BoltzTraP2 returned these densities and conductivities, with σ/τ in 10¹⁶ S/(m s):

| Fermi level into the band (eV) | Holes per cm³ | xx | xy | xz | yy | yz | zz |
| --- | --- | --- | --- | --- | --- | --- | --- |
| −0.210 | 1.06×10¹⁶ | 0.0181 | −0.0038 | −0.0017 | 0.0285 | 0.0065 | 0.0116 |
| −0.190 | 2.30×10¹⁶ | 0.0392 | −0.0083 | −0.0037 | 0.0618 | 0.0142 | 0.0252 |
| −0.170 | 5.00×10¹⁶ | 0.0849 | −0.0180 | −0.0081 | 0.1340 | 0.0307 | 0.0546 |
| −0.150 | 1.08×10¹⁷ | 0.1840 | −0.0391 | −0.0176 | 0.2903 | 0.0666 | 0.1182 |
| −0.130 | 2.34×10¹⁷ | 0.3983 | −0.0846 | −0.0381 | 0.6285 | 0.1441 | 0.2558 |
| −0.110 | 5.07×10¹⁷ | 0.8613 | −0.1829 | −0.0822 | 1.3586 | 0.3113 | 0.5530 |
| −0.090 | 1.09×10¹⁸ | 1.8574 | −0.3943 | −0.1771 | 2.9282 | 0.6700 | 1.1912 |
| −0.070 | 2.35×10¹⁸ | 3.9817 | −0.8446 | −0.3785 | 6.2697 | 1.4308 | 2.5482 |
| −0.050 | 5.00×10¹⁸ | 8.4329 | −1.7858 | −0.7964 | 13.2453 | 3.0056 | 5.3723 |
| −0.030 | 1.04×10¹⁹ | 17.4419 | −3.6811 | −1.6248 | 27.2556 | 6.1122 | 11.0084 |
| −0.010 | 2.11×10¹⁹ | 34.5872 | −7.2481 | −3.1344 | 53.5125 | 11.7200 | 21.4330 |
| +0.010 | 4.06×10¹⁹ | 64.2714 | −13.2819 | −5.5275 | 97.6880 | 20.4610 | 38.5154 |
| +0.030 | 7.34×10¹⁹ | 109.8260 | −22.1173 | −8.6205 | 162.2450 | 31.4299 | 62.2529 |

Between those rows, the 1.0×10¹⁷ holes per cm³ of a net doping of 10¹⁷ have this σ/τ, in the same unit:

```
    0.1700    -0.0361    -0.0162
   -0.0361     0.2682     0.0615
   -0.0162     0.0615     0.1092
```

Dividing by ne²/mₑ = 0.2818, also in that unit, gives 1/m in 1/mₑ:

```
    0.603    -0.128    -0.058
   -0.128     0.952     0.218
   -0.058     0.218     0.387
```

Its principal masses are 0.94 along [−1 2 1], 1.8 along (0.96, 0.29, 0.05) and 3.2 along (0.05, −0.31, 0.95). The conductivity mass of grains side by side is their harmonic mean, 1.54 mₑ. The Fermi level lies 0.152 eV from the edge, inside the gap, where one parabolic band of free electrons would hold 7.00×10¹⁶ per cm³. The density-of-states mass is therefore (1.00×10¹⁷/7.00×10¹⁶)^(2/3) = 1.27 mₑ.

With four different tenths of the k-points left out of the fit, though never the two at the edges, the conductivity mass is 1.539, 1.566, 1.554 and 1.542. Its largest change, 0.022 mₑ, is taken as the error from the sampling.

For electrons at 300 K, BoltzTraP2 returned these densities and conductivities, with σ/τ in 10¹⁶ S/(m s):

| Fermi level into the band (eV) | Electrons per cm³ | xx | xy | xz | yy | yz | zz |
| --- | --- | --- | --- | --- | --- | --- | --- |
| −0.284 | 1.22×10¹⁶ | 0.0019 | 0.0000 | 0.0000 | 0.0000 | 0.0000 | 0.0000 |
| −0.264 | 2.66×10¹⁶ | 0.0040 | 0.0000 | 0.0000 | 0.0001 | 0.0000 | 0.0000 |
| −0.244 | 5.76×10¹⁶ | 0.0087 | 0.0000 | 0.0000 | 0.0002 | 0.0000 | 0.0001 |
| −0.224 | 1.25×10¹⁷ | 0.0189 | 0.0000 | 0.0001 | 0.0004 | 0.0000 | 0.0001 |
| −0.204 | 2.70×10¹⁷ | 0.0410 | 0.0000 | 0.0002 | 0.0010 | 0.0000 | 0.0003 |
| −0.184 | 5.86×10¹⁷ | 0.0889 | 0.0001 | 0.0004 | 0.0021 | 0.0001 | 0.0007 |
| −0.164 | 1.27×10¹⁸ | 0.1925 | 0.0002 | 0.0009 | 0.0045 | 0.0002 | 0.0015 |
| −0.144 | 2.75×10¹⁸ | 0.4166 | 0.0005 | 0.0020 | 0.0097 | 0.0005 | 0.0033 |
| −0.124 | 5.95×10¹⁸ | 0.8997 | 0.0010 | 0.0044 | 0.0209 | 0.0010 | 0.0071 |
| −0.104 | 1.29×10¹⁹ | 1.9347 | 0.0021 | 0.0094 | 0.0450 | 0.0022 | 0.0152 |
| −0.084 | 2.77×10¹⁹ | 4.1230 | 0.0044 | 0.0201 | 0.0954 | 0.0049 | 0.0327 |
| −0.064 | 5.90×10¹⁹ | 8.6208 | 0.0087 | 0.0420 | 0.1976 | 0.0105 | 0.0693 |

Between those rows, the 1.0×10¹⁷ electrons per cm³ of a net doping of 10¹⁷ have this σ/τ, in the same unit:

```
    0.015169     0.000017     0.000074
    0.000017     0.000353     0.000017
    0.000074     0.000017     0.000119
```

Dividing by ne²/mₑ = 0.2818, also in that unit, gives 1/m in 1/mₑ:

```
    0.05383     0.00006     0.00026
    0.00006     0.00125     0.00006
    0.00026     0.00006     0.00042
```

Its principal masses are 19 along [1 0 0], over 30 along [0 1 0] and over 30 along [0 −1 2]. The conductivity mass of grains side by side is their harmonic mean, 54.0 mₑ, which says only that the band is flat and its carriers are localised. The Fermi level lies 0.229 eV from the edge, inside the gap, where one parabolic band of free electrons would hold 3.54×10¹⁵ per cm³. The density-of-states mass is therefore (1.00×10¹⁷/3.54×10¹⁵)^(2/3) = 9.28 mₑ.

With four different tenths of the k-points left out of the fit, though never the two at the edges, the conductivity mass is 54.31, 54.14, 54.19 and 54.23. Its largest change, 0.26 mₑ, is taken as the error from the sampling. BoltzTraP2's four fits and sums, for both carriers, took 15 s on 4 CPUs (Intel Xeon).

Hotter carriers reach further from the edge, where a band is no longer a parabola and other valleys begin:

| Carriers | T (K) | Lightest | Middle | Heaviest | Conductivity mass | Density-of-states mass |
| --- | --- | --- | --- | --- | --- | --- |
| holes | 300 | 0.936 | 1.78 | 3.20 | 1.54 | 1.27 |
| holes | 600 | 2.41 | 3.88 | 7.26 | 3.70 | 1.92 |
| holes | 900 | 4.74 | 7.07 | 12.3 | 6.91 | 2.41 |
| electrons | 300 | 18.6 | over 30 | over 30 | over 30 | 9.28 |
| electrons | 600 | over 30 | over 30 | over 30 | over 30 | 7.78 |
| electrons | 900 | over 30 | over 30 | over 30 | over 30 | 6.51 |

### The undoped crystal

A band holds carriers as N = 2(m kT/2πħ²)^(3/2) levels at its edge would, with m the density-of-states mass above. Heat then excites nᵢ = √(N_c N_v) exp(−E_g/2kT) of each kind. The gap is 1.544 eV, as these bands have it, and is kept at its value for atoms at rest.

| T (K) | N_c (per cm³) | N_v (per cm³) | E_g/2kT | nᵢ (per cm³) | Fermi level above the valence top (eV) |
| --- | --- | --- | --- | --- | --- |
| 300 | 7.09×10²⁰ | 3.59×10¹⁹ | 29.85 | 1.73×10⁷ | 0.733 |
| 600 | 1.54×10²¹ | 1.89×10²⁰ | 14.93 | 1.78×10¹⁴ | 0.718 |
| 900 | 2.17×10²¹ | 4.89×10²⁰ | 9.95 | 4.91×10¹⁶ | 0.714 |

### The Hall effect

With one kind of carrier alone, a Hall measurement gives n/r in place of the carriers' density n. With one time between collisions, the factor r is 1 for a single parabolic band, and departs from it where bands are warped or where light and heavy carriers conduct together. The sums were taken on a mesh of 63×45×33. For each carrier, S is the sum of v²(−∂f/∂E) along an axis, in 1/mₑ, and A is that of the slopes times the band's curvature in the plane of two axes, in 1/mₑ². For a field along axis 3, r₃ = A₁₂/(S₁S₂), and likewise for the others. None is given where the carriers would have to move along an axis with a mass over 3, since they would hop. A time that changes with energy would raise r. The fit and these sums took 24 s on 16 CPUs (AMD EPYC).

For holes, axes 1, 2 and 3 lie along [−1 2 1], (0.96, 0.29, 0.05) and (0.05, −0.31, 0.95).

| T (K) | Per cm³ | S₁ | S₂ | S₃ | A₂₃ | A₁₃ | A₁₂ | r₃ |
| --- | --- | --- | --- | --- | --- | --- | --- | --- |
| 300 | 10¹⁷ | 1.068 | 0.5616 | 0.3123 | 0.1976 | 0.3859 | 0.6770 | 1.13 |
| 300 | 10¹⁹ | 1.038 | 0.5516 | 0.3043 | 0.1903 | 0.3683 | 0.6502 | 1.14 |
| 300 | 10²⁰ | 0.8047 | 0.4712 | 0.2416 | 0.1356 | 0.2409 | 0.4539 | 1.20 |
| 600 | 10¹⁷ | 0.4123 | 0.2581 | 0.1403 | 0.06283 | 0.1088 | 0.2045 | 1.92 |
| 600 | 10¹⁹ | 0.4059 | 0.2551 | 0.1386 | 0.06151 | 0.1061 | 0.1999 | 1.93 |
| 600 | 10²⁰ | 0.3547 | 0.2307 | 0.1252 | 0.05117 | 0.08520 | 0.1638 | 2.00 |
| 900 | 10¹⁷ | 0.2082 | 0.1418 | 0.08374 | 0.02676 | 0.04310 | 0.08318 | 2.82 |
| 900 | 10¹⁹ | 0.2065 | 0.1409 | 0.08328 | 0.02645 | 0.04250 | 0.08210 | 2.82 |
| 900 | 10²⁰ | 0.1922 | 0.1331 | 0.07940 | 0.02382 | 0.03759 | 0.07315 | 2.86 |

### Limits

A mass's error bar is its largest change when a tenth of the k-points is left out of the fit. That covers the sampling alone, and not the functional or the model. Along (0.05, −0.31, 0.95) the holes' mass is over 3, so their motion that way would be by hopping, and band transport's values along it aren't to be believed. Spin–orbit coupling is left out of F3-166, though heavy elements make up much of a band edge in the run that relaxed the cell, so that side's mass is uncertain. Any open shell's filling is the one in which the run settled, and wasn't compared with others. Ordering F3-1 was tried too, and gave no values. The calculation did not end in the time allowed. No Boltzmann mobility is given. Moments that heat has disordered would scatter the carriers and change their bands, which this calculation leaves out. Whether the crystal can be doped is a question for its defects.

## Thermoelectric transport in ScTl8FeBr12Cl2 (F3)

The bands are VASP's, in r²SCAN, with a Hubbard U where the polymorph has one.

The values are those of one ordering, F3-166, which stands for 71% of the polymorph at 300 K. The other orderings are left out, and so is the scattering by disorder. The bands, and any rates of scattering, are those of the calculation of the carriers.

### From the bands alone

The Seebeck coefficient S is the mean entropy that a carrier takes with it, over its charge. It depends on how the time between collisions changes with energy, and not on its size, so with few carriers, all of one kind, the bands nearly settle it. Rigid bands are filled to each doping. Two simple models show how much it hangs on the scattering: one time for all carriers, and a rate in proportion to the density of states, as sound waves give. σ/τ is the conductivity for each second of that one time. A mean S is tr(σS)/tr σ, in which each direction counts by its conductivity, so off-diagonal terms can put it outside the three entries shown. The second model's rate can turn the sign of S, which is that model's doing and no prediction. Where heat excites about as many carriers as the doping gives, electrons and holes cancel in S, which then hangs on the gap and on the ratio of their times.

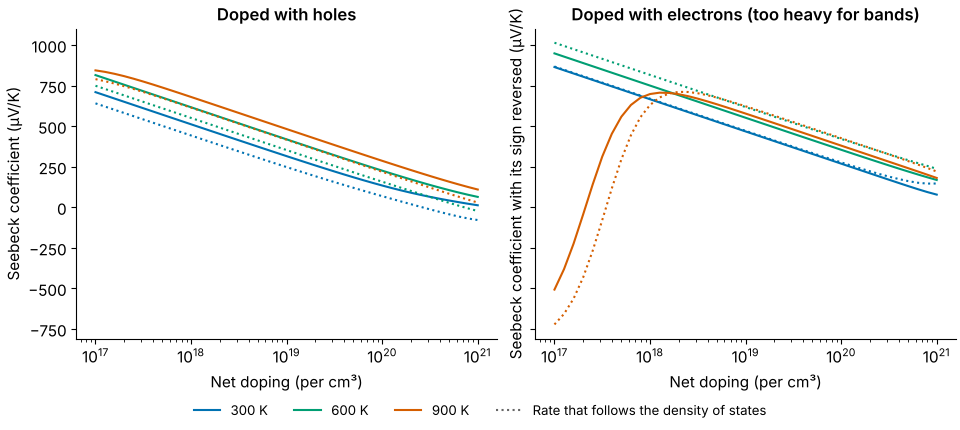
The Seebeck coefficient of ScTl8FeBr12Cl2 (F3) from its bands alone, for grains side by side. Solid lines give every carrier the same time between collisions, and dotted ones a rate of scattering in proportion to the density of states. Where the carriers are too heavy for bands, the values are only formal.

With holes, BoltzTraP2's sums give the following, with S in μV/K:

| T (K) | Net doping per cm³ | Fermi level into the band (eV) | S xx | S yy | S zz | Mean S | Mean S in the second model | σ/τ (S/(m s)) |
| --- | --- | --- | --- | --- | --- | --- | --- | --- |
| 300 | 10¹⁷ | −0.152 | +725 | +713 | +699 | +710 | +641 | 1.82×10¹⁵ |
| 300 | 3×10¹⁷ | −0.124 | +630 | +618 | +605 | +615 | +546 | 5.47×10¹⁵ |
| 300 | 10¹⁸ | −0.092 | +526 | +515 | +501 | +512 | +443 | 1.82×10¹⁶ |
| 300 | 3×10¹⁸ | −0.064 | +432 | +420 | +407 | +418 | +349 | 5.43×10¹⁶ |
| 300 | 10¹⁹ | −0.031 | +330 | +318 | +304 | +315 | +248 | 1.78×10¹⁷ |
| 300 | 3×10¹⁹ | +0.001 | +240 | +228 | +213 | +225 | +159 | 5.07×10¹⁷ |
| 300 | 10²⁰ | +0.041 | +150 | +136 | +122 | +134 | +69 | 1.42×10¹⁸ |
| 300 | 3×10²⁰ | +0.088 | +78 | +65 | +68 | +67 | −9 | 2.83×10¹⁸ |
| 300 | 10²¹ | +0.149 | +5 | +2 | +52 | +12 | −79 | 3.96×10¹⁸ |
| 600 | 10¹⁷ | −0.390 | +823 | +812 | +823 | +815 | +749 | 7.62×10¹⁴ |
| 600 | 3×10¹⁷ | −0.333 | +729 | +717 | +728 | +720 | +655 | 2.28×10¹⁵ |
| 600 | 10¹⁸ | −0.271 | +625 | +614 | +625 | +617 | +551 | 7.61×10¹⁵ |
| 600 | 3×10¹⁸ | −0.214 | +531 | +519 | +530 | +522 | +456 | 2.28×10¹⁶ |
| 600 | 10¹⁹ | −0.151 | +427 | +416 | +427 | +419 | +353 | 7.51×10¹⁶ |
| 600 | 3×10¹⁹ | −0.094 | +334 | +322 | +335 | +325 | +259 | 2.19×10¹⁷ |
| 600 | 10²⁰ | −0.028 | +233 | +222 | +238 | +226 | +158 | 6.67×10¹⁷ |
| 600 | 3×10²⁰ | +0.037 | +146 | +135 | +160 | +142 | +68 | 1.60×10¹⁸ |
| 600 | 10²¹ | +0.121 | +61 | +52 | +99 | +64 | −23 | 3.06×10¹⁸ |
| 900 | 10¹⁷ | −0.645 | +812 | +855 | +885 | +844 | +790 | 4.94×10¹⁴ |
| 900 | 3×10¹⁷ | −0.572 | +776 | +774 | +805 | +779 | +715 | 1.26×10¹⁵ |
| 900 | 10¹⁸ | −0.480 | +681 | +673 | +703 | +680 | +614 | 4.08×10¹⁵ |
| 900 | 3×10¹⁸ | −0.395 | +588 | +578 | +609 | +586 | +520 | 1.22×10¹⁶ |
| 900 | 10¹⁹ | −0.301 | +484 | +475 | +505 | +482 | +416 | 4.05×10¹⁶ |
| 900 | 3×10¹⁹ | −0.216 | +390 | +381 | +412 | +388 | +322 | 1.20×10¹⁷ |
| 900 | 10²⁰ | −0.120 | +288 | +278 | +311 | +287 | +219 | 3.80×10¹⁷ |
| 900 | 3×10²⁰ | −0.029 | +197 | +188 | +225 | +197 | +126 | 1.01×10¹⁸ |
| 900 | 10²¹ | +0.082 | +104 | +98 | +145 | +110 | +29 | 2.36×10¹⁸ |

With four different tenths of the k-points left out of the fit, the mean S at 300 K and 10¹⁹ holes per cm³ is +314.3, +314.3, +312.7 and +314.7.

With electrons, which are too heavy for band transport, so that these are formal values, BoltzTraP2's sums give the following, with S in μV/K:

| T (K) | Net doping per cm³ | Fermi level into the band (eV) | S xx | S yy | S zz | Mean S | Mean S in the second model | σ/τ (S/(m s)) |
| --- | --- | --- | --- | --- | --- | --- | --- | --- |
| 300 | 10¹⁷ | −0.229 | −864 | −843 | −923 | −864 | −868 | 5.21×10¹³ |
| 300 | 3×10¹⁷ | −0.201 | −770 | −749 | −829 | −770 | −773 | 1.56×10¹⁴ |
| 300 | 10¹⁸ | −0.170 | −666 | −645 | −725 | −666 | −669 | 5.21×10¹⁴ |
| 300 | 3×10¹⁸ | −0.141 | −571 | −551 | −630 | −571 | −575 | 1.56×10¹⁵ |
| 300 | 10¹⁹ | −0.110 | −468 | −447 | −526 | −468 | −471 | 5.18×10¹⁵ |
| 300 | 3×10¹⁹ | −0.081 | −373 | −353 | −432 | −373 | −378 | 1.53×10¹⁶ |
| 300 | 10²⁰ | −0.049 | −269 | −250 | −328 | −269 | −277 | 4.88×10¹⁶ |
| 300 | 3×10²⁰ | −0.018 | −174 | −158 | −233 | −175 | −193 | 1.29×10¹⁷ |
| 300 | 10²¹ | +0.023 | −78 | −65 | −130 | −78 | −147 | 2.80×10¹⁷ |
| 600 | 10¹⁷ | −0.499 | −949 | −954 | −951 | −949 | −1014 | 2.86×10¹³ |
| 600 | 3×10¹⁷ | −0.442 | −854 | −860 | −857 | −854 | −920 | 8.57×10¹³ |
| 600 | 10¹⁸ | −0.379 | −750 | −756 | −753 | −750 | −816 | 2.86×10¹⁴ |
| 600 | 3×10¹⁸ | −0.323 | −655 | −661 | −658 | −656 | −721 | 8.57×10¹⁴ |
| 600 | 10¹⁹ | −0.260 | −552 | −558 | −555 | −552 | −618 | 2.85×10¹⁵ |
| 600 | 3×10¹⁹ | −0.203 | −457 | −464 | −460 | −458 | −524 | 8.51×10¹⁵ |
| 600 | 10²⁰ | −0.140 | −354 | −362 | −355 | −355 | −422 | 2.79×10¹⁶ |
| 600 | 3×10²⁰ | −0.080 | −262 | −273 | −259 | −262 | −331 | 7.99×10¹⁶ |
| 600 | 10²¹ | −0.005 | −168 | −192 | −148 | −168 | −237 | 2.33×10¹⁷ |
| 900 | 10¹⁷ | −0.760 | +38 | +974 | +1006 | +507 | +722 | 1.10×10¹⁴ |
| 900 | 3×10¹⁷ | −0.687 | −611 | +878 | +923 | −275 | +123 | 1.05×10¹⁴ |
| 900 | 10¹⁸ | −0.596 | −747 | +72 | +153 | −698 | −631 | 2.46×10¹⁴ |
| 900 | 3×10¹⁸ | −0.510 | −678 | −568 | −496 | −673 | −705 | 7.11×10¹⁴ |
| 900 | 10¹⁹ | −0.417 | −577 | −614 | −546 | −578 | −623 | 2.36×10¹⁵ |
| 900 | 3×10¹⁹ | −0.331 | −483 | −533 | −464 | −484 | −530 | 7.05×10¹⁵ |
| 900 | 10²⁰ | −0.237 | −379 | −432 | −361 | −380 | −426 | 2.33×10¹⁶ |
| 900 | 3×10²⁰ | −0.148 | −284 | −341 | −264 | −286 | −330 | 6.85×10¹⁶ |
| 900 | 10²¹ | −0.039 | −179 | −248 | −152 | −181 | −221 | 2.14×10¹⁷ |

With four different tenths of the k-points left out of the fit, the mean S at 300 K and 10¹⁹ electrons per cm³ is −467.3, −467.6, −467.4 and −467.4.

### Limits

The error bar on a Seebeck coefficient from the bands alone is its largest change when a tenth of the k-points is left out of the fit. That covers the sampling alone, and not the functional or the model. Along (0.05, −0.31, 0.95) the holes' mass is over 3, so their motion that way would be by hopping, and band transport's values along it aren't to be believed. Spin–orbit coupling is left out of F3-166, though heavy elements make up much of a band edge in the run that relaxed the cell, so that side's mass is uncertain. U − J is 2.5 eV on Fe d, as fixed by matching HSE06's moment in polymorph F1. The moments were started opposed, as in the lowest of the calculated orders (by our DFT code's r²SCAN+U), though those were compared in another arrangement of the atoms, and the cell ended with 0.0 μB. That state is kept at every temperature. Any open shell's filling is the one in which the run settled, and wasn't compared with others. Ordering F3-1 was tried too, and gave no values. The calculation did not end in the time allowed. No power factor is given. Moments that heat has disordered would scatter the carriers and change their bands, which this calculation leaves out. The electrons are so heavy that they may hop, and the Seebeck coefficient of a band then doesn't apply. The bands are taken as rigid, and as they are at 0 K. Whether the crystal can be doped so far, or survives these temperatures, isn't decided here.
